# Simulated properties of Mn2NiHgO6, polymorph S2 (part 1 of 2)

The nominal charges in Mn2NiHgO6 are Mn +4, Ni +2, Hg +2 and O -2. A structure search gave the polymorphs and their orderings their names. “The learned potential” is the interatomic potential of that search. PET-MAD and PET-OMat are open learned potentials, and are named wherever they're used. Our DFT code, like VASP, is a plane-wave DFT code. These logs supplement a report on the compound, whose other calculations supply the inputs that aren't derived here.

S2, an ordered state, as relaxed in r²SCAN+rVV10 with no U, in fractional coordinates:
R-3c; a 4.998, b 4.998, c 58.257, α 90.0, β 90.0, γ 120.0
Mn 12c 0.000 0.000 0.463
Mn 12c 0.333 0.667 0.373
Ni 12c 0.667 0.333 0.495
Hg 12c 0.000 0.000 0.408
O 36f 0.304 0.986 0.187
O 36f 0.399 0.010 0.390
Mn has 6 O at 1.85–1.93 Å; Ni has 6 O at 1.99–2.13 Å; Hg has 6 O at 2.22–2.56 Å.
By those neighbours, the Mn polyhedra share edges with one another and form sheets; the Ni polyhedra share edges with one another and form sheets; the Hg polyhedra share edges with one another and form sheets. All the bonds between cations and anions together form a three-dimensional network.

A calculation below may use another cell or other axes, or relax the structure again.

## Magnetism of Mn2NiHgO6, polymorph S2

The report has this polymorph's magnetic study, which fixed its Hubbard U as follows.

Our DFT code, linear response in r²SCAN+U, polymorph S2, in a first state, with U in = Mn 4.0 eV, Ni 4.0 eV, cell repeated 2×1×1
Crystal: 80 atoms, lattice volume = 840.314 Å³
Mn (atom 24 and its equivalents): n₀ = 4.9055, χ₀ = -0.2968 eV⁻¹, χ = -0.1086 eV⁻¹, U = 5.836 eV
Mn (atom 25 and its equivalents): n₀ = 4.9055, χ₀ = -0.2968 eV⁻¹, χ = -0.1086 eV⁻¹, U = 5.836 eV
Mn (atom 26 and its equivalents): n₀ = 4.9378, χ₀ = -0.2976 eV⁻¹, χ = -0.1099 eV⁻¹, U = 5.741 eV
Mn (atom 27 and its equivalents): n₀ = 4.9378, χ₀ = -0.2976 eV⁻¹, χ = -0.1099 eV⁻¹, U = 5.741 eV
Ni (atom 32 and its equivalents): n₀ = 8.1961, χ₀ = -0.0729 eV⁻¹, χ = -0.0516 eV⁻¹, U = 5.649 eV
Ni (atom 33 and its equivalents): n₀ = 8.1961, χ₀ = -0.0729 eV⁻¹, χ = -0.0516 eV⁻¹, U = 5.649 eV

Our DFT code, linear response in r²SCAN+U, polymorph S2, in the lowest state of that study, with U in = Mn 5.79 eV, Ni 5.65 eV, cell repeated 2×1×1
Crystal: 80 atoms, lattice volume = 840.314 Å³
Mn (atom 24 and its equivalents): n₀ = 4.8828, χ₀ = -0.2601 eV⁻¹, χ = -0.1020 eV⁻¹, U = 5.959 eV
Mn (atom 25 and its equivalents): n₀ = 4.8828, χ₀ = -0.2601 eV⁻¹, χ = -0.1020 eV⁻¹, U = 5.958 eV
Mn (atom 26 and its equivalents): n₀ = 4.9113, χ₀ = -0.2653 eV⁻¹, χ = -0.1038 eV⁻¹, U = 5.862 eV
Mn (atom 27 and its equivalents): n₀ = 4.9113, χ₀ = -0.2653 eV⁻¹, χ = -0.1038 eV⁻¹, U = 5.863 eV
Ni (atom 32 and its equivalents): n₀ = 8.1710, χ₀ = -0.0581 eV⁻¹, χ = -0.0439 eV⁻¹, U = 5.541 eV
Ni (atom 33 and its equivalents): n₀ = 8.1710, χ₀ = -0.0581 eV⁻¹, χ = -0.0439 eV⁻¹, U = 5.541 eV

U by element, polymorph S2. The U used comes from the state before the last search, as the mean over that element's sites, and the last column is how far it moves when recalculated in that search's lowest state
element  U used (eV)  from             change (eV)
Mn       5.79         linear response  0.12
Ni       5.65         linear response  -0.11

## The Hubbard U of Mn2NiHgO6, polymorph S2

Semilocal functionals spread the electrons of a partly filled d or f shell too far, because each electron partly repels itself. DFT+U adds a penalty on fractional occupations of that shell, and its strength U has to come from somewhere. Here it is calculated in two ways, in VASP 6.6.1 with r²SCAN.

The structure is polymorph S2. These are its lattice vectors in Å, and its atoms with their fractional coordinates:

```
  -4.9983    0.0000    0.0000
   2.4992   -4.3287    0.0000
   2.4992    1.4429   19.4191
1 O 0.0700 0.7005 0.0608
2 O 0.0700 0.8694 0.5608
3 O 0.6913 0.2005 0.5608
4 O 0.6398 0.6306 0.9392
5 O 0.9300 0.2995 0.9392
6 O 0.3602 0.4908 0.5608
7 O 0.3811 0.8800 0.6699
8 O 0.8312 0.6200 0.8301
9 O 0.2101 0.2112 0.8301
10 O 0.7899 0.5011 0.6699
11 O 0.1688 0.2888 0.6699
12 O 0.6189 0.9989 0.8301
13 O 0.9300 0.1306 0.4392
14 O 0.6913 0.9908 0.0608
15 O 0.3602 0.3694 0.0608
16 O 0.3087 0.7995 0.4392
17 O 0.6398 0.5092 0.4392
18 O 0.3087 0.0092 0.9392
19 O 0.1688 0.3800 0.1699
20 O 0.6189 0.1200 0.3301
21 O 0.2101 0.4989 0.3301
22 O 0.7899 0.7888 0.1699
23 O 0.3811 0.0011 0.1699
24 O 0.8312 0.7112 0.3301
25 Mn 0.9267 0.9633 0.8900
26 Mn 0.0733 0.5367 0.6100
27 Mn 0.4131 0.2066 0.6197
28 Mn 0.5869 0.2934 0.8803
29 Mn 0.9267 0.4633 0.3900
30 Mn 0.0733 0.0367 0.1100
31 Mn 0.4131 0.7066 0.1197
32 Mn 0.5869 0.7934 0.3803
33 Ni 0.3240 0.6620 0.9860
34 Ni 0.6760 0.8380 0.5140
35 Ni 0.3240 0.1620 0.4860
36 Ni 0.6760 0.3380 0.0140
37 Hg 0.8153 0.9077 0.7230
38 Hg 0.1847 0.5923 0.7770
39 Hg 0.8153 0.4077 0.2230
40 Hg 0.1847 0.0923 0.2770
```

### The U that matches a hybrid functional

A hybrid functional removes part of the same self-interaction error as a U does, with no parameter for each element. So one way to fix U is to ask at which value r²SCAN+U leaves the same moment on the open shell as HSE06 does. That moment measures how far the shell's electrons are shared with its neighbours. All these runs have the cell of 40 atoms, a 3×3×1 k-mesh and a cutoff of 500 eV, so that they can be compared directly. The U has Dudarev's form, in which it stands for U − J, and is the same on every open shell. Every run starts from the orbitals at U = 4 eV, directly or through its neighbours in U, and is restarted if it doesn't settle, sometimes from free atoms. The inputs shown are excerpts, and the cycles shown are the last start's last. HSE06 has PRECFOCK = Fast. In the tables of moments, ion 25 is Mn, ion 26 is Mn, ion 27 is Mn, ion 28 is Mn, ion 29 is Mn, ion 30 is Mn, ion 31 is Mn, ion 32 is Mn, ion 33 is Ni, ion 34 is Ni, ion 35 is Ni, ion 36 is Ni.

#### r²SCAN+U at U = 0 eV

```
DAV:  10    -0.584968730515E+03   -0.18764E-03   -0.24152E-03  7544   0.469E-01    0.115E-01
DAV:  11    -0.584968719435E+03    0.11080E-04   -0.24557E-04  4928   0.225E-01
   1 F= -.58496872E+03 E0= -.58496872E+03  d E =-.207423E-73  mag=    32.0000

 magnetization (x)
# of ion       s       p       d       f       tot
   25        0.017   0.025   2.844   0.001   2.887
   26        0.017   0.025   2.844   0.001   2.887
   27        0.016   0.022   2.753   0.001   2.791
   28        0.016   0.022   2.753   0.001   2.791
   29        0.017   0.025   2.844   0.001   2.887
   30        0.017   0.025   2.844   0.001   2.887
   31        0.016   0.022   2.753   0.001   2.791
   32        0.016   0.022   2.753   0.001   2.791
   33        0.007   0.008   1.646   0.000   1.661
   34        0.007   0.008   1.646   0.000   1.661
   35        0.007   0.008   1.646   0.000   1.661
   36        0.007   0.008   1.646   0.000   1.661
```

| Spin | Highest filled level (eV) | Lowest empty level (eV) |
| --- | --- | --- |
| 1 | 5.6254 | 7.1145 |
| 2 | 5.2143 | 6.8769 |

The gap is 6.8769 − (5.6254) = 1.2515 eV.

#### r²SCAN+U at U = 2 eV

```
DAV:  11    -0.571562454325E+03   -0.82454E-04   -0.17585E-04  4560   0.212E-01    0.925E-02
DAV:  12    -0.571562445523E+03    0.88017E-05   -0.15932E-04  3936   0.202E-01
   1 F= -.57156245E+03 E0= -.57156245E+03  d E =-.520076E-61  mag=    32.0000

 magnetization (x)
# of ion       s       p       d       f       tot
   25        0.018   0.027   2.981   0.001   3.027
   26        0.018   0.027   2.981   0.001   3.027
   27        0.017   0.024   2.889   0.001   2.931
   28        0.017   0.024   2.889   0.001   2.931
   29        0.018   0.027   2.981   0.001   3.027
   30        0.018   0.027   2.981   0.001   3.027
   31        0.017   0.024   2.889   0.001   2.931
   32        0.017   0.024   2.889   0.001   2.931
   33        0.008   0.008   1.701   0.000   1.718
   34        0.008   0.008   1.701   0.000   1.718
   35        0.008   0.008   1.701   0.000   1.718
   36        0.008   0.008   1.701   0.000   1.718
```

| Spin | Highest filled level (eV) | Lowest empty level (eV) |
| --- | --- | --- |
| 1 | 5.3493 | 7.0215 |
| 2 | 4.7555 | 7.0743 |

The gap is 7.0215 − (5.3493) = 1.6722 eV.

#### r²SCAN+U at U = 4 eV

```
ENCUT = 500
LASPH = True
LMAXMIX = 6
EDIFF = 3.9999999999999996e-05
ISMEAR = 0
SIGMA = 0.03
ISPIN = 2
LDAU = True
LDAUTYPE = 2
LDAUL = -1 2 2 -1
LDAUU = 0 4 4 0
LDAUJ = 0 0 0 0
METAGGA = R2SCAN
ISTART = 0
ICHARG = 2
```

```
DAV:  19    -0.559058201194E+03   -0.42689E-04   -0.87942E-04  6144   0.344E-01    0.491E-02
DAV:  20    -0.559058197283E+03    0.39112E-05   -0.27830E-04  4400   0.199E-01
   1 F= -.55905820E+03 E0= -.55905820E+03  d E =-.113122E-22  mag=    32.0009

 magnetization (x)
# of ion       s       p       d       f       tot
   25        0.020   0.028   3.127   0.001   3.176
   26        0.020   0.028   3.127   0.001   3.176
   27        0.019   0.026   3.032   0.001   3.077
   28        0.019   0.026   3.032   0.001   3.077
   29        0.020   0.028   3.127   0.001   3.176
   30        0.020   0.028   3.127   0.001   3.176
   31        0.019   0.026   3.032   0.001   3.077
   32        0.019   0.026   3.032   0.001   3.077
   33        0.009   0.009   1.746   0.000   1.763
   34        0.009   0.009   1.746   0.000   1.763
   35        0.009   0.009   1.746   0.000   1.763
   36        0.009   0.009   1.746   0.000   1.763
```

| Spin | Highest filled level (eV) | Lowest empty level (eV) |
| --- | --- | --- |
| 1 | 5.1556 | 6.9129 |
| 2 | 4.5016 | 7.1456 |

The gap is 6.9129 − (5.1556) = 1.7573 eV.

#### r²SCAN+U at U = 6 eV

```
DAV:  11    -0.547363984663E+03   -0.33891E-04   -0.69421E-04  6104   0.280E-01    0.467E-02
DAV:  12    -0.547364005670E+03   -0.21007E-04   -0.49101E-05  3272   0.160E-01
   1 F= -.54736401E+03 E0= -.54736401E+03  d E =-.255607E-29  mag=    32.0000

 magnetization (x)
# of ion       s       p       d       f       tot
   25        0.022   0.031   3.287   0.001   3.340
   26        0.022   0.031   3.287   0.001   3.340
   27        0.020   0.028   3.189   0.001   3.238
   28        0.020   0.028   3.189   0.001   3.238
   29        0.022   0.031   3.287   0.001   3.340
   30        0.022   0.031   3.287   0.001   3.340
   31        0.020   0.028   3.189   0.001   3.238
   32        0.020   0.028   3.189   0.001   3.238
   33        0.009   0.009   1.781   0.000   1.799
   34        0.009   0.009   1.781   0.000   1.799
   35        0.009   0.009   1.781   0.000   1.799
   36        0.009   0.009   1.781   0.000   1.799
```

| Spin | Highest filled level (eV) | Lowest empty level (eV) |
| --- | --- | --- |
| 1 | 5.0758 | 6.7730 |
| 2 | 4.4302 | 7.1898 |

The gap is 6.7730 − (5.0758) = 1.6972 eV.

#### r²SCAN+U at U = 8 eV

```
DAV:  11    -0.536447295403E+03   -0.83529E-04   -0.73815E-04  5696   0.283E-01    0.553E-02
DAV:  12    -0.536447322305E+03   -0.26902E-04   -0.26019E-04  4184   0.273E-01
   1 F= -.53644732E+03 E0= -.53644732E+03  d E =-.738540E-37  mag=    32.0000

 magnetization (x)
# of ion       s       p       d       f       tot
   25        0.024   0.033   3.456   0.001   3.514
   26        0.024   0.033   3.456   0.001   3.514
   27        0.023   0.031   3.362   0.001   3.416
   28        0.023   0.031   3.362   0.001   3.416
   29        0.024   0.033   3.456   0.001   3.514
   30        0.024   0.033   3.456   0.001   3.514
   31        0.023   0.031   3.362   0.001   3.416
   32        0.023   0.031   3.362   0.001   3.416
   33        0.010   0.009   1.807   0.000   1.826
   34        0.010   0.009   1.807   0.000   1.826
   35        0.010   0.009   1.807   0.000   1.826
   36        0.010   0.009   1.807   0.000   1.826
```

| Spin | Highest filled level (eV) | Lowest empty level (eV) |
| --- | --- | --- |
| 1 | 5.0589 | 6.6028 |
| 2 | 4.4113 | 7.2073 |

The gap is 6.6028 − (5.0589) = 1.5439 eV.

#### r²SCAN+U at U = 10 eV

```
DAV:  11    -0.526294588579E+03   -0.14745E-03   -0.10093E-03  5672   0.275E-01    0.352E-02
DAV:  12    -0.526294625601E+03   -0.37022E-04   -0.27947E-04  5072   0.227E-01
   1 F= -.52629463E+03 E0= -.52629463E+03  d E =-.682599E-29  mag=    32.0000

 magnetization (x)
# of ion       s       p       d       f       tot
   25        0.025   0.036   3.620   0.001   3.682
   26        0.025   0.036   3.620   0.001   3.682
   27        0.025   0.034   3.535   0.001   3.595
   28        0.025   0.034   3.535   0.001   3.595
   29        0.025   0.036   3.620   0.001   3.682
   30        0.025   0.036   3.620   0.001   3.682
   31        0.025   0.034   3.535   0.001   3.595
   32        0.025   0.034   3.535   0.001   3.595
   33        0.011   0.009   1.829   0.000   1.848
   34        0.011   0.009   1.829   0.000   1.848
   35        0.011   0.009   1.829   0.000   1.848
   36        0.011   0.009   1.829   0.000   1.848
```

| Spin | Highest filled level (eV) | Lowest empty level (eV) |
| --- | --- | --- |
| 1 | 5.0603 | 6.4240 |
| 2 | 4.3918 | 7.2031 |

The gap is 6.4240 − (5.0603) = 1.3637 eV.

#### HSE06

```
ENCUT = 500
LASPH = True
LMAXMIX = 6
EDIFF = 0.00015999999999999999
ISMEAR = 0
SIGMA = 0.03
ISPIN = 2
GGA = PE
LHFCALC = True
HFSCREEN = 0.20787
PRECFOCK = Fast
ISTART = 1
ICHARG = 0
```

```
DAV:   7    -0.356398860399E+03   -0.20655E-03   -0.20058E-03  6345   0.432E-01    0.577E-01
DAV:   8    -0.356398953152E+03   -0.92753E-04   -0.10582E-03  5370   0.286E-01
   1 F= -.35639895E+03 E0= -.35639895E+03  d E =-.121846E-28  mag=    32.0000

 magnetization (x)
# of ion       s       p       d       f       tot
   25        0.017   0.028   2.963   0.001   3.010
   26        0.017   0.028   2.963   0.001   3.010
   27        0.016   0.026   2.883   0.001   2.926
   28        0.016   0.026   2.883   0.001   2.926
   29        0.017   0.028   2.963   0.001   3.010
   30        0.017   0.028   2.963   0.001   3.010
   31        0.016   0.026   2.883   0.001   2.926
   32        0.016   0.026   2.883   0.001   2.926
   33        0.006   0.006   1.728   0.001   1.740
   34        0.006   0.006   1.728   0.001   1.740
   35        0.006   0.006   1.728   0.001   1.740
   36        0.006   0.006   1.728   0.001   1.740
```

| Spin | Highest filled level (eV) | Lowest empty level (eV) |
| --- | --- | --- |
| 1 | 4.5950 | 7.2772 |
| 2 | 4.0390 | 7.3554 |

The gap is 7.2772 − (4.5950) = 2.6822 eV.

#### Matching

HSE06's gap is 2.6822 eV, and the scan's gaps run from 1.2515 to 1.7573 eV. No two neighbouring runs with a gap and HSE06's spin state lie on either side of it, so the gap fixes no U.

The gap reaches half of HSE06's at U = 0 + 2 × (1.3411 − 1.2515) / (1.6722 − 1.2515) = 0.43 eV. No shell that gets a U is given a lower one, so that the crystal stays clearly an insulator, as it is in HSE06.

Mn's mean moment is 2.9230 μB in HSE06, and 2.7985 and 2.9350 at U = 0 and 2 eV. So U = 0 + 2 × (2.9230 − 2.7985) / (2.9350 − 2.7985) = 1.82 eV. Atom by atom the same working gives 1.74, 1.74, 1.91, 1.91, 1.74, 1.74, 1.91, 1.91, and those that match have a standard deviation of 0.09 eV. The moment changes by 0.0683 μB per eV there, so its last printed digit is worth 0.01 eV. In quadrature these give ± 0.09 eV, which is numerical only.

Ni's mean moment is 1.7280 μB in HSE06, and 1.7010 and 1.7460 at U = 2 and 4 eV. So U = 2 + 2 × (1.7280 − 1.7010) / (1.7460 − 1.7010) = 3.20 eV. Atom by atom the same working gives 3.20, 3.20, 3.20, 3.20, and those that match have a standard deviation of 0.00 eV. The moment changes by 0.0225 μB per eV there, so its last printed digit is worth 0.04 eV. In quadrature these give ± 0.04 eV, which is numerical only.

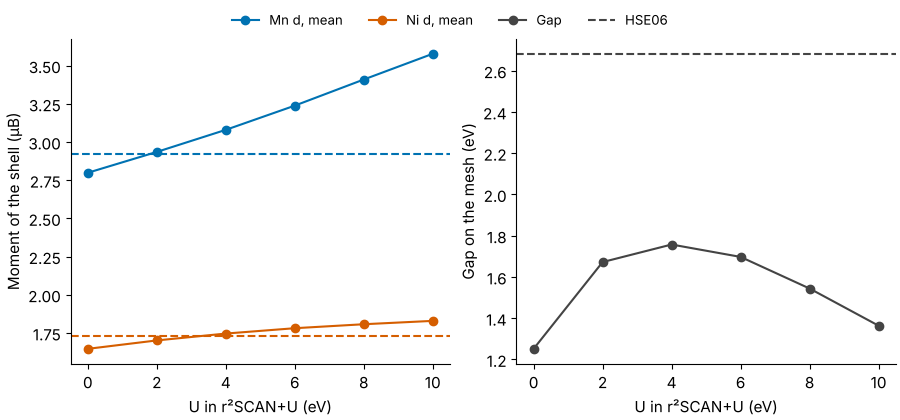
The open shell's moment (left) and the gap (right) in r²SCAN+U against U. The dashed lines are HSE06's values on the same cell and k-mesh.

### Linear response

The exact energy is straight between whole numbers of electrons, and a semilocal functional's is curved. DFT+U assumes that the same should hold for one shell. Linear response measures that curvature. The levels of one atom's shell are lowered by a small amount α, and the shell's electrons N are counted. With the density held the answer is χ₀ = dN/dα, which comes from the orbitals mixing anew, and in a metal also from their refilling. Once the density is self-consistent it is χ, which the electrons' repulsion has made smaller. Then U = 1/χ − 1/χ₀. In VASP the shift is LDAUTYPE = 3, whose LDAUU and LDAUJ lower the two spins' levels. It can't be joined with a U, so the state that answers is plain r²SCAN's. A meta-GGA's potential depends on the kinetic-energy density too, so that is held along with the density. The occupation matrices are held with them, which is why the bare count is read from the table of charges. Only the shifted atom's own answer is inverted, and not the matrix over all sites.

#### Mn (atom 25), in a cell of 40 atoms

The cell is the primitive one, which puts the shifted atom's nearest image 5 Å away, and the k-mesh is 4×4×1. The shifted atom is made a species of its own, so these outputs number the ions anew, with it as ion 1. Of the other Mn, ion 34 lies 6.16 Å from it, ion 35 lies 5.99 Å from it, ion 36 lies 2.89 Å from it, ion 37 lies 10.13 Å from it, ion 38 lies 4.27 Å from it, ion 39 lies 5.31 Å from it, ion 40 lies 9.9 Å from it.

The main lines of the ground state's input and its cycles, both from its last start if it needed several, the shell's occupation matrix for each spin, and the charges and moments:

```
ENCUT = 500
LASPH = True
LMAXMIX = 6
EDIFF = 8e-07
ISMEAR = 0
SIGMA = 0.03
ISPIN = 2
METAGGA = R2SCAN
LDAU = True
LDAUTYPE = 3
LDAUL = 2 -1 -1 -1 2
LDAUU = 0 0 0 0 0
LDAUJ = 0 0 0 0 0
ISTART = 0
ICHARG = 2
```

```
       N       E                     dE             d eps       ncg     rms          rms(c)
DAV:   1     0.135874832117E+05    0.13587E+05   -0.16485E+05 12444   0.325E+03
DAV:   2     0.346962593884E+04   -0.10118E+05   -0.93141E+04 10584   0.142E+03
DAV:   3     0.248498543771E+03   -0.32211E+04   -0.29785E+04 14028   0.856E+02
DAV:   4    -0.512705703782E+03   -0.76120E+03   -0.64686E+03 16664   0.543E+02
DAV:   5    -0.741245018349E+03   -0.22854E+03   -0.19554E+03 16552   0.365E+02
DAV:   6    -0.822993950233E+03   -0.81749E+02   -0.74637E+02 16768   0.214E+02    0.107E+02
DAV:   7    -0.599365583283E+03    0.22363E+03   -0.49111E+02 16000   0.338E+02    0.820E+01
DAV:   8    -0.579613435339E+03    0.19752E+02   -0.12230E+02 14468   0.324E+02    0.596E+01
DAV:   9    -0.579034318443E+03    0.57912E+00   -0.66929E+01 16312   0.136E+02    0.359E+01
DAV:  10    -0.581945393499E+03   -0.29111E+01   -0.28788E+01 16480   0.734E+01    0.302E+01
DAV:  11    -0.583712364719E+03   -0.17670E+01   -0.52132E+00 15288   0.538E+01    0.233E+01
DAV:  12    -0.584333082925E+03   -0.62072E+00   -0.70311E+00 15056   0.692E+01    0.111E+01
DAV:  13    -0.584947260916E+03   -0.61418E+00   -0.48414E+00 16224   0.390E+01    0.609E+00
DAV:  14    -0.584996343955E+03   -0.49083E-01   -0.10355E+00 15184   0.173E+01    0.310E+00
DAV:  15    -0.584951735928E+03    0.44608E-01   -0.42291E-01 16456   0.891E+00    0.176E+00
DAV:  16    -0.584963022099E+03   -0.11286E-01   -0.11872E-01 16656   0.486E+00    0.102E+00
DAV:  17    -0.584955745853E+03    0.72762E-02   -0.30198E-02 16552   0.364E+00    0.521E-01
DAV:  18    -0.584955484692E+03    0.26116E-03   -0.19493E-02 16760   0.211E+00    0.319E-01
DAV:  19    -0.584956579997E+03   -0.10953E-02   -0.50433E-03 16504   0.120E+00    0.180E-01
DAV:  20    -0.584956678256E+03   -0.98260E-04   -0.20193E-03 16648   0.472E-01    0.139E-01
DAV:  21    -0.584956688305E+03   -0.10049E-04   -0.44623E-04 16376   0.313E-01    0.698E-02
DAV:  22    -0.584956749350E+03   -0.61045E-04   -0.30238E-04 16576   0.191E-01    0.340E-02
DAV:  23    -0.584956772992E+03   -0.23642E-04   -0.89288E-05 15568   0.111E-01    0.217E-02
DAV:  24    -0.584956785732E+03   -0.12740E-04   -0.25712E-05 14440   0.717E-02    0.141E-02
DAV:  25    -0.584956794520E+03   -0.87879E-05   -0.61908E-06  9680   0.430E-02    0.791E-03
DAV:  26    -0.584956797404E+03   -0.28841E-05   -0.30282E-06  8344   0.300E-02    0.485E-03
DAV:  27    -0.584956799264E+03   -0.18599E-05   -0.87560E-07  6352   0.234E-02    0.380E-03
DAV:  28    -0.584956800223E+03   -0.95859E-06   -0.86677E-07  6040   0.138E-02    0.345E-03
DAV:  29    -0.584956800685E+03   -0.46194E-06   -0.52605E-07  5688   0.153E-02
   1 F= -.58495680E+03 E0= -.58495680E+03  d E =-.673038E-22  mag=    32.0001
```

```
spin component  1
  0.7658 -0.2316  0.0000 -0.0169 -0.0000
 -0.2316  0.6018 -0.0000 -0.0000 -0.0169
  0.0000 -0.0000  0.9302  0.0000 -0.0000
 -0.0169 -0.0000  0.0000  0.6018  0.2316
 -0.0000 -0.0169 -0.0000  0.2316  0.7658
spin component  2
  0.1497  0.0841  0.0000  0.0085  0.0000
  0.0841  0.2136  0.0000 -0.0000  0.0085
  0.0000  0.0000  0.0854 -0.0000  0.0000
  0.0085 -0.0000 -0.0000  0.2136 -0.0841
  0.0000  0.0085  0.0000 -0.0841  0.1497
```

```
 total charge
# of ion       s       p       d       f       tot
    1        2.154   6.265   4.449   0.045  12.914
   34        2.154   6.265   4.449   0.045  12.914
   35        2.163   6.295   4.480   0.052  12.991
   36        2.163   6.295   4.480   0.052  12.991
   37        2.154   6.265   4.449   0.045  12.914
   38        2.154   6.265   4.449   0.045  12.914
   39        2.163   6.295   4.480   0.052  12.991
   40        2.163   6.295   4.480   0.052  12.991

 magnetization (x)
# of ion       s       p       d       f       tot
    1        0.017   0.025   2.845   0.001   2.888
   34        0.017   0.025   2.845   0.001   2.888
   35        0.016   0.022   2.753   0.001   2.792
   36        0.016   0.022   2.753   0.001   2.792
   37        0.017   0.025   2.845   0.001   2.888
   38        0.017   0.025   2.845   0.001   2.888
   39        0.016   0.022   2.753   0.001   2.792
   40        0.016   0.022   2.753   0.001   2.792
```

The two traces add to 3.6654 + 0.8120 = 4.4774 d electrons. The table of charges is a slightly different projection, and has 4.449. A run with the density held has this input, and a self-consistent one ICHARG = 1 in place of 11:

```
ENCUT = 500
LASPH = True
LMAXMIX = 6
EDIFF = 8e-07
ISMEAR = 0
SIGMA = 0.03
ISPIN = 2
METAGGA = R2SCAN
LDAU = True
LDAUTYPE = 3
LDAUL = 2 -1 -1 -1 2
LDAUU = 0.2 0.0 0.0 0.0 0.0
LDAUJ = 0.2 0.0 0.0 0.0 0.0
ISTART = 1
ICHARG = 11
```

With the density held, and LDAUU = 0 and LDAUJ = 0, which should give back the ground state:

```
DAV:   5    -0.584956801229E+03   -0.26514E-07   -0.26218E-07  5248   0.719E-03
DAV:   6    -0.584956801253E+03   -0.23225E-07   -0.23107E-07  5248   0.759E-03
   1 F= -.58495680E+03 E0= -.58495680E+03  d E =-.553083E-29  mag=    32.0001

 total charge
# of ion       s       p       d       f       tot
    1        2.154   6.265   4.449   0.045  12.914
   34        2.154   6.265   4.449   0.045  12.914
   35        2.163   6.295   4.480   0.052  12.991
   36        2.163   6.295   4.480   0.052  12.991
   37        2.154   6.265   4.449   0.045  12.914
   38        2.154   6.265   4.449   0.045  12.914
   39        2.163   6.295   4.480   0.052  12.991
   40        2.163   6.295   4.480   0.052  12.991

 magnetization (x)
# of ion       s       p       d       f       tot
    1        0.017   0.025   2.845   0.001   2.888
   34        0.017   0.025   2.845   0.001   2.888
   35        0.016   0.022   2.753   0.001   2.792
   36        0.016   0.022   2.753   0.001   2.792
   37        0.017   0.025   2.845   0.001   2.888
   38        0.017   0.025   2.845   0.001   2.888
   39        0.016   0.022   2.753   0.001   2.792
   40        0.016   0.022   2.753   0.001   2.792
```

With the density held, and LDAUU = 0.2 and LDAUJ = 0.2:

```
DAV:   5    -0.585858966286E+03   -0.25774E-06   -0.25792E-06  5576   0.220E-02
DAV:   6    -0.585858966471E+03   -0.18530E-06   -0.18521E-06  5272   0.170E-02
   1 F= -.58585897E+03 E0= -.58585897E+03  d E =-.226092E-29  mag=    32.0001

 total charge
# of ion       s       p       d       f       tot
    1        2.154   6.265   4.516   0.045  12.981
   34        2.154   6.265   4.449   0.045  12.914
   35        2.163   6.295   4.480   0.052  12.991
   36        2.163   6.295   4.479   0.052  12.989
   37        2.154   6.265   4.449   0.045  12.914
   38        2.154   6.265   4.449   0.045  12.913
   39        2.163   6.295   4.480   0.052  12.990
   40        2.163   6.295   4.480   0.052  12.991

 magnetization (x)
# of ion       s       p       d       f       tot
    1        0.017   0.025   2.844   0.001   2.887
   34        0.017   0.025   2.845   0.001   2.888
   35        0.016   0.022   2.753   0.001   2.792
   36        0.016   0.022   2.752   0.001   2.792
   37        0.017   0.025   2.845   0.001   2.888
   38        0.017   0.025   2.845   0.001   2.888
   39        0.016   0.022   2.753   0.001   2.792
   40        0.016   0.022   2.753   0.001   2.792
```

With the density held, and LDAUU = -0.2 and LDAUJ = -0.2:

```
DAV:   5    -0.584067872693E+03   -0.27541E-06   -0.27534E-06  5632   0.226E-02
DAV:   6    -0.584067872892E+03   -0.19890E-06   -0.19880E-06  5248   0.177E-02
   1 F= -.58406787E+03 E0= -.58406787E+03  d E =-.203198E-28  mag=    32.0001

 total charge
# of ion       s       p       d       f       tot
    1        2.154   6.265   4.385   0.045  12.849
   34        2.154   6.265   4.449   0.045  12.914
   35        2.163   6.295   4.481   0.052  12.991
   36        2.164   6.295   4.482   0.052  12.993
   37        2.154   6.265   4.449   0.045  12.914
   38        2.154   6.265   4.450   0.045  12.914
   39        2.163   6.295   4.481   0.052  12.991
   40        2.163   6.295   4.480   0.052  12.991

 magnetization (x)
# of ion       s       p       d       f       tot
    1        0.017   0.025   2.844   0.001   2.887
   34        0.017   0.025   2.845   0.001   2.888
   35        0.016   0.022   2.753   0.001   2.792
   36        0.016   0.022   2.754   0.001   2.792
   37        0.017   0.025   2.845   0.001   2.888
   38        0.017   0.025   2.845   0.001   2.888
   39        0.016   0.022   2.753   0.001   2.792
   40        0.016   0.022   2.753   0.001   2.792
```

Self-consistent, with LDAUU = 0.2 and LDAUJ = 0.2:

```
DAV:   9    -0.585853877442E+03   -0.17685E-06   -0.84491E-07  5792   0.117E-02    0.339E-03
DAV:  10    -0.585853877942E+03   -0.49981E-06   -0.40012E-07  5248   0.969E-03
   1 F= -.58585388E+03 E0= -.58585388E+03  d E =-.166196E-19  mag=    32.0000

spin component  1
  0.7671 -0.2300  0.0000 -0.0168 -0.0000
 -0.2300  0.6042 -0.0000 -0.0000 -0.0168
  0.0000 -0.0000  0.9304  0.0000 -0.0000
 -0.0168 -0.0000  0.0000  0.6042  0.2300
 -0.0000 -0.0168 -0.0000  0.2300  0.7671
spin component  2
  0.1513  0.0845  0.0000  0.0086  0.0000
  0.0845  0.2156  0.0000 -0.0000  0.0086
  0.0000  0.0000  0.0867 -0.0000  0.0000
  0.0086 -0.0000 -0.0000  0.2156 -0.0845
  0.0000  0.0086  0.0000 -0.0845  0.1513
```

The traces are 3.6730 + 0.8205 = 4.4935.

Self-consistent, with LDAUU = -0.2 and LDAUJ = -0.2:

```
DAV:   9    -0.584062972219E+03   -0.21780E-06   -0.71212E-07  5872   0.121E-02    0.339E-03
DAV:  10    -0.584062971899E+03    0.31997E-06   -0.40253E-07  5248   0.111E-02
   1 F= -.58406297E+03 E0= -.58406297E+03  d E =-.228607E-19  mag=    32.0000

spin component  1
  0.7645 -0.2332  0.0000 -0.0169 -0.0000
 -0.2332  0.5993 -0.0000 -0.0000 -0.0169
  0.0000 -0.0000  0.9300  0.0000 -0.0000
 -0.0169 -0.0000  0.0000  0.5993  0.2332
 -0.0000 -0.0169 -0.0000  0.2332  0.7645
spin component  2
  0.1480  0.0837  0.0000  0.0085  0.0000
  0.0837  0.2117  0.0000 -0.0000  0.0085
  0.0000  0.0000  0.0841 -0.0000  0.0000
  0.0085 -0.0000 -0.0000  0.2117 -0.0837
  0.0000  0.0085  0.0000 -0.0837  0.1480
```

The traces are 3.6576 + 0.8035 = 4.4611.

With the density held, and LDAUU = 0.1 and LDAUJ = 0.1:

```
DAV:   5    -0.585406196921E+03   -0.20050E-06   -0.19984E-06  5248   0.194E-02
DAV:   6    -0.585406197073E+03   -0.15198E-06   -0.15195E-06  5248   0.148E-02
   1 F= -.58540620E+03 E0= -.58540620E+03  d E =-.339273E-29  mag=    32.0001

 total charge
# of ion       s       p       d       f       tot
    1        2.154   6.265   4.483   0.045  12.947
   34        2.154   6.265   4.449   0.045  12.914
   35        2.163   6.295   4.480   0.052  12.991
   36        2.163   6.295   4.480   0.052  12.990
   37        2.154   6.265   4.449   0.045  12.914
   38        2.154   6.265   4.449   0.045  12.914
   39        2.163   6.295   4.480   0.052  12.991
   40        2.163   6.295   4.480   0.052  12.991

 magnetization (x)
# of ion       s       p       d       f       tot
    1        0.017   0.025   2.845   0.001   2.888
   34        0.017   0.025   2.845   0.001   2.888
   35        0.016   0.022   2.753   0.001   2.792
   36        0.016   0.022   2.753   0.001   2.792
   37        0.017   0.025   2.845   0.001   2.888
   38        0.017   0.025   2.845   0.001   2.888
   39        0.016   0.022   2.753   0.001   2.792
   40        0.016   0.022   2.753   0.001   2.792
```

With the density held, and LDAUU = -0.1 and LDAUJ = -0.1:

```
DAV:   5    -0.584510712799E+03   -0.19951E-06   -0.19972E-06  5248   0.194E-02
DAV:   6    -0.584510712952E+03   -0.15268E-06   -0.15246E-06  5248   0.149E-02
   1 F= -.58451071E+03 E0= -.58451071E+03  d E =-.998747E-29  mag=    32.0001

 total charge
# of ion       s       p       d       f       tot
    1        2.154   6.265   4.417   0.045  12.881
   34        2.154   6.265   4.449   0.045  12.914
   35        2.163   6.295   4.480   0.052  12.991
   36        2.163   6.295   4.481   0.052  12.992
   37        2.154   6.265   4.449   0.045  12.914
   38        2.154   6.265   4.450   0.045  12.914
   39        2.163   6.295   4.481   0.052  12.991
   40        2.163   6.295   4.480   0.052  12.991

 magnetization (x)
# of ion       s       p       d       f       tot
    1        0.017   0.025   2.845   0.001   2.887
   34        0.017   0.025   2.845   0.001   2.888
   35        0.016   0.022   2.753   0.001   2.792
   36        0.016   0.022   2.753   0.001   2.792
   37        0.017   0.025   2.845   0.001   2.888
   38        0.017   0.025   2.845   0.001   2.888
   39        0.016   0.022   2.753   0.001   2.792
   40        0.016   0.022   2.753   0.001   2.792
```

Self-consistent, with LDAUU = 0.1 and LDAUJ = 0.1:

```
DAV:   9    -0.585404934021E+03   -0.14718E-06   -0.32686E-07  5248   0.974E-03    0.305E-03
DAV:  10    -0.585404934188E+03   -0.16746E-06   -0.18991E-07  5248   0.792E-03
   1 F= -.58540493E+03 E0= -.58540493E+03  d E =-.180919E-19  mag=    32.0000

spin component  1
  0.7665 -0.2308  0.0000 -0.0168 -0.0000
 -0.2308  0.6030 -0.0000 -0.0000 -0.0168
  0.0000 -0.0000  0.9303  0.0000 -0.0000
 -0.0168 -0.0000  0.0000  0.6030  0.2308
 -0.0000 -0.0168 -0.0000  0.2308  0.7665
spin component  2
  0.1505  0.0843  0.0000  0.0085  0.0000
  0.0843  0.2146  0.0000 -0.0000  0.0085
  0.0000  0.0000  0.0860 -0.0000  0.0000
  0.0085 -0.0000 -0.0000  0.2146 -0.0843
  0.0000  0.0085  0.0000 -0.0843  0.1505
```

The traces are 3.6693 + 0.8162 = 4.4855.

Self-consistent, with LDAUU = -0.1 and LDAUJ = -0.1:

```
DAV:   9    -0.584509482173E+03   -0.95722E-07   -0.32465E-07  5248   0.972E-03    0.306E-03
DAV:  10    -0.584509482213E+03   -0.40251E-07   -0.18800E-07  5248   0.795E-03
   1 F= -.58450948E+03 E0= -.58450948E+03  d E =-.217196E-19  mag=    32.0000

spin component  1
  0.7652 -0.2324  0.0000 -0.0169 -0.0000
 -0.2324  0.6005 -0.0000 -0.0000 -0.0169
  0.0000 -0.0000  0.9301  0.0000 -0.0000
 -0.0169 -0.0000  0.0000  0.6005  0.2324
 -0.0000 -0.0169 -0.0000  0.2324  0.7652
spin component  2
  0.1488  0.0839  0.0000  0.0085  0.0000
  0.0839  0.2126  0.0000 -0.0000  0.0085
  0.0000  0.0000  0.0847 -0.0000  0.0000
  0.0085 -0.0000 -0.0000  0.2126 -0.0839
  0.0000  0.0085  0.0000 -0.0839  0.1488
```

The traces are 3.6615 + 0.8075 = 4.4690.

With the density held, and LDAUU = 0.2 and LDAUJ = -0.2:

```
DAV:   5    -0.585534046213E+03   -0.26406E-06   -0.26380E-06  5632   0.224E-02
DAV:   6    -0.585534046402E+03   -0.18888E-06   -0.18907E-06  5248   0.172E-02
   1 F= -.58553405E+03 E0= -.58553405E+03  d E =-.130962E-29  mag=    32.0001

 total charge
# of ion       s       p       d       f       tot
    1        2.154   6.265   4.451   0.045  12.915
   34        2.154   6.265   4.449   0.045  12.914
   35        2.163   6.295   4.480   0.052  12.991
   36        2.163   6.295   4.480   0.052  12.990
   37        2.154   6.265   4.449   0.045  12.914
   38        2.154   6.265   4.449   0.045  12.914
   39        2.163   6.295   4.480   0.052  12.991
   40        2.163   6.295   4.480   0.052  12.991

 magnetization (x)
# of ion       s       p       d       f       tot
    1        0.017   0.025   2.910   0.001   2.953
   34        0.017   0.025   2.845   0.001   2.888
   35        0.016   0.022   2.753   0.001   2.792
   36        0.016   0.022   2.751   0.001   2.790
   37        0.017   0.025   2.845   0.001   2.888
   38        0.017   0.025   2.845   0.001   2.887
   39        0.016   0.022   2.753   0.001   2.792
   40        0.016   0.022   2.753   0.001   2.792
```

With the density held, and LDAUU = -0.2 and LDAUJ = 0.2:

```
DAV:   5    -0.584392792767E+03   -0.26912E-06   -0.26946E-06  5576   0.222E-02
DAV:   6    -0.584392792962E+03   -0.19529E-06   -0.19495E-06  5272   0.176E-02
   1 F= -.58439279E+03 E0= -.58439279E+03  d E =-.346602E-28  mag=    32.0001

 total charge
# of ion       s       p       d       f       tot
    1        2.154   6.265   4.450   0.045  12.915
   34        2.154   6.265   4.449   0.045  12.914
   35        2.163   6.295   4.480   0.052  12.991
   36        2.163   6.295   4.481   0.052  12.991
   37        2.154   6.265   4.449   0.045  12.914
   38        2.154   6.265   4.449   0.045  12.914
   39        2.163   6.295   4.481   0.052  12.991
   40        2.163   6.295   4.480   0.052  12.991

 magnetization (x)
# of ion       s       p       d       f       tot
    1        0.017   0.025   2.778   0.001   2.821
   34        0.017   0.025   2.845   0.001   2.888
   35        0.016   0.022   2.753   0.001   2.792
   36        0.016   0.022   2.755   0.001   2.794
   37        0.017   0.025   2.845   0.001   2.888
   38        0.017   0.025   2.845   0.001   2.888
   39        0.016   0.022   2.753   0.001   2.792
   40        0.016   0.022   2.753   0.001   2.792
```

Self-consistent, with LDAUU = 0.2 and LDAUJ = -0.2:

```
DAV:   9    -0.585538442257E+03   -0.43974E-06   -0.95553E-07  6560   0.148E-02    0.394E-03
DAV:  10    -0.585538442335E+03   -0.77780E-07   -0.49118E-07  5712   0.115E-02
   1 F= -.58553844E+03 E0= -.58553844E+03  d E =-.197372E-19  mag=    32.0000

spin component  1
  0.7748 -0.2205  0.0000 -0.0161 -0.0000
 -0.2205  0.6190 -0.0000 -0.0000 -0.0161
  0.0000 -0.0000  0.9315  0.0000 -0.0000
 -0.0161 -0.0000  0.0000  0.6190  0.2205
 -0.0000 -0.0161 -0.0000  0.2205  0.7748
spin component  2
  0.1396  0.0799  0.0000  0.0081  0.0000
  0.0799  0.2002  0.0000 -0.0000  0.0081
  0.0000  0.0000  0.0783 -0.0000  0.0000
  0.0081 -0.0000 -0.0000  0.2002 -0.0799
  0.0000  0.0081  0.0000 -0.0799  0.1396
```

The traces are 3.7191 + 0.7579 = 4.4770.

Self-consistent, with LDAUU = -0.2 and LDAUJ = 0.2:

```
DAV:   9    -0.584397395464E+03    0.17564E-07   -0.10511E-06  6704   0.165E-02    0.388E-03
DAV:  10    -0.584397395672E+03   -0.20774E-06   -0.50494E-07  5720   0.120E-02
   1 F= -.58439740E+03 E0= -.58439740E+03  d E =-.344700E-19  mag=    32.0000

spin component  1
  0.7564 -0.2430  0.0000 -0.0177 -0.0000
 -0.2430  0.5837 -0.0000 -0.0000 -0.0177
  0.0000 -0.0000  0.9287  0.0000 -0.0000
 -0.0177 -0.0000  0.0000  0.5837  0.2430
 -0.0000 -0.0177 -0.0000  0.2430  0.7564
spin component  2
  0.1605  0.0884  0.0000  0.0090  0.0000
  0.0884  0.2279  0.0000 -0.0000  0.0090
  0.0000  0.0000  0.0932 -0.0000  0.0000
  0.0090 -0.0000 -0.0000  0.2279 -0.0884
  0.0000  0.0090  0.0000 -0.0884  0.1605
```

The traces are 3.6089 + 0.8700 = 4.4789.

For shifts of ±0.2 eV, χ₀ = (4.516 − 4.385) / 0.4 = 0.32750 and χ = (4.4935 − 4.4611) / 0.4 = 0.08100 electrons per eV. So U = 1/χ − 1/χ₀ = 12.35 − 3.05 = 9.29 eV, which the rounding of the printed numbers leaves uncertain by 0.05.

The energy falls by Nα + χα²/2, so the last cycles' energies give the same quantities by another road: χ₀ = (2 × (-584.9568013) − (-585.8589665) − (-584.0678729)) / 0.2² = 0.33092, and χ = (2 × (-584.9568007) − (-585.8538779) − (-584.0629719)) / 0.2² = 0.08121. From these U = 9.29 eV.

For shifts of ±0.1 eV, χ₀ = (4.483 − 4.417) / 0.2 = 0.33000 and χ = (4.4855 − 4.4690) / 0.2 = 0.08250 electrons per eV. So U = 1/χ − 1/χ₀ = 12.12 − 3.03 = 9.09 eV, which the rounding of the printed numbers leaves uncertain by 0.10.

The energy falls by Nα + χα²/2, so the last cycles' energies give the same quantities by another road: χ₀ = (2 × (-584.9568013) − (-585.4061971) − (-584.5107130)) / 0.1² = 0.33075, and χ = (2 × (-584.9568007) − (-585.4049342) − (-584.5094822)) / 0.1² = 0.08150. From these U = 9.25 eV.

For Hund's J the two spins are counted apart. With the density held they are half the sum and half the difference of the charge and the moment.

| Run | Lowering of ↑ (eV) | Of ↓ (eV) | ↑ electrons | ↓ electrons |
| --- | --- | --- | --- | --- |
| bare | 0.2 | 0.2 | 3.6800 | 0.8360 |
| bare | -0.2 | -0.2 | 3.6145 | 0.7705 |
| bare | 0.2 | -0.2 | 3.6805 | 0.7705 |
| bare | -0.2 | 0.2 | 3.6140 | 0.8360 |
| screened | 0.2 | 0.2 | 3.6730 | 0.8205 |
| screened | -0.2 | -0.2 | 3.6576 | 0.8035 |
| screened | 0.2 | -0.2 | 3.7191 | 0.7579 |
| screened | -0.2 | 0.2 | 3.6089 | 0.8700 |

Half the sum of the two kinds of shift's slopes is the answer to ↑ alone, and half their difference that to ↓ alone. With a row for each spin that answers and a column for each that is shifted, χ₀ = [[0.1650, -0.0012], [0.0000, 0.1638]] and χ = [[0.1570, -0.1185], [-0.1189, 0.1614]]. Then f = χ⁻¹ − χ₀⁻¹ = [[8.28, 10.49], [10.57, 7.85]] eV, and J = (f↑↓ + f↓↑ − f↑↑ − f↓↓) / 4 = 1.23 eV. With no numerical error f↑↓ and f↓↑ would be equal. That formula weighs the two spins equally. Under opposite shifts they really change by a = 0.2755 and b = -0.2802 per eV, and with those weights J = −((f↑↑ − f↓↑)a + (f↑↓ − f↓↓)b) / (2(a − b)) = 1.23 eV. The latter is the one quoted, and moving the printed numbers at random by their rounding moves it by 0.010 eV.

#### Ni (atom 33), in a cell of 40 atoms

The cell is the primitive one, which puts the shifted atom's nearest image 5 Å away, and the k-mesh is 4×4×1. The shifted atom is made a species of its own, so these outputs number the ions anew, with it as ion 1. Of the other Ni, ion 38 lies 9.61 Å from it, ion 39 lies 10.13 Å from it, ion 40 lies 2.94 Å from it.

The main lines of the ground state's input and its cycles, both from its last start if it needed several, the shell's occupation matrix for each spin, and the charges and moments:

```
ENCUT = 500
LASPH = True
LMAXMIX = 6
EDIFF = 8e-07
ISMEAR = 0
SIGMA = 0.03
ISPIN = 2
METAGGA = R2SCAN
LDAU = True
LDAUTYPE = 3
LDAUL = 2 -1 -1 -1 2
LDAUU = 0 0 0 0 0
LDAUJ = 0 0 0 0 0
ISTART = 0
ICHARG = 2
```

```
       N       E                     dE             d eps       ncg     rms          rms(c)
DAV:   1     0.135874832120E+05    0.13587E+05   -0.16485E+05 12444   0.325E+03
DAV:   2     0.346962590423E+04   -0.10118E+05   -0.93141E+04 10584   0.142E+03
DAV:   3     0.248498449709E+03   -0.32211E+04   -0.29785E+04 14028   0.856E+02
DAV:   4    -0.512705643685E+03   -0.76120E+03   -0.64686E+03 16664   0.543E+02
DAV:   5    -0.741244956048E+03   -0.22854E+03   -0.19554E+03 16552   0.365E+02
DAV:   6    -0.822993749376E+03   -0.81749E+02   -0.74637E+02 16768   0.214E+02    0.107E+02
DAV:   7    -0.599365547163E+03    0.22363E+03   -0.49111E+02 16000   0.338E+02    0.820E+01
DAV:   8    -0.579613496167E+03    0.19752E+02   -0.12230E+02 14468   0.324E+02    0.596E+01
DAV:   9    -0.579034594227E+03    0.57890E+00   -0.66934E+01 16312   0.136E+02    0.359E+01
DAV:  10    -0.581945013617E+03   -0.29104E+01   -0.28778E+01 16504   0.734E+01    0.302E+01
DAV:  11    -0.583714590496E+03   -0.17696E+01   -0.52361E+00 15304   0.539E+01    0.233E+01
DAV:  12    -0.584335224286E+03   -0.62063E+00   -0.70327E+00 15072   0.692E+01    0.111E+01
DAV:  13    -0.584947689503E+03   -0.61247E+00   -0.48156E+00 16240   0.390E+01    0.608E+00
DAV:  14    -0.584996099178E+03   -0.48410E-01   -0.10296E+00 15168   0.173E+01    0.310E+00
DAV:  15    -0.584951735279E+03    0.44364E-01   -0.42172E-01 16456   0.890E+00    0.176E+00
DAV:  16    -0.584963034865E+03   -0.11300E-01   -0.11804E-01 16648   0.486E+00    0.102E+00
DAV:  17    -0.584955734059E+03    0.73008E-02   -0.30123E-02 16560   0.364E+00    0.522E-01
DAV:  18    -0.584955489234E+03    0.24482E-03   -0.19460E-02 16744   0.211E+00    0.319E-01
DAV:  19    -0.584956579547E+03   -0.10903E-02   -0.50298E-03 16504   0.120E+00    0.180E-01
DAV:  20    -0.584956678163E+03   -0.98616E-04   -0.20114E-03 16640   0.471E-01    0.139E-01
DAV:  21    -0.584956688193E+03   -0.10030E-04   -0.44298E-04 16408   0.313E-01    0.699E-02
DAV:  22    -0.584956749613E+03   -0.61420E-04   -0.30030E-04 16592   0.190E-01    0.339E-02
DAV:  23    -0.584956773161E+03   -0.23548E-04   -0.88327E-05 15576   0.110E-01    0.217E-02
DAV:  24    -0.584956785887E+03   -0.12726E-04   -0.25254E-05 14392   0.726E-02    0.141E-02
DAV:  25    -0.584956794462E+03   -0.85746E-05   -0.61735E-06  9664   0.424E-02    0.788E-03
DAV:  26    -0.584956797434E+03   -0.29723E-05   -0.30212E-06  8288   0.298E-02    0.484E-03
DAV:  27    -0.584956799277E+03   -0.18422E-05   -0.88977E-07  6296   0.232E-02    0.381E-03
DAV:  28    -0.584956800228E+03   -0.95180E-06   -0.85128E-07  6032   0.141E-02    0.345E-03
DAV:  29    -0.584956800703E+03   -0.47513E-06   -0.53704E-07  5688   0.153E-02
   1 F= -.58495680E+03 E0= -.58495680E+03  d E =-.931319E-22  mag=    32.0001
```

```
spin component  1
  0.9327 -0.0111  0.0000 -0.0056 -0.0000
 -0.0111  0.9463 -0.0000 -0.0000 -0.0056
  0.0000 -0.0000  0.9311  0.0000 -0.0000
 -0.0056 -0.0000  0.0000  0.9463  0.0111
 -0.0000 -0.0056 -0.0000  0.0111  0.9327
spin component  2
  0.6539  0.3582  0.0000  0.0703  0.0000
  0.3582  0.4145  0.0000 -0.0000  0.0703
  0.0000  0.0000  0.9038  0.0000  0.0000
  0.0703 -0.0000  0.0000  0.4145 -0.3582
  0.0000  0.0703  0.0000 -0.3582  0.6539
```

```
 total charge
# of ion       s       p       d       f       tot
    1        2.155   6.255   7.703   0.010  16.123
   38        2.155   6.255   7.703   0.010  16.123
   39        2.155   6.255   7.703   0.010  16.123
   40        2.155   6.255   7.703   0.010  16.123

 magnetization (x)
# of ion       s       p       d       f       tot
    1        0.007   0.008   1.647   0.000   1.662
   38        0.007   0.008   1.647   0.000   1.662
   39        0.007   0.008   1.647   0.000   1.662
   40        0.007   0.008   1.647   0.000   1.662
```

The two traces add to 4.6891 + 3.0406 = 7.7297 d electrons. The table of charges is a slightly different projection, and has 7.703. A run with the density held has this input, and a self-consistent one ICHARG = 1 in place of 11:

```
ENCUT = 500
LASPH = True
LMAXMIX = 6
EDIFF = 8e-07
ISMEAR = 0
SIGMA = 0.03
ISPIN = 2
METAGGA = R2SCAN
LDAU = True
LDAUTYPE = 3
LDAUL = 2 -1 -1 -1 2
LDAUU = 0.2 0.0 0.0 0.0 0.0
LDAUJ = 0.2 0.0 0.0 0.0 0.0
ISTART = 1
ICHARG = 11
```

With the density held, and LDAUU = 0 and LDAUJ = 0, which should give back the ground state:

```
DAV:   5    -0.584956801135E+03   -0.26368E-07   -0.26409E-07  5248   0.727E-03
DAV:   6    -0.584956801159E+03   -0.23530E-07   -0.23274E-07  5248   0.763E-03
   1 F= -.58495680E+03 E0= -.58495680E+03  d E =-.791833E-29  mag=    32.0001

 total charge
# of ion       s       p       d       f       tot
    1        2.155   6.255   7.703   0.010  16.123
   38        2.155   6.255   7.703   0.010  16.123
   39        2.155   6.255   7.703   0.010  16.123
   40        2.155   6.255   7.703   0.010  16.123

 magnetization (x)
# of ion       s       p       d       f       tot
    1        0.007   0.008   1.647   0.000   1.662
   38        0.007   0.008   1.647   0.000   1.662
   39        0.007   0.008   1.647   0.000   1.662
   40        0.007   0.008   1.647   0.000   1.662
```

With the density held, and LDAUU = 0.2 and LDAUJ = 0.2:

```
DAV:   5    -0.586506013304E+03   -0.30347E-06   -0.30375E-06  5352   0.227E-02
DAV:   6    -0.586506013467E+03   -0.16310E-06   -0.16271E-06  5248   0.154E-02
   1 F= -.58650601E+03 E0= -.58650601E+03  d E =-.216687E-30  mag=    32.0001

 total charge
# of ion       s       p       d       f       tot
    1        2.155   6.255   7.736   0.010  16.155
   38        2.155   6.255   7.703   0.010  16.123
   39        2.155   6.255   7.703   0.010  16.123
   40        2.155   6.255   7.702   0.010  16.122

 magnetization (x)
# of ion       s       p       d       f       tot
    1        0.007   0.008   1.632   0.000   1.647
   38        0.007   0.008   1.647   0.000   1.662
   39        0.007   0.008   1.647   0.000   1.662
   40        0.007   0.008   1.647   0.000   1.662
```

With the density held, and LDAUU = -0.2 and LDAUJ = -0.2:

```
DAV:   5    -0.583414187643E+03   -0.33340E-06   -0.33348E-06  5376   0.231E-02
DAV:   6    -0.583414187819E+03   -0.17590E-06   -0.17592E-06  5248   0.159E-02
   1 F= -.58341419E+03 E0= -.58341419E+03  d E =-.156774E-24  mag=    32.0001

 total charge
# of ion       s       p       d       f       tot
    1        2.155   6.255   7.670   0.010  16.089
   38        2.155   6.255   7.703   0.010  16.123
   39        2.155   6.255   7.703   0.010  16.123
   40        2.155   6.255   7.704   0.010  16.123

 magnetization (x)
# of ion       s       p       d       f       tot
    1        0.007   0.008   1.660   0.000   1.675
   38        0.007   0.008   1.647   0.000   1.662
   39        0.007   0.008   1.647   0.000   1.662
   40        0.007   0.008   1.646   0.000   1.661
```

Self-consistent, with LDAUU = 0.2 and LDAUJ = 0.2:

```
DAV:   9    -0.586503842557E+03   -0.25189E-07   -0.25898E-07  5248   0.174E-02    0.302E-03
DAV:  10    -0.586503842674E+03   -0.11722E-06   -0.45798E-07  5248   0.797E-03
   1 F= -.58650384E+03 E0= -.58650384E+03  d E =-.936850E-21  mag=    32.0000

spin component  1
  0.9332 -0.0111  0.0000 -0.0055 -0.0000
 -0.0111  0.9466 -0.0000 -0.0000 -0.0055
  0.0000 -0.0000  0.9315  0.0000 -0.0000
 -0.0055 -0.0000  0.0000  0.9466  0.0111
 -0.0000 -0.0055 -0.0000  0.0111  0.9332
spin component  2
  0.6556  0.3569  0.0000  0.0699  0.0000
  0.3569  0.4169  0.0000 -0.0000  0.0699
  0.0000  0.0000  0.9051  0.0000  0.0000
  0.0699 -0.0000  0.0000  0.4169 -0.3569
  0.0000  0.0699  0.0000 -0.3569  0.6556
```

The traces are 4.6911 + 3.0501 = 7.7412.

Self-consistent, with LDAUU = -0.2 and LDAUJ = -0.2:

```
DAV:   9    -0.583412101211E+03   -0.44878E-06   -0.29123E-07  5248   0.178E-02    0.303E-03
DAV:  10    -0.583412101251E+03   -0.40614E-07   -0.47591E-07  5248   0.786E-03
   1 F= -.58341210E+03 E0= -.58341210E+03  d E =-.604002E-18  mag=    32.0000

spin component  1
  0.9321 -0.0111  0.0000 -0.0057 -0.0000
 -0.0111  0.9459 -0.0000 -0.0000 -0.0057
  0.0000 -0.0000  0.9307  0.0000 -0.0000
 -0.0057 -0.0000  0.0000  0.9459  0.0111
 -0.0000 -0.0057 -0.0000  0.0111  0.9321
spin component  2
  0.6523  0.3594  0.0000  0.0705  0.0000
  0.3594  0.4121  0.0000 -0.0000  0.0705
  0.0000  0.0000  0.9025  0.0000  0.0000
  0.0705 -0.0000  0.0000  0.4121 -0.3594
  0.0000  0.0705  0.0000 -0.3594  0.6523
```

The traces are 4.6867 + 3.0313 = 7.7180.

With the density held, and LDAUU = 0.1 and LDAUJ = 0.1:

```
DAV:   5    -0.585730591302E+03   -0.20409E-06   -0.20397E-06  5248   0.191E-02
DAV:   6    -0.585730591440E+03   -0.13835E-06   -0.13872E-06  5248   0.145E-02
   1 F= -.58573059E+03 E0= -.58573059E+03  d E =-.755377E-30  mag=    32.0001

 total charge
# of ion       s       p       d       f       tot
    1        2.155   6.255   7.719   0.010  16.139
   38        2.155   6.255   7.703   0.010  16.123
   39        2.155   6.255   7.703   0.010  16.123
   40        2.155   6.255   7.703   0.010  16.122

 magnetization (x)
# of ion       s       p       d       f       tot
    1        0.007   0.008   1.639   0.000   1.654
   38        0.007   0.008   1.647   0.000   1.662
   39        0.007   0.008   1.647   0.000   1.662
   40        0.007   0.008   1.647   0.000   1.662
```

With the density held, and LDAUU = -0.1 and LDAUJ = -0.1:

```
DAV:   5    -0.584184658007E+03   -0.21250E-06   -0.21287E-06  5248   0.192E-02
DAV:   6    -0.584184658148E+03   -0.14107E-06   -0.14116E-06  5248   0.145E-02
   1 F= -.58418466E+03 E0= -.58418466E+03  d E =-.480568E-27  mag=    32.0001

 total charge
# of ion       s       p       d       f       tot
    1        2.155   6.255   7.687   0.010  16.106
   38        2.155   6.255   7.703   0.010  16.123
   39        2.155   6.255   7.703   0.010  16.123
   40        2.155   6.255   7.703   0.010  16.123

 magnetization (x)
# of ion       s       p       d       f       tot
    1        0.007   0.008   1.654   0.000   1.669
   38        0.007   0.008   1.647   0.000   1.662
   39        0.007   0.008   1.647   0.000   1.662
   40        0.007   0.008   1.646   0.000   1.661
```

Self-consistent, with LDAUU = 0.1 and LDAUJ = 0.1:

```
DAV:   9    -0.585730030438E+03   -0.97929E-06   -0.38579E-07  5248   0.892E-03    0.316E-03
DAV:  10    -0.585730030501E+03   -0.63039E-07   -0.30850E-07  5248   0.861E-03
   1 F= -.58573003E+03 E0= -.58573003E+03  d E =-.511699E-20  mag=    32.0000

spin component  1
  0.9330 -0.0111  0.0000 -0.0055 -0.0000
 -0.0111  0.9464 -0.0000 -0.0000 -0.0055
  0.0000 -0.0000  0.9313  0.0000 -0.0000
 -0.0055 -0.0000  0.0000  0.9464  0.0111
 -0.0000 -0.0055 -0.0000  0.0111  0.9330
spin component  2
  0.6547  0.3575  0.0000  0.0701  0.0000
  0.3575  0.4157  0.0000 -0.0000  0.0701
  0.0000  0.0000  0.9045  0.0000  0.0000
  0.0701 -0.0000  0.0000  0.4157 -0.3575
  0.0000  0.0701  0.0000 -0.3575  0.6547
```

The traces are 4.6901 + 3.0453 = 7.7354.

Self-consistent, with LDAUU = -0.1 and LDAUJ = -0.1:

```
DAV:   9    -0.584184159225E+03    0.57474E-06   -0.47698E-07  5280   0.908E-03    0.311E-03
DAV:  10    -0.584184159407E+03   -0.18251E-06   -0.35209E-07  5248   0.889E-03
   1 F= -.58418416E+03 E0= -.58418416E+03  d E =-.124263E-18  mag=    32.0000

spin component  1
  0.9324 -0.0111  0.0000 -0.0056 -0.0000
 -0.0111  0.9461 -0.0000 -0.0000 -0.0056
  0.0000 -0.0000  0.9309  0.0000 -0.0000
 -0.0056 -0.0000  0.0000  0.9461  0.0111
 -0.0000 -0.0056 -0.0000  0.0111  0.9324
spin component  2
  0.6531  0.3588  0.0000  0.0704  0.0000
  0.3588  0.4133  0.0000 -0.0000  0.0704
  0.0000  0.0000  0.9032  0.0000  0.0000
  0.0704 -0.0000  0.0000  0.4133 -0.3588
  0.0000  0.0704  0.0000 -0.3588  0.6531
```

The traces are 4.6879 + 3.0360 = 7.7239.

With the density held, and LDAUU = 0.2 and LDAUJ = -0.2:

```
DAV:   5    -0.585289734905E+03   -0.31819E-06   -0.31848E-06  5376   0.226E-02
DAV:   6    -0.585289735071E+03   -0.16595E-06   -0.16575E-06  5248   0.156E-02
   1 F= -.58528974E+03 E0= -.58528974E+03  d E =-.139100E-30  mag=    32.0001

 total charge
# of ion       s       p       d       f       tot
    1        2.155   6.255   7.688   0.010  16.108
   38        2.155   6.255   7.703   0.010  16.123
   39        2.155   6.255   7.703   0.010  16.123
   40        2.155   6.255   7.704   0.010  16.123

 magnetization (x)
# of ion       s       p       d       f       tot
    1        0.007   0.008   1.679   0.000   1.694
   38        0.007   0.008   1.647   0.000   1.662
   39        0.007   0.008   1.647   0.000   1.662
   40        0.007   0.008   1.646   0.000   1.661
```

With the density held, and LDAUU = -0.2 and LDAUJ = 0.2:

```
DAV:   5    -0.584630466042E+03   -0.31869E-06   -0.31876E-06  5352   0.231E-02
DAV:   6    -0.584630466215E+03   -0.17305E-06   -0.17287E-06  5248   0.158E-02
   1 F= -.58463047E+03 E0= -.58463047E+03  d E =-.232317E-24  mag=    32.0001

 total charge
# of ion       s       p       d       f       tot
    1        2.155   6.255   7.717   0.010  16.136
   38        2.155   6.255   7.703   0.010  16.123
   39        2.155   6.255   7.703   0.010  16.123
   40        2.155   6.255   7.703   0.010  16.122

 magnetization (x)
# of ion       s       p       d       f       tot
    1        0.007   0.008   1.613   0.000   1.628
   38        0.007   0.008   1.647   0.000   1.662
   39        0.007   0.008   1.647   0.000   1.662
   40        0.007   0.008   1.647   0.000   1.662
```

Self-consistent, with LDAUU = 0.2 and LDAUJ = -0.2:

```
DAV:   9    -0.585289770140E+03    0.15372E-05   -0.64183E-07  5632   0.131E-02    0.310E-03
DAV:  10    -0.585289770190E+03   -0.49535E-07   -0.28432E-07  5248   0.121E-02
   1 F= -.58528977E+03 E0= -.58528977E+03  d E =-.223197E-20  mag=    32.0000

spin component  1
  0.9358 -0.0114  0.0000 -0.0051 -0.0000
 -0.0114  0.9487 -0.0000 -0.0000 -0.0051
  0.0000 -0.0000  0.9334  0.0000 -0.0000
 -0.0051 -0.0000  0.0000  0.9487  0.0114
 -0.0000 -0.0051 -0.0000  0.0114  0.9358
spin component  2
  0.6499  0.3605  0.0000  0.0701  0.0000
  0.3605  0.4101  0.0000 -0.0000  0.0701
  0.0000  0.0000  0.9002  0.0000  0.0000
  0.0701 -0.0000  0.0000  0.4101 -0.3605
  0.0000  0.0701  0.0000 -0.3605  0.6499
```

The traces are 4.7024 + 3.0202 = 7.7226.

Self-consistent, with LDAUU = -0.2 and LDAUJ = 0.2:

```
DAV:   9    -0.584630924644E+03   -0.18018E-05   -0.60700E-07  5464   0.121E-02    0.315E-03
DAV:  10    -0.584630925179E+03   -0.53525E-06   -0.26543E-07  5248   0.128E-02
   1 F= -.58463093E+03 E0= -.58463093E+03  d E =-.216171E-14  mag=    32.0000

spin component  1
  0.9291 -0.0108  0.0000 -0.0061 -0.0000
 -0.0108  0.9435 -0.0000 -0.0000 -0.0061
  0.0000 -0.0000  0.9287  0.0000 -0.0000
 -0.0061 -0.0000  0.0000  0.9435  0.0108
 -0.0000 -0.0061 -0.0000  0.0108  0.9291
spin component  2
  0.6583  0.3554  0.0000  0.0704  0.0000
  0.3554  0.4194  0.0000 -0.0000  0.0704
  0.0000  0.0000  0.9073  0.0000  0.0000
  0.0704 -0.0000  0.0000  0.4194 -0.3554
  0.0000  0.0704  0.0000 -0.3554  0.6583
```

The traces are 4.6739 + 3.0627 = 7.7366.

For shifts of ±0.2 eV, χ₀ = (7.736 − 7.670) / 0.4 = 0.16500 and χ = (7.7412 − 7.7180) / 0.4 = 0.05800 electrons per eV. So U = 1/χ − 1/χ₀ = 17.24 − 6.06 = 11.18 eV, which the rounding of the printed numbers leaves uncertain by 0.10.

The energy falls by Nα + χα²/2, so the last cycles' energies give the same quantities by another road: χ₀ = (2 × (-584.9568012) − (-586.5060135) − (-583.4141878)) / 0.2² = 0.16497, and χ = (2 × (-584.9568007) − (-586.5038427) − (-583.4121013)) / 0.2² = 0.05856. From these U = 11.01 eV.

For shifts of ±0.1 eV, χ₀ = (7.719 − 7.687) / 0.2 = 0.16000 and χ = (7.7354 − 7.7239) / 0.2 = 0.05750 electrons per eV. So U = 1/χ − 1/χ₀ = 17.39 − 6.25 = 11.14 eV, which the rounding of the printed numbers leaves uncertain by 0.21.

The energy falls by Nα + χα²/2, so the last cycles' energies give the same quantities by another road: χ₀ = (2 × (-584.9568012) − (-585.7305914) − (-584.1846581)) / 0.1² = 0.16473, and χ = (2 × (-584.9568007) − (-585.7300305) − (-584.1841594)) / 0.1² = 0.05885. From these U = 10.92 eV.

For Hund's J the two spins are counted apart. With the density held they are half the sum and half the difference of the charge and the moment.

| Run | Lowering of ↑ (eV) | Of ↓ (eV) | ↑ electrons | ↓ electrons |
| --- | --- | --- | --- | --- |
| bare | 0.2 | 0.2 | 4.6840 | 3.0520 |
| bare | -0.2 | -0.2 | 4.6650 | 3.0050 |
| bare | 0.2 | -0.2 | 4.6835 | 3.0045 |
| bare | -0.2 | 0.2 | 4.6650 | 3.0520 |
| screened | 0.2 | 0.2 | 4.6911 | 3.0501 |
| screened | -0.2 | -0.2 | 4.6867 | 3.0313 |
| screened | 0.2 | -0.2 | 4.7024 | 3.0202 |
| screened | -0.2 | 0.2 | 4.6739 | 3.0627 |

Half the sum of the two kinds of shift's slopes is the answer to ↑ alone, and half their difference that to ↓ alone. With a row for each spin that answers and a column for each that is shifted, χ₀ = [[0.0469, 0.0006], [-0.0006, 0.1181]] and χ = [[0.0411, -0.0301], [-0.0296, 0.0766]]. Then f = χ⁻¹ − χ₀⁻¹ = [[12.59, 13.45], [13.00, 9.74]] eV, and J = (f↑↓ + f↓↑ − f↑↑ − f↓↓) / 4 = 1.03 eV. With no numerical error f↑↓ and f↓↑ would be equal. That formula weighs the two spins equally. Under opposite shifts they really change by a = 0.0713 and b = -0.1062 per eV, and with those weights J = −((f↑↑ − f↓↑)a + (f↑↓ − f↓↓)b) / (2(a − b)) = 1.19 eV. The latter is the one quoted, and moving the printed numbers at random by their rounding moves it by 0.060 eV.

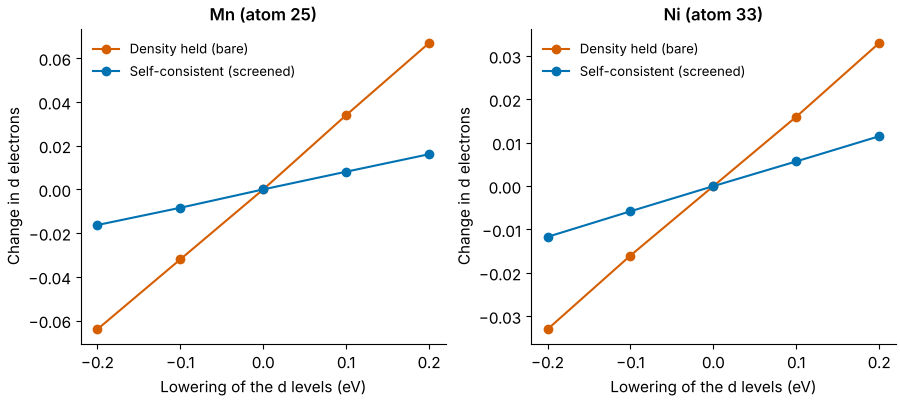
The electrons that one atom's shell gains as its levels are lowered, in the cell of 40 atoms. U is the inverse slope of the screened line less that of the bare one.

#### Results of the linear response

Mn (atom 25) has U = 9.29 eV in the cell of 40 atoms, from the counts. Its errors are 0.05 eV from the printed digits, 0.00 eV from the difference between counts and energies, 0.05 eV from halving the shift (by the energies), or 0.07 eV in quadrature. Its J is 1.23 ± 0.01 eV, with 0.01 from the printed digits, 0.00 from the weighting of the spins.

Ni (atom 33) has U = 11.18 eV in the cell of 40 atoms, from the counts. Its errors are 0.10 eV from the printed digits, 0.17 eV from the difference between counts and energies, 0.09 eV from halving the shift (by the energies), or 0.22 eV in quadrature. Its J is 1.19 ± 0.17 eV, with 0.06 from the printed digits, 0.16 from the weighting of the spins.

### The U that is adopted

All of this crystal's polymorphs share one U for each element, so that their results can be compared. It was fixed on polymorph S2, and is rounded to 0.1 eV. Each of Mn and Ni takes the U that matches HSE06's moment, since a d shell's sharing of electrons with its neighbours sets bond lengths and magnetic couplings.

| Element | U (eV) | Fixed by |
| --- | --- | --- |
| Mn | 1.8 | HSE06's moment |
| Ni | 3.2 | HSE06's moment |


```
```

### Limits

The open shells' moments start parallel. That need not be the lowest spin order, so gaps in another order or on another k-mesh will differ. There is no spin–orbit coupling, and the atoms are held where r²SCAN+rVV10 put them. The runs leave out rVV10. A U belongs to the projectors on which it acts, here those of VASP's Mn_sv_GW, Ni_sv_GW, and doesn't carry over to another code or another PAW file. Only the atoms named were shifted. Any other kind of site may answer differently, which the errors leave out. A matched U is a fit to HSE06, and the linear response's is a curvature of r²SCAN's energy, so the two need not agree, and neither's error covers their difference. The scan gives the same U to every open shell, so its gaps answer to those shells together. The response is from one cell only, whose size is untested, for Mn (atom 25), Ni (atom 33).

## Charges and bonding of Mn2NiHgO6 in polymorph S2

It is one ordered structure, in space group R-3c.

Bader's analysis divides space at the surfaces across which the electron density has no gradient, so that each nucleus has a basin. The basins were found in the density of all electrons, rebuilt from the projector-augmented waves, with the weights of Yu and Trinkle in critic2. The smooth valence density was then added up in them, since a grid can't resolve the cusps at the nuclei.

The cell has 40 atoms, and these vectors in Å, which fix the axes x, y and z and all fractional coordinates: a₁ = (-4.9983, 0.0000, 0.0000); a₂ = (2.4992, -4.3287, 0.0000); a₃ = (2.4992, 1.4429, 19.4191). The density is that of r²SCAN+rVV10 in VASP at 600 eV, on a 4×4×1 mesh of k-points, and is tabulated on a grid of 90×90×360 points. A Hubbard U − J of 1.8 eV on the d shell of Mn and 3.2 eV on the d shell of Ni is added, as calculated in VASP for this composition, chosen within the range tried to match HSE06's moment, and the structure is kept as it was relaxed, without a U and with the relaxation's own spins. The spins are in the lowest collinear order that was found for a cell of 40 atoms, with all parallel.

```
       N       E                     dE             d eps       ncg     rms          rms(c)
DAV:   1     0.152396804239E+05    0.15240E+05   -0.17554E+05 10988   0.407E+03
DAV:   2     0.455575726688E+04   -0.10684E+05   -0.97686E+04  8856   0.167E+03
DAV:   3     0.672301423527E+03   -0.38835E+04   -0.35869E+04 11432   0.975E+02
DAV:   4    -0.334940383263E+03   -0.10072E+04   -0.86899E+03 14408   0.646E+02
DAV:   5    -0.629476507550E+03   -0.29454E+03   -0.25068E+03 14232   0.462E+02
DAV:   6    -0.749920223984E+03   -0.12044E+03   -0.10706E+03 14552   0.267E+02    0.102E+02
DAV:   7    -0.550615217573E+03    0.19931E+03   -0.60054E+02 13800   0.360E+02    0.543E+01
DAV:   8    -0.548762631265E+03    0.18526E+01   -0.15072E+02 13448   0.201E+02    0.347E+01
DAV:   9    -0.555933120973E+03   -0.71705E+01   -0.80522E+01 14528   0.887E+01    0.256E+01
DAV:  10    -0.558121764779E+03   -0.21886E+01   -0.22305E+01 12576   0.673E+01    0.147E+01
DAV:  11    -0.560178318151E+03   -0.20566E+01   -0.14296E+01 14504   0.364E+01    0.101E+01
DAV:  12    -0.559900089256E+03    0.27823E+00   -0.27266E+00 13440   0.307E+01    0.494E+00
DAV:  13    -0.559730729617E+03    0.16936E+00   -0.14426E+00 14320   0.130E+01    0.243E+00
DAV:  14    -0.559729888339E+03    0.84128E-03   -0.52386E-01 14072   0.780E+00    0.122E+00
DAV:  15    -0.559729435467E+03    0.45287E-03   -0.17779E-01 14368   0.540E+00    0.585E-01
DAV:  16    -0.559733833527E+03   -0.43981E-02   -0.70705E-02 14552   0.278E+00    0.327E-01
DAV:  17    -0.559734706218E+03   -0.87269E-03   -0.17511E-02 14224   0.154E+00    0.260E-01
DAV:  18    -0.559734931310E+03   -0.22509E-03   -0.59420E-03 14088   0.961E-01    0.147E-01
DAV:  19    -0.559735079478E+03   -0.14817E-03   -0.29141E-03 13504   0.473E-01    0.752E-02
DAV:  20    -0.559735123076E+03   -0.43597E-04   -0.99415E-04 11784   0.348E-01    0.497E-02
DAV:  21    -0.559735165615E+03   -0.42539E-04   -0.34405E-04 10608   0.218E-01    0.268E-02
DAV:  22    -0.559735198999E+03   -0.33384E-04   -0.12668E-04  7904   0.148E-01    0.102E-02
DAV:  23    -0.559735205624E+03   -0.66246E-05   -0.53731E-05  7192   0.901E-02
   1 F= -.55973521E+03 E0= -.55973521E+03  d E =-.998348E-63  mag=    31.9999
```

This is critic2's table, with the atoms in order of atomic number. Volumes are in bohr³, each of 0.14818 Å³. The last column has the valence electrons in each basin, and the columns cp, ncp and mult, which label the sites, aren't used. Nor are Pop and Lap, the sums of the whole density and its Laplacian, which the cusps spoil.

```
* Integrated atomic properties
# Integrable properties 1 to 4
# Id   cp   ncp   Name  Z   mult     Volume            Pop             Lap          electrons
  1    1    1      O    8   --   7.48879240E+01  9.14995626E+00  2.87858566E-01  7.13602525E+00
  2    2    1      O    8   --   7.48870364E+01  9.14995011E+00 -1.68577019E-01  7.13601898E+00
  3    3    1      O    8   --   7.48799718E+01  9.16446042E+00  2.21086311E-01  7.13616406E+00
  4    4    1      O    8   --   7.52968082E+01  9.14199763E+00  4.39332087E-01  7.13982444E+00
  5    5    1      O    8   --   7.48879240E+01  9.14995626E+00  2.87858566E-01  7.13602525E+00
  6    6    1      O    8   --   7.53017217E+01  9.14204119E+00  8.31985042E-02  7.13986810E+00
  7    7    2      O    8   --   7.40543039E+01  9.04662377E+00  3.71363855E-01  7.02855676E+00
  8    8    2      O    8   --   7.44545178E+01  9.06255786E+00 -5.12496452E-02  7.03220165E+00
  9    9    2      O    8   --   7.39315956E+01  9.07575034E+00  2.42760665E-01  7.02860922E+00
  10   10   2      O    8   --   7.39278682E+01  9.07571534E+00 -5.33714294E-02  7.02857421E+00
  11   11   2      O    8   --   7.44543882E+01  9.06253762E+00 -7.48599234E-02  7.03218135E+00
  12   12   2      O    8   --   7.40553291E+01  9.04663200E+00  7.48225607E-02  7.02856491E+00
  13   13   1      O    8   --   7.48870364E+01  9.14995011E+00 -1.68577019E-01  7.13601898E+00
  14   14   1      O    8   --   7.48817624E+01  9.16448503E+00 -8.81444898E-02  7.13618865E+00
  15   15   1      O    8   --   7.52968082E+01  9.14199763E+00  4.39332087E-01  7.13982444E+00
  16   16   1      O    8   --   7.48799718E+01  9.16446042E+00  2.21086311E-01  7.13616406E+00
  17   17   1      O    8   --   7.53017217E+01  9.14204119E+00  8.31985042E-02  7.13986810E+00
  18   18   1      O    8   --   7.48817624E+01  9.16448503E+00 -8.81444898E-02  7.13618865E+00
  19   19   2      O    8   --   7.44545178E+01  9.06255786E+00 -5.12496450E-02  7.03220165E+00
  20   20   2      O    8   --   7.40543039E+01  9.04662377E+00  3.71363855E-01  7.02855676E+00
  21   21   2      O    8   --   7.39278682E+01  9.07571534E+00 -5.33714294E-02  7.02857421E+00
  22   22   2      O    8   --   7.39315956E+01  9.07575034E+00  2.42760665E-01  7.02860922E+00
  23   23   2      O    8   --   7.40553291E+01  9.04663200E+00  7.48225602E-02  7.02856491E+00
  24   24   2      O    8   --   7.44543882E+01  9.06253762E+00 -7.48599233E-02  7.03218135E+00
  25   25   3      Mn   25  --   4.62463728E+01  2.22202538E+01  4.76241581E-02  1.29892210E+01
  26   26   3      Mn   25  --   4.62453188E+01  2.22202459E+01 -2.44157588E-02  1.29892131E+01
  27   27   4      Mn   25  --   4.41169589E+01  2.26973348E+01  1.33586122E-01  1.30075561E+01
  28   28   4      Mn   25  --   4.41134843E+01  2.26973008E+01  2.91730475E-01  1.30075221E+01
  29   29   3      Mn   25  --   4.62453188E+01  2.22202459E+01 -2.44157587E-02  1.29892131E+01
  30   30   3      Mn   25  --   4.62463728E+01  2.22202538E+01  4.76241581E-02  1.29892210E+01
  31   31   4      Mn   25  --   4.41134843E+01  2.26973008E+01  2.91730475E-01  1.30075221E+01
  32   32   4      Mn   25  --   4.41169589E+01  2.26973348E+01  1.33586122E-01  1.30075561E+01
  33   33   5      Ni   28  --   5.71422554E+01  2.62187964E+01 -8.76861098E-01  1.66173119E+01
  34   34   5      Ni   28  --   5.71418413E+01  2.62188008E+01 -2.51484037E-01  1.66173163E+01
  35   35   5      Ni   28  --   5.71418413E+01  2.62188008E+01 -2.51484037E-01  1.66173163E+01
  36   36   5      Ni   28  --   5.71422554E+01  2.62187964E+01 -8.76861097E-01  1.66173119E+01
  37   37   6      Hg   80  --   1.13831488E+02  7.55067385E+01 -3.45501656E-01  1.88845503E+01
  38   38   6      Hg   80  --   1.13830777E+02  7.55067219E+01 -2.58898248E-01  1.88845337E+01
  39   39   6      Hg   80  --   1.13830777E+02  7.55067219E+01 -2.58898248E-01  1.88845337E+01
  40   40   6      Hg   80  --   1.13831488E+02  7.55067385E+01 -3.45501655E-01  1.88845503E+01
------------------------------------------------------------------------------------------------
  Sum                            2.83536345E+03  8.05137801E+02 -3.11090043E-12  4.16000004E+02
```

critic2 took 8.2 s, reading the grids included, with 16 threads (AMD EPYC).

The basins hold 416.000 of the cell's 416 valence electrons, and fill 420.16 of its 420.16 Å³. An atom's charge is the valence count that the calculation gives it, less the electrons N in its basin. Its radius is that of a sphere of the basin's volume.

The moments are sums of VASP's spin density in soft-edged spheres round the atoms, as large as can be without overlapping (radii Mn 0.84 Å, Ni 0.90 Å). They miss the spin between the spheres, so they can lie below VASP's projected moments.

| Site | Atoms | Fractional position | Valence | N | Charge (e) | Volume (Å³) | Radius (Å) | Moment in a sphere (μB) |
| --- | --- | --- | --- | --- | --- | --- | --- | --- |
| Mn1 | 4 | 0.927 0.963 0.890 | 15 | 12.989 | +2.011 | 6.85 | 1.18 | +2.67, +2.67, +2.67, +2.67 |
| Mn2 | 4 | 0.413 0.207 0.620 | 15 | 13.008 | +1.992 | 6.54 | 1.16 | +2.60, +2.60, +2.60, +2.60 |
| Ni | 4 | 0.324 0.662 0.986 | 18 | 16.617 | +1.383 | 8.47 | 1.26 | +1.70, +1.70, +1.70, +1.70 |
| Hg | 4 | 0.815 0.908 0.723 | 20 | 18.885 | +1.115 | 16.87 | 1.59 | +0.01, +0.01, +0.01, +0.01 |
| O1 | 12 | 0.070 0.701 0.061 | 6 | 7.137 | -1.137 | 11.12 | 1.38 | +0.04, +0.04, +0.04, +0.04, +0.04, +0.04, +0.04, +0.04, +0.04, +0.04, +0.04, +0.04 |
| O2 | 12 | 0.381 0.880 0.670 | 6 | 7.030 | -1.030 | 10.99 | 1.38 | -0.01, -0.01, -0.01, -0.01, -0.01, -0.01, -0.01, -0.01, -0.01, -0.01, -0.01, -0.01 |

For an error bar the charges were found again in r²SCAN+U with lighter settings: 500 eV, a 2×2×1 mesh, a grid of 72×72×270 points and no rVV10.

```
* Integrated atomic properties
# Integrable properties 1 to 4
# Id   cp   ncp   Name  Z   mult     Volume            Pop             Lap          electrons
  1    1    1      O    8   --   7.48204378E+01  9.08957928E+00  5.94472320E-01  7.13309514E+00
  2    2    1      O    8   --   7.48203680E+01  9.08961778E+00  4.69752592E-01  7.13313340E+00
  3    3    1      O    8   --   7.47983824E+01  9.08505864E+00 -8.42368196E-02  7.13324613E+00
  4    4    1      O    8   --   7.52157719E+01  9.09613824E+00  2.61724138E-01  7.13683259E+00
  5    5    1      O    8   --   7.48204378E+01  9.08957928E+00  5.94472321E-01  7.13309514E+00
  6    6    1      O    8   --   7.52129128E+01  9.09608785E+00  3.36884770E-02  7.13678239E+00
  7    7    2      O    8   --   7.40027594E+01  9.02903768E+00  1.01546916E+00  7.02607361E+00
  8    8    2      O    8   --   7.43920942E+01  9.05689504E+00  2.95023013E-01  7.02953475E+00
  9    9    2      O    8   --   7.38359688E+01  9.12100277E+00  2.08471845E-01  7.02601921E+00
  10   10   2      O    8   --   7.38409766E+01  9.12106923E+00  3.70628862E-01  7.02608554E+00
  11   11   2      O    8   --   7.44021195E+01  9.05689132E+00  1.94164270E-01  7.02953102E+00
  12   12   2      O    8   --   7.40124042E+01  9.02902969E+00  2.96759364E-01  7.02606548E+00
  13   13   1      O    8   --   7.48203680E+01  9.08961778E+00  4.69752593E-01  7.13313340E+00
  14   14   1      O    8   --   7.48086761E+01  9.08518695E+00 -6.36994925E-02  7.13337432E+00
  15   15   1      O    8   --   7.52157719E+01  9.09613824E+00  2.61724138E-01  7.13683259E+00
  16   16   1      O    8   --   7.47983824E+01  9.08505864E+00 -8.42368201E-02  7.13324613E+00
  17   17   1      O    8   --   7.52129128E+01  9.09608785E+00  3.36884768E-02  7.13678239E+00
  18   18   1      O    8   --   7.48086761E+01  9.08518695E+00 -6.36994926E-02  7.13337432E+00
  19   19   2      O    8   --   7.43920942E+01  9.05689504E+00  2.95023013E-01  7.02953475E+00
  20   20   2      O    8   --   7.40027594E+01  9.02903768E+00  1.01546916E+00  7.02607361E+00
  21   21   2      O    8   --   7.38409766E+01  9.12106923E+00  3.70628862E-01  7.02608554E+00
  22   22   2      O    8   --   7.38359688E+01  9.12100277E+00  2.08471845E-01  7.02601921E+00
  23   23   2      O    8   --   7.40124042E+01  9.02902969E+00  2.96759364E-01  7.02606548E+00
  24   24   2      O    8   --   7.44021195E+01  9.05689132E+00  1.94164271E-01  7.02953102E+00
  25   25   3      Mn   25  --   4.65120860E+01  2.19404340E+01  1.25361403E-02  1.29998109E+01
  26   26   3      Mn   25  --   4.65172217E+01  2.19404357E+01  8.07445766E-02  1.29998126E+01
  27   27   4      Mn   25  --   4.43521773E+01  2.26538917E+01  2.73580161E-01  1.30187972E+01
  28   28   4      Mn   25  --   4.43484995E+01  2.26538688E+01  4.79544906E-01  1.30187745E+01
  29   29   3      Mn   25  --   4.65172217E+01  2.19404357E+01  8.07445765E-02  1.29998126E+01
  30   30   3      Mn   25  --   4.65120860E+01  2.19404340E+01  1.25361405E-02  1.29998109E+01
  31   31   4      Mn   25  --   4.43484995E+01  2.26538688E+01  4.79544905E-01  1.30187745E+01
  32   32   4      Mn   25  --   4.43521773E+01  2.26538917E+01  2.73580162E-01  1.30187972E+01
  33   33   5      Ni   28  --   5.71739292E+01  2.55227440E+01 -4.09904980E-01  1.66178715E+01
  34   34   5      Ni   28  --   5.71778337E+01  2.55228227E+01 -3.27572172E-01  1.66179502E+01
  35   35   5      Ni   28  --   5.71778337E+01  2.55228227E+01 -3.27572172E-01  1.66179502E+01
  36   36   5      Ni   28  --   5.71739292E+01  2.55227440E+01 -4.09904980E-01  1.66178715E+01
  37   37   6      Hg   80  --   1.13718290E+02  7.39822044E+01 -1.92024317E+00  1.88786085E+01
  38   38   6      Hg   80  --   1.13718815E+02  7.39821963E+01 -1.78090319E+00  1.88786004E+01
  39   39   6      Hg   80  --   1.13718815E+02  7.39821963E+01 -1.78090319E+00  1.88786004E+01
  40   40   6      Hg   80  --   1.13718290E+02  7.39822044E+01 -1.92024317E+00  1.88786085E+01
------------------------------------------------------------------------------------------------
  Sum                            2.83536345E+03  7.94308384E+02  1.18010046E-11  4.15999999E+02
```

critic2 took 4.4 s, reading the grids included, with 16 threads (AMD EPYC).

Then they were found with those settings in the hybrid HSE06, with no U.

```
       N       E                     dE             d eps       ncg     rms          rms(c)
DAV:   1    -0.356421823192E+03   -0.35642E+03   -0.54686E+00  5648   0.282E+01    0.303E+00
DAV:   2    -0.356414614334E+03    0.72089E-02   -0.86715E-01  6016   0.116E+01    0.229E+00
DAV:   3    -0.356419823518E+03   -0.52092E-02   -0.16869E-01  5968   0.530E+00    0.180E+00
DAV:   4    -0.356409407380E+03    0.10416E-01   -0.27152E-02  5584   0.223E+00    0.132E+00
DAV:   5    -0.356405305115E+03    0.41023E-02   -0.11848E-02  4208   0.121E+00    0.956E-01
DAV:   6    -0.356405185616E+03    0.11950E-03   -0.11288E-02  3536   0.943E-01    0.718E-01
DAV:   7    -0.356404585096E+03    0.60052E-03   -0.99304E-04  1824   0.745E-01    0.526E-01
DAV:   8    -0.356404412560E+03    0.17254E-03   -0.11810E-03  2000   0.393E-01    0.391E-01
DAV:   9    -0.356404316908E+03    0.95652E-04   -0.65042E-04  1824   0.430E-01    0.291E-01
DAV:  10    -0.356404298407E+03    0.18501E-04   -0.63193E-04  1824   0.336E-01    0.220E-01
DAV:  11    -0.356404314448E+03   -0.16042E-04   -0.51704E-04  1824   0.432E-01    0.166E-01
DAV:  12    -0.356404349487E+03   -0.35039E-04   -0.49555E-04  1824   0.305E-01    0.128E-01
DAV:  13    -0.356404388999E+03   -0.39512E-04   -0.43942E-04  1824   0.397E-01    0.983E-02
DAV:  14    -0.356404427122E+03   -0.38123E-04   -0.37343E-04  1824   0.286E-01
   1 F= -.35640443E+03 E0= -.35640443E+03  d E =-.314722E-82  mag=    32.0000
```

```
* Integrated atomic properties
# Integrable properties 1 to 4
# Id   cp   ncp   Name  Z   mult     Volume            Pop             Lap          electrons
  1    1    1      O    8   --   7.47009394E+01  9.09430319E+00  4.30104936E-01  7.13748473E+00
  2    2    1      O    8   --   7.47161718E+01  9.09454204E+00  3.76459929E-01  7.13772392E+00
  3    3    1      O    8   --   7.46954300E+01  9.09001452E+00 -7.08561977E-02  7.13786664E+00
  4    4    1      O    8   --   7.51094752E+01  9.10101911E+00  2.57323482E-01  7.14138126E+00
  5    5    1      O    8   --   7.47009155E+01  9.09430308E+00  4.30119315E-01  7.13748420E+00
  6    6    1      O    8   --   7.51031948E+01  9.10089709E+00 -1.90317027E-02  7.14126037E+00
  7    7    2      O    8   --   7.43556755E+01  9.04926009E+00  7.93734849E-01  7.04609510E+00
  8    8    2      O    8   --   7.47826215E+01  9.07735875E+00  3.24313313E-02  7.04981475E+00
  9    9    2      O    8   --   7.41494966E+01  9.14112499E+00  9.28064543E-02  7.04598866E+00
  10   10   2      O    8   --   7.41581497E+01  9.14125758E+00  2.50538909E-01  7.04612053E+00
  11   11   2      O    8   --   7.47595101E+01  9.07702393E+00  8.97984291E-02  7.04947931E+00
  12   12   2      O    8   --   7.43405856E+01  9.04904444E+00  3.66811001E-01  7.04587979E+00
  13   13   1      O    8   --   7.47161079E+01  9.09454254E+00  3.76478436E-01  7.13772332E+00
  14   14   1      O    8   --   7.47059221E+01  9.09014513E+00 -6.88159511E-02  7.13799722E+00
  15   15   1      O    8   --   7.51094555E+01  9.10101918E+00  2.57330193E-01  7.14138236E+00
  16   16   1      O    8   --   7.46954224E+01  9.09001456E+00 -7.08437471E-02  7.13786511E+00
  17   17   1      O    8   --   7.51031684E+01  9.10089687E+00 -1.90145997E-02  7.14125869E+00
  18   18   1      O    8   --   7.47058547E+01  9.09014414E+00 -6.88193125E-02  7.13799663E+00
  19   19   2      O    8   --   7.47825984E+01  9.07735879E+00  3.24310433E-02  7.04981415E+00
  20   20   2      O    8   --   7.43556712E+01  9.04926005E+00  7.93726424E-01  7.04609486E+00
  21   21   2      O    8   --   7.41581188E+01  9.14125747E+00  2.50533327E-01  7.04612082E+00
  22   22   2      O    8   --   7.41494994E+01  9.14112493E+00  9.27735262E-02  7.04598786E+00
  23   23   2      O    8   --   7.43405579E+01  9.04904467E+00  3.66810461E-01  7.04587951E+00
  24   24   2      O    8   --   7.47595265E+01  9.07702418E+00  8.98121689E-02  7.04947943E+00
  25   25   3      Mn   25  --   4.65843078E+01  2.19188647E+01  3.82133964E-02  1.29788327E+01
  26   26   3      Mn   25  --   4.65841034E+01  2.19188574E+01  1.13835436E-01  1.29788295E+01
  27   27   4      Mn   25  --   4.44253236E+01  2.26329797E+01  3.37195170E-01  1.29984465E+01
  28   28   4      Mn   25  --   4.44262084E+01  2.26329917E+01  4.75925310E-01  1.29984581E+01
  29   29   3      Mn   25  --   4.65840875E+01  2.19188518E+01  1.13832779E-01  1.29788297E+01
  30   30   3      Mn   25  --   4.65842775E+01  2.19188570E+01  3.82125849E-02  1.29788312E+01
  31   31   4      Mn   25  --   4.44262015E+01  2.26329905E+01  4.75928924E-01  1.29984566E+01
  32   32   4      Mn   25  --   4.44253206E+01  2.26329763E+01  3.37202338E-01  1.29984460E+01
  33   33   5      Ni   28  --   5.74830093E+01  2.55342387E+01 -3.60732531E-01  1.66290345E+01
  34   34   5      Ni   28  --   5.74849568E+01  2.55342639E+01 -3.08503913E-01  1.66290564E+01
  35   35   5      Ni   28  --   5.74848935E+01  2.55342582E+01 -3.08500406E-01  1.66290536E+01
  36   36   5      Ni   28  --   5.74829764E+01  2.55342379E+01 -3.60715374E-01  1.66290317E+01
  37   37   6      Hg   80  --   1.12558437E+02  7.39380573E+01 -1.42329187E+00  1.88351240E+01
  38   38   6      Hg   80  --   1.12558436E+02  7.39380631E+01 -1.40399187E+00  1.88351331E+01
  39   39   6      Hg   80  --   1.12558401E+02  7.39380677E+01 -1.40394397E+00  1.88351321E+01
  40   40   6      Hg   80  --   1.12558440E+02  7.39380593E+01 -1.42330870E+00  1.88351240E+01
------------------------------------------------------------------------------------------------
  Sum                            2.83536345E+03  7.94308596E+02  2.00084393E-12  4.15999999E+02
```

The error bar is the root of the sum of the squares of the two changes in each element's mean. It covers the settings and the choice between these two functionals, and not the choice of how to divide space.

| Element | First run (e) | Lighter settings (e) | HSE06 (e) | ± |
| --- | --- | --- | --- | --- |
| Mn | +2.002 | +1.991 | +2.011 | 0.023 |
| Ni | +1.383 | +1.382 | +1.371 | 0.011 |
| Hg | +1.115 | +1.121 | +1.165 | 0.044 |
| O | -1.084 | -1.081 | -1.093 | 0.013 |

Hirshfeld's rule divides space otherwise. It shares the density at each point among the atoms in proportion to their free, neutral densities, and usually gives smaller charges. Here it was applied to the smooth valence density of the first run.

```
* Integrated atomic properties
# Integrable properties 1 to 4
# Id   cp   ncp   Name  Z   mult     Volume            Pop             Lap          electrons
  1    1    1      O    8   --   4.86625866E+01  8.26764986E+00 -2.23318042E+00  6.26136361E+00
  2    2    1      O    8   --   4.86626001E+01  8.26765109E+00 -2.23244079E+00  6.26136484E+00
  3    3    1      O    8   --   4.86626223E+01  8.28201795E+00 -2.23312990E+00  6.26136616E+00
  4    4    1      O    8   --   4.86626227E+01  8.25589523E+00 -2.23265992E+00  6.26136602E+00
  5    5    1      O    8   --   4.86625866E+01  8.26764986E+00 -2.23318042E+00  6.26136361E+00
  6    6    1      O    8   --   4.86625871E+01  8.25589274E+00 -2.23300370E+00  6.26136353E+00
  7    7    2      O    8   --   5.10629586E+01  8.30637314E+00 -1.93070393E+00  6.29312241E+00
  8    8    2      O    8   --   5.10628971E+01  8.31865874E+00 -1.93085571E+00  6.29311895E+00
  9    9    2      O    8   --   5.10629584E+01  8.33544731E+00 -1.93133064E+00  6.29312252E+00
  10   10   2      O    8   --   5.10628966E+01  8.33544379E+00 -1.93130994E+00  6.29311902E+00
  11   11   2      O    8   --   5.10629124E+01  8.31865860E+00 -1.93124471E+00  6.29311879E+00
  12   12   2      O    8   --   5.10629122E+01  8.30636949E+00 -1.93103107E+00  6.29311875E+00
  13   13   1      O    8   --   4.86626001E+01  8.26765109E+00 -2.23244079E+00  6.26136484E+00
  14   14   1      O    8   --   4.86626001E+01  8.28201670E+00 -2.23277038E+00  6.26136490E+00
  15   15   1      O    8   --   4.86626227E+01  8.25589523E+00 -2.23265992E+00  6.26136602E+00
  16   16   1      O    8   --   4.86626223E+01  8.28201795E+00 -2.23312990E+00  6.26136616E+00
  17   17   1      O    8   --   4.86625871E+01  8.25589274E+00 -2.23300370E+00  6.26136353E+00
  18   18   1      O    8   --   4.86626001E+01  8.28201670E+00 -2.23277038E+00  6.26136490E+00
  19   19   2      O    8   --   5.10628971E+01  8.31865874E+00 -1.93085571E+00  6.29311895E+00
  20   20   2      O    8   --   5.10629586E+01  8.30637314E+00 -1.93070393E+00  6.29312241E+00
  21   21   2      O    8   --   5.10628966E+01  8.33544379E+00 -1.93130994E+00  6.29311902E+00
  22   22   2      O    8   --   5.10629584E+01  8.33544731E+00 -1.93133064E+00  6.29312252E+00
  23   23   2      O    8   --   5.10629122E+01  8.30636949E+00 -1.93103107E+00  6.29311875E+00
  24   24   2      O    8   --   5.10629124E+01  8.31865860E+00 -1.93124471E+00  6.29311879E+00
  25   25   3      Mn   25  --   9.32706912E+01  2.38296584E+01  4.16210329E+00  1.45839916E+01
  26   26   3      Mn   25  --   9.32706912E+01  2.38296584E+01  4.16211072E+00  1.45839916E+01
  27   27   4      Mn   25  --   9.17853746E+01  2.43221783E+01  4.12084591E+00  1.46175314E+01
  28   28   4      Mn   25  --   9.17853746E+01  2.43221783E+01  4.12085120E+00  1.46175314E+01
  29   29   3      Mn   25  --   9.32706912E+01  2.38296584E+01  4.16211072E+00  1.45839916E+01
  30   30   3      Mn   25  --   9.32706912E+01  2.38296584E+01  4.16210329E+00  1.45839916E+01
  31   31   4      Mn   25  --   9.17853746E+01  2.43221783E+01  4.12085120E+00  1.46175314E+01
  32   32   4      Mn   25  --   9.17853746E+01  2.43221783E+01  4.12084591E+00  1.46175314E+01
  33   33   5      Ni   28  --   9.09182946E+01  2.73007644E+01  2.67900600E+00  1.76879304E+01
  34   34   5      Ni   28  --   9.09182946E+01  2.73007644E+01  2.67900664E+00  1.76879304E+01
  35   35   5      Ni   28  --   9.09182946E+01  2.73007644E+01  2.67900664E+00  1.76879304E+01
  36   36   5      Ni   28  --   9.09182946E+01  2.73007644E+01  2.67900600E+00  1.76879304E+01
  37   37   6      Hg   80  --   1.33689925E+02  7.60658117E+01  1.52986974E+00  1.94470929E+01
  38   38   6      Hg   80  --   1.33689925E+02  7.60658117E+01  1.52986762E+00  1.94470929E+01
  39   39   6      Hg   80  --   1.33689925E+02  7.60658117E+01  1.52986762E+00  1.94470929E+01
  40   40   6      Hg   80  --   1.33689925E+02  7.60658117E+01  1.52986974E+00  1.94470929E+01
------------------------------------------------------------------------------------------------
  Sum                            2.83536345E+03  8.05137801E+02 -8.41975378E-11  4.16000004E+02
```

critic2 took 18.8 s, reading the grids included, with 16 threads (AMD EPYC).

| Element | Valence | Mean N | Hirshfeld charge (e) | Bader charge (e) |
| --- | --- | --- | --- | --- |
| Mn | 15 | 14.601 | +0.399 | +2.002 |
| Ni | 18 | 17.688 | +0.312 | +1.383 |
| Hg | 20 | 19.447 | +0.553 | +1.115 |
| O | 6 | 6.277 | -0.277 | -1.084 |

The nominal charges are oxidation states that were assumed with the composition, and not calculated, so they need not be this structure's. Against them the mean Bader charges are Mn +2.00 for +4 (50%), Ni +1.38 for +2 (69%), Hg +1.12 for +2 (56%) and O -1.08 for -2 (54%).

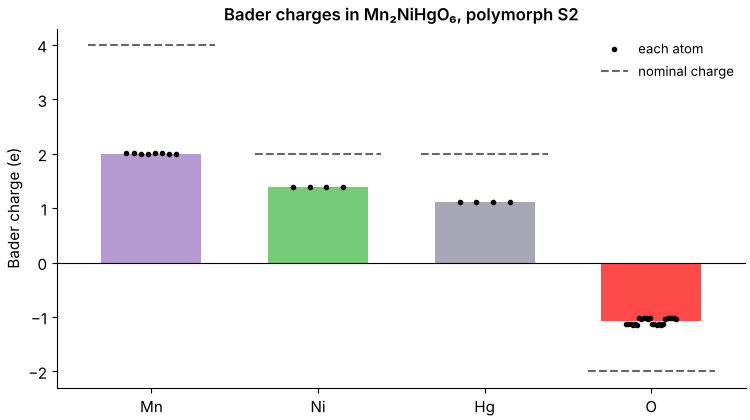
The Bader charge of each atom (dots) and each element's mean (bars), with the assumed nominal charges (dashed).

Neighbours are pairs with no third atom in the sphere that they span, and within 1.2 times either atom's nearest distance, with each distance scaled by the two covalent radii. A contact with under a fifth of the density of the densest one between the same elements is left out, as is one whose line dips twice. Along each pair's straight line the density of all electrons was interpolated, and its least value found. That lies close to the bond critical point of an unbent bond. It is low where closed shells touch, and higher where electrons are shared. Its place divides the distance into two radii.

| Pair | Distance (Å) | In the cell | Least density (e/Å³) | First radius (Å) | Second radius (Å) |
| --- | --- | --- | --- | --- | --- |
| Mn2–O2 | 1.855 | 12 | 0.872 | 0.91 | 0.95 |
| Mn1–O2 | 1.896 | 12 | 0.791 | 0.93 | 0.97 |
| Mn1–O1 | 1.930 | 12 | 0.724 | 0.95 | 0.98 |
| Mn2–O1 | 1.930 | 12 | 0.730 | 0.95 | 0.98 |
| Ni–O1 | 1.994 | 12 | 0.525 | 0.96 | 1.04 |
| Ni–O1 | 2.126 | 12 | 0.390 | 1.02 | 1.11 |
| Hg–O2 | 2.222 | 12 | 0.521 | 1.20 | 1.02 |
| Hg–O2 | 2.563 | 12 | 0.247 | 1.36 | 1.20 |
| Mn2–Ni | 2.596 | 4 | 0.220 | 1.27 | 1.32 |
| Hg–Hg | 3.071 | 6 | 0.158 | 1.54 | 1.54 |

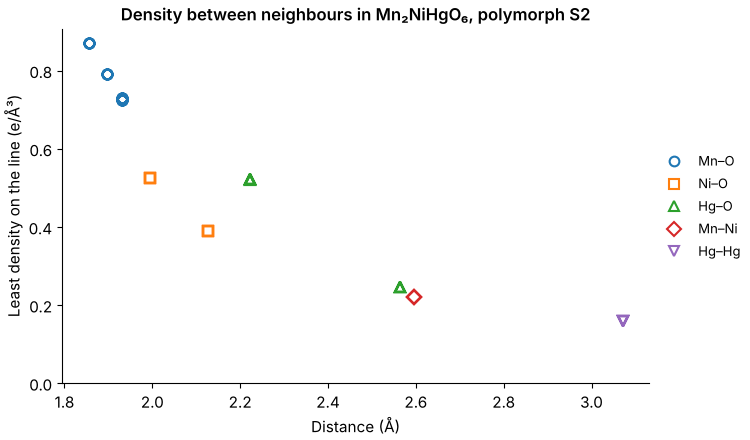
The least electron density on the straight line between each pair of neighbours, against their distance.

This is the density in e/Å³ along the densest contact of each pair of elements, against the share of the way from the first atom to the second.

| Share | Mn–O, 1.85 Å | Ni–O, 1.99 Å | Hg–O, 2.22 Å | Mn–Ni, 2.60 Å | Hg–Hg, 3.07 Å |
| --- | --- | --- | --- | --- | --- |
| 0.15 | 21.6 | 30 | 49.6 | 15.6 | 16.5 |
| 0.20 | 14.9 | 15.7 | 18.5 | 6.81 | 6.75 |
| 0.25 | 8.65 | 6.98 | 9.68 | 2.65 | 2.68 |
| 0.30 | 4.51 | 3.02 | 4.91 | 1.08 | 1.13 |
| 0.35 | 2.35 | 1.4 | 2.47 | 0.511 | 0.53 |
| 0.40 | 1.36 | 0.767 | 1.31 | 0.306 | 0.284 |
| 0.45 | 0.959 | 0.551 | 0.776 | 0.235 | 0.185 |
| 0.50 | 0.872 | 0.536 | 0.56 | 0.22 | 0.158 |
| 0.55 | 0.982 | 0.648 | 0.527 | 0.243 | 0.185 |
| 0.60 | 1.27 | 0.896 | 0.637 | 0.326 | 0.284 |
| 0.65 | 1.76 | 1.33 | 0.917 | 0.546 | 0.53 |
| 0.70 | 2.52 | 2.03 | 1.45 | 1.13 | 1.13 |
| 0.75 | 3.62 | 3.11 | 2.35 | 2.74 | 2.68 |
| 0.80 | 5.08 | 4.66 | 3.79 | 7.52 | 6.75 |
| 0.85 | 6.94 | 6.61 | 5.76 | 20.6 | 16.5 |

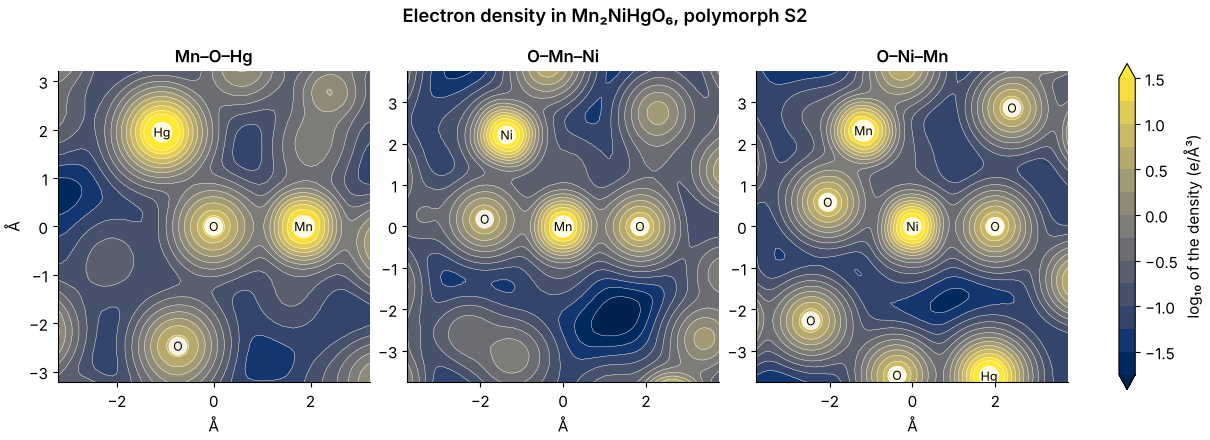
The density of all electrons in planes through Mn–O–Hg, O–Mn–Ni and O–Ni–Mn, with contours a quarter of a decade apart. Atoms within 0.35 Å of a plane are labelled.

The electron localisation function, ELF, is near 1 where electrons pair, 0.5 in a uniform gas, and near 0 between closed shells. It was found from the smooth valence orbitals, as the mean of the two spins', on a grid of 30×30×120 points, so it is only qualitative near a nucleus, and means nothing inside the cores. These are its values along the same lines.

| Share | Mn–O | Ni–O | Hg–O | Mn–Ni | Hg–Hg |
| --- | --- | --- | --- | --- | --- |
| 0.25 | 0.66 | 0.39 | 0.60 | 0.52 | 0.50 |
| 0.30 | 0.56 | 0.25 | 0.55 | 0.30 | 0.40 |
| 0.35 | 0.40 | 0.15 | 0.46 | 0.15 | 0.30 |
| 0.40 | 0.23 | 0.09 | 0.33 | 0.09 | 0.20 |
| 0.45 | 0.17 | 0.07 | 0.21 | 0.08 | 0.12 |
| 0.50 | 0.27 | 0.18 | 0.14 | 0.09 | 0.09 |
| 0.55 | 0.50 | 0.44 | 0.20 | 0.11 | 0.12 |
| 0.60 | 0.72 | 0.71 | 0.40 | 0.14 | 0.20 |
| 0.65 | 0.83 | 0.83 | 0.67 | 0.21 | 0.30 |
| 0.70 | 0.84 | 0.86 | 0.82 | 0.33 | 0.40 |
| 0.75 | 0.81 | 0.84 | 0.84 | 0.44 | 0.50 |

| Pair | Mean ELF where the density is least |
| --- | --- |
| Mn–O | 0.23 |
| Ni–O | 0.12 |
| Hg–O | 0.13 |
| Mn–Ni | 0.09 |
| Hg–Hg | 0.09 |

Its maxima above 0.6 that lie over 0.45 Å from every nucleus mark bonding pairs, lone pairs, or the closed outer shell of an anion or a cation. One this close to a heavy atom can lie inside its core. In a void with almost no density the function is unreliable. Those over 0.5 Å beyond the nearest atom's covalent radius aren't listed. This is the highest beside each site.

| Nearest site | ELF | Fractional position | Distance (Å) | Next nearest | Its distance (Å) |
| --- | --- | --- | --- | --- | --- |
| O2 | 0.87 | 0.300 0.867 0.692 | 0.61 | Mn1 | 2.06 |
| O1 | 0.86 | 0.533 0.633 0.942 | 0.55 | Ni | 1.50 |
| Mn2 | 0.73 | 0.500 0.200 0.625 | 0.45 | O2 | 1.62 |
| Mn1 | 0.72 | 0.100 0.533 0.633 | 0.46 | O2 | 1.58 |
| Hg | 0.61 | 0.100 0.600 0.783 | 0.47 | O2 | 1.76 |

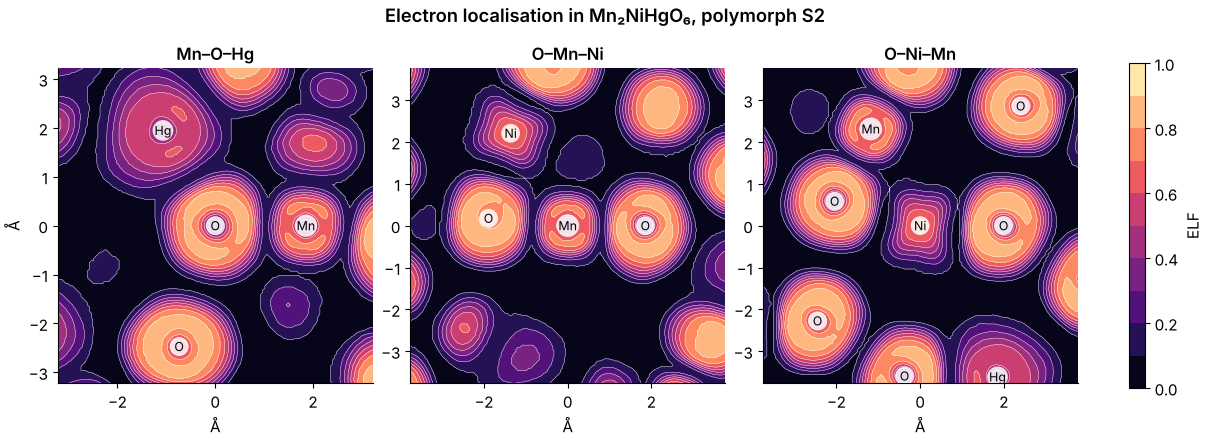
The electron localisation function of the valence electrons in planes through Mn–O–Hg, O–Mn–Ni and O–Ni–Mn. Atoms within 0.35 Å of a plane are labelled, and values inside their cores mean nothing. Any specks or ragged edges where the density is low are numerical noise.

VASP averages an electron's electrostatic energy in the smooth density over a small sphere round each nucleus. Between atoms of one element, a lower energy tends to bind the core electrons more tightly. It isn't a core level, which also feels exchange and correlation, and the true shape of the atom's own shells inside its sphere. So calculated core levels can split by more or less. These are VASP's values in eV, with the atoms in order of atomic number.

```
 average (electrostatic) potential at core
       1-117.8909       2-117.8909       3-117.8909       4-117.8909       5-117.8909
       6-117.8909       7-118.2154       8-118.2154       9-118.2154      10-118.2154
      11-118.2154      12-118.2154      13-117.8909      14-117.8909      15-117.8909
      16-117.8909      17-117.8909      18-117.8909      19-118.2154      20-118.2154
      21-118.2154      22-118.2154      23-118.2154      24-118.2154      25 -94.9056
      26 -94.9056      27 -94.7783      28 -94.7783      29 -94.9056      30 -94.9056
      31 -94.7783      32 -94.7783      33 -87.3246      34 -87.3246      35 -87.3246
      36 -87.3246      37 -94.1223      38 -94.1223      39 -94.1223      40 -94.1223
```

| Site | Energy at the core (eV) | Below the element's mean (eV) | Madelung potential of the Bader charges (V) | Of the nominal charges (V) |
| --- | --- | --- | --- | --- |
| Mn1 | -94.906 | +0.06 | -23.22 | -44.61 |
| Mn2 | -94.778 | -0.06 | -22.93 | -44.63 |
| Ni | -87.325 | 0.00 | -16.51 | -26.29 |
| Hg | -94.122 | 0.00 | -11.81 | -21.80 |
| O1 | -117.891 | -0.16 | +14.58 | +25.70 |
| O2 | -118.215 | +0.16 | +12.99 | +25.81 |

The Madelung potentials are Ewald sums over point charges at the other nuclei. A higher one binds electrons more tightly, but it leaves out the atom's own charge and the shapes of its neighbours, so it need not follow small shifts. Their energy, E = ½ Σ qV, is -10.91 eV per atom with the Bader charges and -38.11 with the nominal ones.

## Elastic constants of Mn2NiHgO6, polymorph S2

The elastic tensor says how hard the crystal is to deform in each way, and so whether it is mechanically stable, how stiff a polycrystal or a film of it would be, and how fast sound travels in it. It is found here by straining the cell a little, relaxing the atoms and reading the stress.

### The set-up

The calculations are in VASP, with the projector augmented-wave method, plane waves up to 600 eV and r²SCAN+rVV10 with a Hubbard U of 1.8 eV on Mn's d shell (fitted to HSE06's moment) and 3.2 eV on Ni's d shell (fitted to HSE06's moment). The cell has 40 atoms, and its k-mesh is 5×5×1, centred on Γ. There is no spin–orbit coupling. Every distorted cell keeps that mesh and the same Fourier grids, of which the finer is 100×100×400, so that the errors of the grids cancel between cells. VASP calculates one fixed geometry at a time, which is called a point, and a quasi-Newton optimiser outside it moves the atoms between points, with a first guess at the curvatures that it corrects as it goes. The U comes from a separate calculation on this compound, and is held fixed as the cell is strained. No error bar here covers its uncertainty. The spins are in the lowest collinear order that was found for this structure. The cell's moment is 32.00 μB, and the moments within the atoms' spheres are 2.68, 2.68, 2.62, 2.62, 2.68, 2.68, 2.62, 2.62 μB on Mn and 1.71, 1.71, 1.71, 1.71 μB on Ni.

The U and these settings move the minimum a little, so the cell was relaxed again, from where an earlier relaxation had ended, and then the atoms alone. The points' volumes were 420.16, 423.92, 424.04, 424.04, 424.04, 424.04, 424.04, 424.04, 424.04, 424.04, 424.04, 424.04, 424.04, 424.04 and 424.04 Å³. A soft crystal's stress depends strongly on where its atoms sit, so the limit on forces is 3 meV/Å, or 6 after eight points. A relaxation that never meets its limits ends by calculating its best geometry again. VASP's input for the last of these points was:

```
ENCUT = 600
PREC = Normal
LASPH = True
GGA_COMPAT = False
LMAXMIX = 6
LREAL = False
ISIF = 2
ALGO = Normal
EDIFF = 2e-06
NELM = 100
NELMIN = 14
NBANDS = 259
ISMEAR = 0
SIGMA = 0.03
NGXF = 100
NGYF = 100
NGZF = 400
NGX = 32
NGY = 32
NGZ = 128
AMIX = 0.2
AMIX_MAG = 0.6
BMIX_MAG = 0.3
AMIN = 0.03
ISPIN = 2
MAGMOM = 0.0 0.0 0.0 0.0 0.0 0.0 0.0 0.0 0.0 0.0 0.0 0.0 0.0 0.0 0.0 0.0 0.0 0.0 0.0 0.0 0.0 0.0 0.0 0.0 2.882 2.882 2.786 2.786 2.882 2.882 2.786 2.786 1.661 1.661 1.661 1.661 0.0 0.0 0.0 0.0
LDAU = True
LDAUTYPE = 2
LDAUL = -1 2 2 -1
LDAUU = 0.0 1.8 3.2 0.0
LDAUJ = 0 0 0 0
METAGGA = R2SCAN
LUSE_VDW = True
IVDW_NL = 2
BPARAM = 11.95
CPARAM = 0.0093
```

At the first point the electrons settled in these cycles, whose columns are the step, the energy in eV, its change, the change of the band energy, the number of evaluations, and the residuals of the orbitals and of the density:

```
DAV:   1     0.151865127036E+05    0.15187E+05   -0.17671E+05 14200   0.406E+03
DAV:   2     0.454787029589E+04   -0.10639E+05   -0.97162E+04 11408   0.167E+03
DAV:   3     0.663430443452E+03   -0.38844E+04   -0.35869E+04 14992   0.976E+02
DAV:   4    -0.338963008045E+03   -0.10024E+04   -0.86587E+03 18520   0.642E+02
DAV:   5    -0.629668414984E+03   -0.29071E+03   -0.24664E+03 18332   0.458E+02
DAV:   6    -0.747391052361E+03   -0.11772E+03   -0.10490E+03 18672   0.265E+02    0.999E+01
DAV:   7    -0.548743606278E+03    0.19865E+03   -0.56084E+02 17464   0.343E+02    0.523E+01
DAV:   8    -0.548709690683E+03    0.33916E-01   -0.14852E+02 17104   0.177E+02    0.341E+01
DAV:   9    -0.555821127688E+03   -0.71114E+01   -0.81367E+01 18304   0.966E+01    0.259E+01
DAV:  10    -0.558323717374E+03   -0.25026E+01   -0.26479E+01 18072   0.617E+01    0.148E+01
DAV:  11    -0.559945726966E+03   -0.16220E+01   -0.11391E+01 18600   0.314E+01    0.782E+00
DAV:  12    -0.559722526331E+03    0.22320E+00   -0.19580E+00 16256   0.259E+01    0.310E+00
DAV:  13    -0.559716530655E+03    0.59957E-02   -0.15057E+00 18408   0.113E+01    0.214E+00
DAV:  14    -0.559728610780E+03   -0.12080E-01   -0.39509E-01 18712   0.662E+00    0.993E-01
DAV:  15    -0.559735065685E+03   -0.64549E-02   -0.13423E-01 18648   0.380E+00    0.789E-01
DAV:  16    -0.559736412618E+03   -0.13469E-02   -0.37803E-02 18464   0.238E+00    0.323E-01
DAV:  17    -0.559736949027E+03   -0.53641E-03   -0.20013E-02 18224   0.142E+00    0.147E-01
DAV:  18    -0.559737576521E+03   -0.62749E-03   -0.63154E-03 18640   0.886E-01    0.112E-01
DAV:  19    -0.559737818767E+03   -0.24225E-03   -0.26239E-03 18344   0.497E-01    0.820E-02
DAV:  20    -0.559737976220E+03   -0.15745E-03   -0.11697E-03 17312   0.324E-01    0.458E-02
DAV:  21    -0.559738042049E+03   -0.65829E-04   -0.46829E-04 16096   0.290E-01    0.286E-02
DAV:  22    -0.559738059046E+03   -0.16997E-04   -0.20881E-04 15296   0.138E-01    0.204E-02
DAV:  23    -0.559738073275E+03   -0.14229E-04   -0.73039E-05 12096   0.105E-01    0.165E-02
DAV:  24    -0.559738093558E+03   -0.20283E-04   -0.42247E-05 10576   0.140E-01    0.151E-02
DAV:  25    -0.559738095255E+03   -0.16972E-05   -0.17101E-05 10104   0.643E-02
```

For each point the next listing has VASP's last cycle, its energy in eV and its stress, and then the largest force. The stress is in kbar, in the order xx, yy, zz, xy, yz, zx, and is positive in compression. Below, stresses are multiplied by −0.1, to be in GPa and positive in tension, and are put in the order xx, yy, zz, yz, xz, xy.

```
point 1
DAV:  25    -0.559738095255E+03   -0.16972E-05   -0.17101E-05 10104   0.643E-02
   1 F= -.55973810E+03 E0= -.55973810E+03  d E =-.227554E-22  mag=    31.9997
  in kB       3.60828     3.60828     5.57057     0.00000    -0.00000    -0.00000
  largest force 206.5 meV/Å
point 2
DAV:  19    -0.559796517529E+03    0.19072E-05   -0.33576E-06  6432   0.359E-02
   1 F= -.55979652E+03 E0= -.55979652E+03  d E =-.209236E-45  mag=    32.0000
  in kB     -13.82447   -13.82447   -13.07815    -0.00000    -0.00000     0.00000
  largest force 11.5 meV/Å
point 3
DAV:  10    -0.559796219967E+03   -0.19917E-05   -0.79314E-06  8136   0.429E-02
   1 F= -.55979622E+03 E0= -.55979622E+03  d E =-.142841E-29  mag=    32.0000
  in kB     -14.15789   -14.15789   -14.33277    -0.00000     0.00000     0.00000
  largest force 13.1 meV/Å
point 4
DAV:   5    -0.559796220355E+03    0.18250E-06   -0.10776E-06  5688   0.171E-02
   1 F= -.55979622E+03 E0= -.55979622E+03  d E =-.302811E-25  mag=    32.0000
  in kB     -13.90901   -13.90901   -14.02358    -0.00000     0.00000     0.00000
  largest force 9.1 meV/Å
point 5
DAV:  12    -0.559796012625E+03    0.78460E-06   -0.10314E-05  8976   0.387E-02
   1 F= -.55979601E+03 E0= -.55979601E+03  d E =-.502239E-18  mag=    32.0000
  in kB     -13.71623   -13.71623   -14.55187    -0.00000     0.00000     0.00000
  largest force 25.9 meV/Å
point 6
DAV:  13    -0.559796210481E+03    0.18478E-06   -0.28880E-06  6232   0.247E-02
   1 F= -.55979621E+03 E0= -.55979621E+03  d E =-.281948E-33  mag=    32.0000
  in kB     -14.25594   -14.25594   -14.59461    -0.00000     0.00000     0.00000
  largest force 9.7 meV/Å
point 7
DAV:  10    -0.559795961958E+03    0.39632E-06   -0.57200E-06  7224   0.297E-02
   1 F= -.55979596E+03 E0= -.55979596E+03  d E =-.977873E-26  mag=    32.0000
  in kB     -13.97096   -13.97096   -14.97885     0.00000     0.00000     0.00000
  largest force 6.5 meV/Å
point 8
DAV:  14    -0.559796093350E+03   -0.23178E-06   -0.63427E-07  5232   0.124E-02
   1 F= -.55979609E+03 E0= -.55979609E+03  d E =-.257795E-18  mag=    32.0000
  in kB     -13.70747   -13.70747   -14.47730    -0.00000     0.00000     0.00000
  largest force 8.5 meV/Å
point 9
DAV:  14    -0.559796156272E+03   -0.12087E-06   -0.69240E-07  5280   0.158E-02
   1 F= -.55979616E+03 E0= -.55979616E+03  d E =-.287528E-13  mag=    32.0000
  in kB     -13.87381   -13.87381   -14.40994    -0.00000     0.00000     0.00000
  largest force 4.8 meV/Å
point 10
DAV:  14    -0.559796171970E+03   -0.64872E-07   -0.90998E-07  5072   0.118E-02
   1 F= -.55979617E+03 E0= -.55979617E+03  d E =-.574156-113  mag=    32.0000
  in kB     -14.01207   -14.01207   -14.55653    -0.00000     0.00000     0.00000
  largest force 11.2 meV/Å
point 11
DAV:  14    -0.559796106639E+03   -0.72032E-07   -0.94643E-07  5640   0.203E-02
   1 F= -.55979611E+03 E0= -.55979611E+03  d E =-.198664-109  mag=    32.0000
  in kB     -14.01577   -14.01577   -14.19184    -0.00000     0.00000     0.00000
  largest force 21.5 meV/Å
point 12
DAV:  14    -0.559796198642E+03    0.82277E-07   -0.73352E-07  5448   0.181E-02
   1 F= -.55979620E+03 E0= -.55979620E+03  d E =-.147876-103  mag=    32.0000
  in kB     -13.82973   -13.82973   -14.24938    -0.00000     0.00000     0.00000
  largest force 15.3 meV/Å
point 13
DAV:  14    -0.559796213800E+03   -0.14648E-06   -0.69961E-07  4900   0.125E-02
   1 F= -.55979621E+03 E0= -.55979621E+03  d E =-.616153-101  mag=    32.0000
  in kB     -13.84007   -13.84007   -14.17328     0.00000     0.00000     0.00000
  largest force 10.8 meV/Å
point 14
DAV:  14    -0.559796212977E+03   -0.91575E-07   -0.65544E-07  4884   0.143E-02
   1 F= -.55979621E+03 E0= -.55979621E+03  d E =-.375734E-99  mag=    32.0000
  in kB     -13.87594   -13.87594   -14.24349    -0.00000     0.00000     0.00000
  largest force 2.5 meV/Å
point 15
DAV:  14    -0.559796212695E+03   -0.78362E-07   -0.30682E-07  4872   0.591E-03
   1 F= -.55979621E+03 E0= -.55979621E+03  d E =-.576482E-98  mag=    32.0000
  in kB     -13.96568   -13.96568   -14.33498    -0.00000     0.00000     0.00000
  largest force 6.6 meV/Å
```

The last point's cell, and its atoms' positions in Å and forces in eV/Å, follow. The atoms are in the order 24 O, 8 Mn, 4 Ni and 4 Hg.

```
  volume of cell :      424.04
      direct lattice vectors                 reciprocal lattice vectors
    -5.014240393  0.000000000  0.000000000    -0.199432002 -0.115142120  0.034233180
     2.507120197 -4.342459561 -0.000000004     0.000000000 -0.230284240  0.017116590
     2.507120197  1.447486504 19.474283897     0.000000000 -0.000000000  0.051349770

 POSITION                                       TOTAL-FORCE (eV/Angst)
 -----------------------------------------------------------------------------------
      1.54911     -2.96506      1.19682        -0.000433     -0.000185     -0.000209
      3.22098     -2.96585     10.93396        -0.000377     -0.000282     -0.000209
     -1.54911     -0.07009     10.93396         0.000433     -0.000185     -0.000209
      0.71386     -1.37661     18.27746        -0.000377      0.000282      0.000209
     -1.54911      0.07009     18.27746         0.000433      0.000185      0.000209
      0.83525     -1.30652     10.93396        -0.000056      0.000468     -0.000209
      1.97106     -2.84841     13.05900        -0.000006      0.000391      0.000789
     -0.53606     -1.49405     16.15242        -0.000006     -0.000391     -0.000789
      1.56191      0.28278     16.15242         0.000342      0.000191     -0.000789
     -1.02585     -1.21127     13.05900        -0.000336     -0.000201      0.000789
      1.56191     -0.28278     13.05900         0.000342     -0.000191      0.000789
      1.48127     -3.13119     16.15242        -0.000336      0.000201     -0.000789
     -3.22098      0.07087      8.54032         0.000377      0.000282      0.000209
     -0.83525     -4.20150      1.19682         0.000056      0.000468     -0.000209
     -0.71386     -1.51836      1.19682         0.000377     -0.000282     -0.000209
      1.54911     -2.82488      8.54032        -0.000433      0.000185      0.000209
     -0.83525     -1.58845      8.54032         0.000056     -0.000468      0.000209
      0.83525      1.30652     18.27746        -0.000056     -0.000468      0.000209
      0.53606     -1.40093      3.32186         0.000006      0.000391      0.000789
     -1.97106     -0.04656      6.41528         0.000006     -0.000391     -0.000789
      1.02585     -1.68370      6.41528         0.000336      0.000201     -0.000789
     -1.56191     -3.17775      3.32186        -0.000342     -0.000191      0.000789
     -1.48127      0.23622      3.32186         0.000336     -0.000201      0.000789
     -1.56191     -2.61220      6.41528        -0.000342      0.000191     -0.000789
     -0.00000     -2.89497     17.32210        -0.000000      0.000000     -0.000229
      2.50712     -1.44749     11.88933        -0.000000     -0.000000      0.000229
      0.00000     -0.00000     12.07879        -0.000000      0.000000     -0.000091
     -0.00000     -0.00000     17.13263        -0.000000     -0.000000      0.000091
     -2.50712     -1.44749      7.58495        -0.000000      0.000000     -0.000229
      0.00000     -0.00000      2.15219        -0.000000     -0.000000      0.000229
      0.00000     -2.89497      2.34165        -0.000000      0.000000     -0.000091
      0.00000     -2.89497      7.39549        -0.000000     -0.000000      0.000091
      2.50712     -1.44749     19.17967         0.000000     -0.000000      0.003495
     -0.00000     -2.89497     10.03176        -0.000000      0.000000     -0.003495
      0.00000     -0.00000      9.44253         0.000000     -0.000000      0.003495
     -2.50712     -1.44749      0.29462        -0.000000      0.000000     -0.003495
      0.00000     -2.89497     14.08249        -0.000000     -0.000000      0.006620
      2.50712     -1.44749     15.12893         0.000000      0.000000     -0.006620
     -2.50712     -1.44749      4.34535        -0.000000     -0.000000      0.006620
     -0.00000     -0.00000      5.39179         0.000000      0.000000     -0.006620
 -----------------------------------------------------------------------------------
    total drift:                               -0.000000      0.000000     -0.000000
```

This is the unstrained structure of polymorph S2. Reduced by its symmetry, with the conventional cell in Å and degrees and one atom of each site, it is:

```
R-3c; a 5.014, b 5.014, c 58.423, α 90.0, β 90.0, γ 120.0
Mn 12c 0.667 0.333 0.296
Mn 12c 0.000 0.000 0.207
Ni 12c 0.333 0.667 0.328
Hg 12c 0.667 0.333 0.241
O 36f 0.968 0.317 0.020
O 36f 0.065 0.344 0.224
Mn has 6 O at 1.87–1.93 Å; Ni has 6 O at 2.01–2.15 Å; Hg has 6 O at 2.22–2.56 Å.
```

Tensors and directions refer to the frame that has x along a and z along c. In it the conventional cell's vectors, in Å, are:

```
a = 5.0142 0.0000 0.0000
b = -2.5071 4.3425 0.0000
c = 0.0000 0.0000 58.4229
```

### The strained cells

Hooke's law in Voigt's notation is σ = C ε, where the indices 1 to 6 stand for xx, yy, zz, yz, xz and xy, and a shear is the engineering strain, twice the tensor's entry. The symmetry of this cell leaves 6 independent constants. Each strain gives six stresses, and 2 strains fix them all. Each is taken with both signs, and half the difference of the two stresses is used, which cancels the stress at rest and the term of second order. In each run the first point has the atoms carried along by the strain, and the later ones relax them at a fixed cell. The last geometry is calculated again, from its own orbitals, since the stress settles later than the energy. The forces' change between such repeats is their noise, and can take them a little over the limit.

Strain 1 is ε₁ = 1%.

```
point 1
DAV:  30    -0.559746357529E+03   -0.15184E-05   -0.82703E-06 12128   0.269E-02
   1 F= -.55974636E+03 E0= -.55974636E+03  d E =-.160541E-13  mag=    32.0000
  in kB     -49.47313   -25.94835   -27.09019    -0.00000    -0.11661    -0.00000
  largest force 101.4 meV/Å
point 2
DAV:  14    -0.559753715865E+03    0.14359E-05   -0.10296E-05 11960   0.338E-02
   1 F= -.55975372E+03 E0= -.55975372E+03  d E =-.548848E-72  mag=    32.0000
  in kB     -44.11795   -27.55447   -26.44419    -0.00000    -0.88932    -0.00000
  largest force 11.9 meV/Å
point 3
DAV:  10    -0.559753642825E+03    0.15832E-05   -0.89724E-06 13968   0.462E-02
   1 F= -.55975364E+03 E0= -.55975364E+03  d E =-.335522E-53  mag=    32.0000
  in kB     -44.19590   -27.49289   -25.97434    -0.00000    -0.72323    -0.00000
  largest force 24.8 meV/Å
point 4
DAV:  10    -0.559753734262E+03   -0.20460E-06   -0.72705E-06 13168   0.406E-02
   1 F= -.55975373E+03 E0= -.55975373E+03  d E =-.981845E-42  mag=    32.0000
  in kB     -44.20346   -27.60308   -26.30040    -0.00000    -0.84361    -0.00000
  largest force 15.2 meV/Å
point 5
DAV:  14    -0.559753701493E+03   -0.30152E-06   -0.10492E-06  8216   0.224E-02
   1 F= -.55975370E+03 E0= -.55975370E+03  d E =-.129859E-29  mag=    32.0000
  in kB     -44.15093   -27.59557   -26.52538    -0.00000    -0.98482    -0.00000
  largest force 9.2 meV/Å
point 6
DAV:  14    -0.559753739282E+03   -0.50466E-07   -0.83093E-07  8032   0.177E-02
   1 F= -.55975374E+03 E0= -.55975374E+03  d E =-.816098E-19  mag=    32.0000
  in kB     -44.07566   -27.57243   -26.19802    -0.00000    -0.84198    -0.00000
  largest force 5.2 meV/Å
point 7
DAV:  14    -0.559753741833E+03   -0.11640E-06   -0.10492E-06  7600   0.171E-02
   1 F= -.55975374E+03 E0= -.55975374E+03  d E =-.876762E-30  mag=    32.0000
  in kB     -44.19902   -27.72203   -26.38439    -0.00000    -0.97216    -0.00000
  largest force 11.4 meV/Å
point 8
DAV:  14    -0.559753738065E+03   -0.10600E-06   -0.96184E-07  7640   0.180E-02
   1 F= -.55975374E+03 E0= -.55975374E+03  d E =-.168870E-17  mag=    32.0000
  in kB     -44.13640   -27.66124   -26.38535    -0.00000    -0.81575    -0.00000
  largest force 17.4 meV/Å
point 9
DAV:  14    -0.559753737559E+03   -0.73676E-07   -0.97272E-07  7720   0.167E-02
   1 F= -.55975374E+03 E0= -.55975374E+03  d E =-.238324-111  mag=    32.0000
  in kB     -44.04325   -27.56035   -26.10510    -0.00000    -0.94454    -0.00000
  largest force 18.8 meV/Å
point 10
DAV:  14    -0.559753750112E+03   -0.44063E-07   -0.83625E-07  7576   0.129E-02
   1 F= -.55975375E+03 E0= -.55975375E+03  d E =-.507268E-93  mag=    32.0000
  in kB     -43.90059   -27.38073   -26.13324    -0.00000    -0.91755    -0.00000
  largest force 9.3 meV/Å
point 11
DAV:  14    -0.559753750021E+03   -0.37384E-07   -0.67326E-07  7120   0.142E-02
   1 F= -.55975375E+03 E0= -.55975375E+03  d E =-.406637E-81  mag=    32.0000
  in kB     -44.18999   -27.72721   -26.38544    -0.00000    -0.89728    -0.00000
  largest force 12.9 meV/Å
point 12
DAV:  14    -0.559753752131E+03   -0.10515E-06   -0.83099E-07  7084   0.172E-02
   1 F= -.55975375E+03 E0= -.55975375E+03  d E =-.475542E-73  mag=    32.0000
  in kB     -44.22348   -27.67878   -26.41786    -0.00000    -0.93025    -0.00000
  largest force 16.6 meV/Å
point 13
DAV:  14    -0.559753754734E+03   -0.84838E-08   -0.67197E-07  7060   0.172E-02
   1 F= -.55975375E+03 E0= -.55975375E+03  d E =-.659935E-68  mag=    32.0000
  in kB     -43.99201   -27.53775   -26.23636    -0.00000    -0.90898    -0.00000
  largest force 8.1 meV/Å
point 14
DAV:  14    -0.559753736376E+03   -0.53522E-07   -0.94246E-07  7424   0.175E-02
   1 F= -.55975374E+03 E0= -.55975374E+03  d E =-.157476E-64  mag=    32.0000
  in kB     -44.26605   -27.87522   -26.53319    -0.00000    -0.90610    -0.00000
  largest force 17.4 meV/Å
point 15
DAV:  14    -0.559753755984E+03    0.51659E-08   -0.56039E-07  7036   0.133E-02
   1 F= -.55975376E+03 E0= -.55975376E+03  d E =-.569292E-63  mag=    32.0000
  in kB     -44.01050   -27.52620   -26.24896    -0.00000    -0.90978    -0.00000
  largest force 4.5 meV/Å
point 16
DAV:  14    -0.559753756355E+03   -0.96916E-08   -0.14321E-07  7024   0.681E-03
   1 F= -.55975376E+03 E0= -.55975376E+03  d E =-.600351E-62  mag=    32.0000
  in kB     -44.09211   -27.61514   -26.32615    -0.00000    -0.90952    -0.00000
  largest force 4.4 meV/Å
```

The last point's cell, positions and forces are:

```
  volume of cell :      428.28
      direct lattice vectors                 reciprocal lattice vectors
    -5.064382800 -0.000000000 -0.000000000    -0.197457428 -0.115142119  0.034233180
     2.532191400 -4.342459600  0.000000000     0.000000000 -0.230284238  0.017116590
     2.532191400  1.447486500 19.474283900    -0.000000000  0.000000000  0.051349770

 POSITION                                       TOTAL-FORCE (eV/Angst)
 -----------------------------------------------------------------------------------
      1.55770     -2.96316      1.19854        -0.000674     -0.000179     -0.000120
      3.25188     -2.96560     10.93360         0.000372     -0.000301     -0.000204
     -1.55770     -0.06819     10.93568         0.000674     -0.000179     -0.000120
      0.71968     -1.37686     18.27783         0.000372      0.000301      0.000204
     -1.55770      0.06819     18.27575         0.000674      0.000179      0.000120
      0.84411     -1.30640     10.93660         0.000447     -0.000099     -0.000117
      1.99411     -2.84519     13.06030        -0.000108     -0.000109      0.000185
     -0.53808     -1.49727     16.15112        -0.000108      0.000109     -0.000185
      1.57459      0.27850     16.15606         0.000640      0.000405      0.000607
     -1.04232     -1.20870     13.05861         0.000031      0.000256      0.000366
      1.57459     -0.27850     13.05536         0.000640     -0.000405     -0.000607
      1.48987     -3.13376     16.15282         0.000031     -0.000256     -0.000366
     -3.25188      0.07063      8.54068        -0.000372      0.000301      0.000204
     -0.84411     -4.20137      1.19946        -0.000447     -0.000099     -0.000117
     -0.71968     -1.51812      1.19646        -0.000372     -0.000301     -0.000204
      1.55770     -2.82678      8.53860        -0.000674      0.000179      0.000120
     -0.84411     -1.58857      8.53768        -0.000447      0.000099      0.000117
      0.84411      1.30640     18.27483         0.000447      0.000099      0.000117
      0.53808     -1.39771      3.32316         0.000108     -0.000109      0.000185
     -1.99411     -0.04978      6.41398         0.000108      0.000109     -0.000185
      1.04232     -1.68627      6.41567        -0.000031     -0.000256     -0.000366
     -1.57459     -3.17347      3.31822        -0.000640     -0.000405     -0.000607
     -1.48987      0.23879      3.32147        -0.000031      0.000256      0.000366
     -1.57459     -2.61647      6.41892        -0.000640      0.000405      0.000607
      0.00002     -2.89964     17.32134        -0.001081     -0.000714     -0.001783
      2.53221     -1.44282     11.89009        -0.001081      0.000714      0.001783
      0.00074     -0.00059     12.07935        -0.000765     -0.000078      0.001606
      0.00074      0.00059     17.13207        -0.000765      0.000078     -0.001606
     -2.53221     -1.45216      7.58420         0.001081     -0.000714     -0.001783
     -0.00002      0.00467      2.15294         0.001081      0.000714      0.001783
     -0.00074     -2.89557      2.34221         0.000765     -0.000078      0.001606
     -0.00074     -2.89438      7.39493         0.000765      0.000078     -0.001606
      2.52972     -1.44491     19.17486        -0.000014      0.000003      0.002804
     -0.00247     -2.89755     10.03657        -0.000014     -0.000003     -0.002804
      0.00247      0.00258      9.43772         0.000014      0.000003      0.002804
     -2.52972     -1.45007      0.29942         0.000014     -0.000003     -0.002804
      0.01026     -2.89179     14.07055         0.001061      0.000953     -0.004186
      2.54245     -1.45067     15.14088         0.001061     -0.000953      0.004186
     -2.54245     -1.44431      4.33341        -0.001061      0.000953     -0.004186
     -0.01026     -0.00318      5.40374        -0.001061     -0.000953      0.004186
 -----------------------------------------------------------------------------------
    total drift:                                0.000000      0.000000      0.000000
```

Strain 1 reversed is ε₁ = −1%.

```
point 1
DAV:  27    -0.559747635460E+03    0.55588E-06   -0.96069E-06 12896   0.536E-02
   1 F= -.55974764E+03 E0= -.55974764E+03  d E =-.319261E-16  mag=    32.0002
  in kB      24.19214    -0.95709    -0.23410    -0.00000     0.09778     0.00000
  largest force 114.4 meV/Å
point 2
DAV:  14    -0.559756411590E+03   -0.10496E-05   -0.10739E-05 12104   0.336E-02
   1 F= -.55975641E+03 E0= -.55975641E+03  d E =-.194002E-95  mag=    32.0000
  in kB      17.24125     0.39058    -0.85906    -0.00000     1.02151     0.00000
  largest force 13.1 meV/Å
point 3
DAV:  10    -0.559756477433E+03    0.63921E-06   -0.73719E-06 12832   0.460E-02
   1 F= -.55975648E+03 E0= -.55975648E+03  d E =-.264317E-69  mag=    32.0000
  in kB      17.26230     0.55424    -1.31853    -0.00000     0.82163     0.00000
  largest force 27.6 meV/Å
point 4
DAV:  10    -0.559756507220E+03   -0.12500E-07   -0.49937E-06 10936   0.358E-02
   1 F= -.55975651E+03 E0= -.55975651E+03  d E =-.294150E-52  mag=    32.0000
  in kB      17.17492     0.52017    -0.99316    -0.00000     1.02616     0.00000
  largest force 19.0 meV/Å
point 5
DAV:  14    -0.559756492862E+03   -0.15077E-06   -0.94883E-07  7720   0.161E-02
   1 F= -.55975649E+03 E0= -.55975649E+03  d E =-.106352E-39  mag=    32.0000
  in kB      17.04498     0.27905    -1.21827    -0.00000     0.96417     0.00000
  largest force 16.3 meV/Å
point 6
DAV:  14    -0.559756483514E+03   -0.15587E-06   -0.92263E-07  8128   0.183E-02
   1 F= -.55975648E+03 E0= -.55975648E+03  d E =-.339620E-32  mag=    32.0000
  in kB      17.34161     0.72360    -1.09461    -0.00000     0.84162     0.00000
  largest force 14.0 meV/Å
point 7
DAV:  14    -0.559756518267E+03   -0.44529E-08   -0.81963E-07  7720   0.160E-02
   1 F= -.55975652E+03 E0= -.55975652E+03  d E =-.261091E-26  mag=    32.0000
  in kB      16.97628     0.37192    -1.32625    -0.00000     1.00163     0.00000
  largest force 5.0 meV/Å
point 8
DAV:  14    -0.559756504076E+03   -0.14417E-06   -0.11331E-06  7672   0.179E-02
   1 F= -.55975650E+03 E0= -.55975650E+03  d E =-.606919E-22  mag=    32.0000
  in kB      17.03633     0.28992    -1.20537    -0.00000     0.87169     0.00000
  largest force 14.2 meV/Å
point 9
DAV:  14    -0.559756505311E+03   -0.10214E-06   -0.98880E-07  7648   0.164E-02
   1 F= -.55975651E+03 E0= -.55975651E+03  d E =-.548933E-18  mag=    32.0000
  in kB      17.32665     0.64912    -1.05777    -0.00000     0.99045     0.00000
  largest force 18.8 meV/Å
point 10
DAV:  14    -0.559756515568E+03   -0.16904E-06   -0.12567E-06  7496   0.203E-02
   1 F= -.55975652E+03 E0= -.55975652E+03  d E =-.739575E-15  mag=    32.0000
  in kB      17.22345     0.64904    -0.99894    -0.00000     0.93018     0.00000
  largest force 25.9 meV/Å
point 11
DAV:  14    -0.559756514610E+03   -0.22433E-06   -0.90314E-07  7112   0.174E-02
   1 F= -.55975651E+03 E0= -.55975651E+03  d E =-.148120E-34  mag=    32.0000
  in kB      17.01497     0.28425    -1.34042    -0.00000     0.96433     0.00000
  largest force 18.6 meV/Å
point 12
DAV:  14    -0.559756517458E+03   -0.88490E-07   -0.91858E-07  7072   0.178E-02
   1 F= -.55975652E+03 E0= -.55975652E+03  d E =-.106607E-30  mag=    32.0000
  in kB      16.98101     0.38634    -1.31528    -0.00000     0.92608     0.00000
  largest force 19.5 meV/Å
point 13
DAV:  14    -0.559756519276E+03   -0.10342E-06   -0.73983E-07  7088   0.150E-02
   1 F= -.55975652E+03 E0= -.55975652E+03  d E =-.914467E-28  mag=    32.0000
  in kB      17.24866     0.57030    -1.05453    -0.00000     0.97756     0.00000
  largest force 12.6 meV/Å
point 14
DAV:  14    -0.559756519788E+03   -0.43103E-07   -0.68632E-07  7060   0.158E-02
   1 F= -.55975652E+03 E0= -.55975652E+03  d E =-.105744E-25  mag=    32.0000
  in kB      17.03706     0.38251    -1.27495    -0.00000     0.94734     0.00000
  largest force 8.0 meV/Å
point 15
DAV:  14    -0.559756514498E+03   -0.13242E-08   -0.56578E-07  7036   0.131E-02
   1 F= -.55975651E+03 E0= -.55975651E+03  d E =-.481211E-24  mag=    32.0000
  in kB      17.02533     0.33832    -1.25744    -0.00000     0.93271     0.00000
  largest force 7.6 meV/Å
point 16
DAV:  30    -0.559756518246E+03    0.11321E-05   -0.80565E-06 12040   0.268E-02
   1 F= -.55975652E+03 E0= -.55975652E+03  d E =-.222219E-70  mag=    32.0000
  in kB      17.19514     0.59372    -1.13737    -0.00000     1.00350     0.00000
  largest force 2.5 meV/Å
point 17
DAV:  14    -0.559756519025E+03   -0.48574E-07   -0.42093E-07  8292   0.131E-02
   1 F= -.55975652E+03 E0= -.55975652E+03  d E =-.437697E-29  mag=    32.0000
  in kB      16.96999     0.36815    -1.33643    -0.00000     1.00468     0.00000
  largest force 2.4 meV/Å
point 18
DAV:  14    -0.559756519493E+03   -0.56025E-08   -0.11540E-07  8008   0.467E-03
   1 F= -.55975652E+03 E0= -.55975652E+03  d E =-.805235E-14  mag=    32.0000
  in kB      17.06500     0.46290    -1.23923    -0.00000     1.00550     0.00000
  largest force 2.2 meV/Å
```

The last point's cell, positions and forces are:

```
  volume of cell :      419.80
      direct lattice vectors                 reciprocal lattice vectors
    -4.964098000  0.000000000 -0.000000000    -0.201446466 -0.115142119  0.034233180
     2.482049000 -4.342459600  0.000000000    -0.000000000 -0.230284238  0.017116590
     2.482049000  1.447486500 19.474283900    -0.000000000  0.000000000  0.051349770

 POSITION                                       TOTAL-FORCE (eV/Angst)
 -----------------------------------------------------------------------------------
      1.54122     -2.96738      1.19537         0.000963      0.000148      0.000253
      3.18916     -2.96655     10.93439         0.000346      0.000094     -0.001244
     -1.54122     -0.07241     10.93252        -0.000963      0.000148      0.000253
      0.70711     -1.37591     18.27704         0.000346     -0.000094      0.001244
     -1.54122      0.07241     18.27891        -0.000963     -0.000148     -0.000253
      0.82542     -1.30677     10.93120        -0.000248      0.000269      0.001026
      1.94647     -2.85201     13.05760        -0.001747      0.000352      0.000444
     -0.53558     -1.49045     16.15382        -0.001747     -0.000352     -0.000444
      1.54938      0.28662     16.14894        -0.000005     -0.000736      0.001702
     -1.00920     -1.21543     13.05931        -0.000037     -0.000101     -0.001052
      1.54938     -0.28662     13.06249        -0.000005      0.000736     -0.001702
      1.47285     -3.12703     16.15212        -0.000037      0.000101      0.001052
     -3.18916      0.07158      8.53989        -0.000346     -0.000094      0.001244
     -0.82542     -4.20174      1.19406         0.000248      0.000269      0.001026
     -0.70711     -1.51907      1.19725        -0.000346      0.000094     -0.001244
      1.54122     -2.82256      8.54177         0.000963     -0.000148     -0.000253
     -0.82542     -1.58820      8.54308         0.000248     -0.000269     -0.001026
      0.82542      1.30677     18.28022        -0.000248     -0.000269     -0.001026
      0.53558     -1.40452      3.32046         0.001747      0.000352      0.000444
     -1.94647     -0.04296      6.41668         0.001747     -0.000352     -0.000444
      1.00920     -1.67954      6.41498         0.000037      0.000101      0.001052
     -1.54938     -3.18159      3.32535         0.000005      0.000736     -0.001702
     -1.47285      0.23206      3.32216         0.000037     -0.000101     -0.001052
     -1.54938     -2.60835      6.41179         0.000005     -0.000736      0.001702
     -0.00048     -2.88976     17.32277         0.000381      0.000834     -0.000230
      2.48157     -1.45270     11.88865         0.000381     -0.000834      0.000230
     -0.00137      0.00032     12.07868         0.000013      0.000758      0.001646
     -0.00137     -0.00032     17.13274         0.000013     -0.000758     -0.001646
     -2.48157     -1.44227      7.58563        -0.000381      0.000834     -0.000230
      0.00048     -0.00521      2.15151        -0.000381     -0.000834      0.000230
      0.00137     -2.89465      2.34154        -0.000013      0.000758      0.001646
      0.00137     -2.89529      7.39560        -0.000013     -0.000758     -0.001646
      2.48438     -1.44950     19.18488        -0.001195      0.000366     -0.000305
      0.00233     -2.89296     10.02655        -0.001195     -0.000366      0.000305
     -0.00233     -0.00201      9.44774         0.001195      0.000366     -0.000305
     -2.48438     -1.44547      0.28940         0.001195     -0.000366      0.000305
     -0.01086     -2.89871     14.09767         0.001260      0.000065     -0.001823
      2.47119     -1.44375     15.11376         0.001260     -0.000065      0.001823
     -2.47119     -1.45122      4.36053        -0.001260      0.000065     -0.001823
      0.01086      0.00373      5.37661        -0.001260     -0.000065      0.001823
 -----------------------------------------------------------------------------------
    total drift:                                0.000000      0.000000      0.000000
```

Strain 2 is ε₃ = 1%, ε₄ = 1.5%.

```
point 1
DAV:  30    -0.559715556571E+03   -0.33891E-07   -0.99969E-06 13028   0.287E-02
   1 F= -.55971556E+03 E0= -.55971556E+03  d E =-.138406E-22  mag=    32.0000
  in kB     -26.83243   -26.11222   -45.45430    -0.00000   -17.67103    -0.00000
  largest force 282.9 meV/Å
point 2
DAV:  19    -0.559752674896E+03   -0.13803E-05   -0.53670E-06  9440   0.509E-02
   1 F= -.55975267E+03 E0= -.55975267E+03  d E =-.315301E-97  mag=    32.0000
  in kB     -27.86459   -24.48898   -37.26599    -0.00000    -3.10905    -0.00000
  largest force 23.5 meV/Å
point 3
DAV:  13    -0.559753005981E+03   -0.11772E-07   -0.37494E-06 10344   0.358E-02
   1 F= -.55975301E+03 E0= -.55975301E+03  d E =-.995463E-92  mag=    32.0000
  in kB     -26.65365   -23.75861   -37.90693    -0.00000    -3.99802    -0.00000
  largest force 10.0 meV/Å
point 4
DAV:  10    -0.559753289315E+03   -0.10680E-05   -0.86399E-06 13736   0.426E-02
   1 F= -.55975329E+03 E0= -.55975329E+03  d E =-.101281E-84  mag=    32.0000
  in kB     -27.13030   -24.10412   -38.28060    -0.00000    -3.73985    -0.00000
  largest force 8.5 meV/Å
point 5
DAV:  14    -0.559753284505E+03    0.20533E-07   -0.10361E-06  7928   0.212E-02
   1 F= -.55975328E+03 E0= -.55975328E+03  d E =-.276423E-81  mag=    32.0000
  in kB     -27.13501   -24.12326   -37.94764    -0.00000    -3.98183    -0.00000
  largest force 8.8 meV/Å
point 6
DAV:  14    -0.559753325086E+03   -0.15095E-06   -0.97485E-07  7672   0.181E-02
   1 F= -.55975333E+03 E0= -.55975333E+03  d E =-.212983E-79  mag=    32.0000
  in kB     -27.27832   -24.23105   -38.17331    -0.00000    -3.75736    -0.00000
  largest force 13.9 meV/Å
point 7
DAV:  14    -0.559753332399E+03   -0.10300E-06   -0.90094E-07  7744   0.168E-02
   1 F= -.55975333E+03 E0= -.55975333E+03  d E =-.104173E-77  mag=    32.0000
  in kB     -27.52410   -24.42573   -38.10182    -0.00000    -3.69429    -0.00000
  largest force 7.6 meV/Å
point 8
DAV:  14    -0.559753333765E+03   -0.52954E-07   -0.80333E-07  7384   0.157E-02
   1 F= -.55975333E+03 E0= -.55975333E+03  d E =-.142185E-77  mag=    32.0000
  in kB     -27.19484   -24.14470   -37.96547    -0.00000    -3.76267    -0.00000
  largest force 15.4 meV/Å
point 9
DAV:  14    -0.559753340922E+03   -0.60449E-07   -0.82043E-07  7320   0.145E-02
   1 F= -.55975334E+03 E0= -.55975334E+03  d E =-.962920E-77  mag=    32.0000
  in kB     -27.26063   -24.18124   -37.91007    -0.00000    -3.67920    -0.00000
  largest force 15.8 meV/Å
point 10
DAV:  29    -0.559753335435E+03    0.94646E-07   -0.14229E-05 13720   0.290E-02
   1 F= -.55975334E+03 E0= -.55975334E+03  d E =-.162252E-40  mag=    32.0000
  in kB     -27.32625   -24.22726   -37.92630    -0.00000    -3.69056    -0.00000
  largest force 6.6 meV/Å
point 11
DAV:  14    -0.559753382548E+03   -0.58266E-07   -0.92487E-07  8320   0.184E-02
   1 F= -.55975338E+03 E0= -.55975338E+03  d E =-.191601E-35  mag=    32.0000
  in kB     -27.40473   -24.29690   -38.18977    -0.00000    -3.46233    -0.00000
  largest force 10.5 meV/Å
point 12
DAV:  14    -0.559753356983E+03   -0.42928E-07   -0.96225E-07  8168   0.180E-02
   1 F= -.55975336E+03 E0= -.55975336E+03  d E =-.910554E-21  mag=    32.0000
  in kB     -27.27400   -24.16417   -37.93787    -0.00000    -3.61295    -0.00000
  largest force 16.4 meV/Å
point 13
DAV:  14    -0.559753364832E+03   -0.25422E-07   -0.88986E-07  7720   0.197E-02
   1 F= -.55975336E+03 E0= -.55975336E+03  d E =-.156184-104  mag=    32.0000
  in kB     -27.22998   -24.17592   -37.90277    -0.00000    -3.54830    -0.00000
  largest force 13.3 meV/Å
point 14
DAV:  14    -0.559753372510E+03   -0.23987E-06   -0.10911E-06  7856   0.232E-02
   1 F= -.55975337E+03 E0= -.55975337E+03  d E =-.459499E-93  mag=    32.0000
  in kB     -27.36882   -24.18036   -38.16063    -0.00000    -3.36485    -0.00000
  largest force 12.1 meV/Å
point 15
DAV:  14    -0.559753368315E+03   -0.87020E-08   -0.11912E-06  7720   0.230E-02
   1 F= -.55975337E+03 E0= -.55975337E+03  d E =-.482182E-88  mag=    32.0000
  in kB     -27.16181   -24.05374   -37.90328    -0.00000    -3.55073    -0.00000
  largest force 14.7 meV/Å
point 16
DAV:  14    -0.559753373989E+03    0.44238E-08   -0.11070E-06  7624   0.201E-02
   1 F= -.55975337E+03 E0= -.55975337E+03  d E =-.218859E-83  mag=    32.0000
  in kB     -27.22019   -24.00722   -37.85960    -0.00000    -3.40102    -0.00000
  largest force 18.3 meV/Å
point 17
DAV:  14    -0.559753354871E+03    0.53667E-07   -0.83019E-07  7704   0.183E-02
   1 F= -.55975335E+03 E0= -.55975335E+03  d E =-.129865E-83  mag=    32.0000
  in kB     -27.07126   -23.97870   -37.99452    -0.00000    -3.51632    -0.00000
  largest force 14.1 meV/Å
point 18
DAV:  14    -0.559753380436E+03   -0.10393E-06   -0.84155E-07  7592   0.151E-02
   1 F= -.55975338E+03 E0= -.55975338E+03  d E =-.116027E-81  mag=    32.0000
  in kB     -27.44853   -24.35961   -38.15560    -0.00000    -3.51164    -0.00000
  largest force 11.6 meV/Å
point 19
DAV:  14    -0.559753370569E+03   -0.63868E-07   -0.97064E-07  7144   0.175E-02
   1 F= -.55975337E+03 E0= -.55975337E+03  d E =-.702361E-81  mag=    32.0000
  in kB     -27.10142   -23.95095   -37.87378    -0.00000    -3.47046    -0.00000
  largest force 21.5 meV/Å
point 20
DAV:  14    -0.559753331738E+03   -0.25981E-06   -0.11455E-06  7856   0.165E-02
   1 F= -.55975333E+03 E0= -.55975333E+03  d E =-.437150E-81  mag=    32.0000
  in kB     -27.57736   -24.47023   -38.14371    -0.00000    -3.68276    -0.00000
  largest force 17.9 meV/Å
point 21
DAV:  14    -0.559753332176E+03   -0.28798E-07   -0.30798E-07  7168   0.110E-02
   1 F= -.55975333E+03 E0= -.55975333E+03  d E =-.100533E-80  mag=    32.0000
  in kB     -27.33843   -24.23699   -37.91282    -0.00000    -3.68726    -0.00000
  largest force 9.3 meV/Å
point 22
DAV:  14    -0.559753332666E+03   -0.12777E-07   -0.11538E-07  7060   0.684E-03
   1 F= -.55975333E+03 E0= -.55975333E+03  d E =-.190813E-80  mag=    32.0000
  in kB     -27.37555   -24.27626   -37.95060    -0.00000    -3.68884    -0.00000
  largest force 7.0 meV/Å
```

The last point's cell, positions and forces are:

```
  volume of cell :      428.25
      direct lattice vectors                 reciprocal lattice vectors
    -5.014240400 -0.000000000 -0.000000000    -0.199432002 -0.115402753  0.034751188
     2.507120200 -4.342459600 -0.032568400     0.000000000 -0.230424174  0.018658189
     2.507120200  1.593543600 19.679882900     0.000000000 -0.000381331  0.050844188

 POSITION                                       TOTAL-FORCE (eV/Angst)
 -----------------------------------------------------------------------------------
      1.54715     -2.96940      1.18481         0.000228     -0.000225      0.000279
      3.21868     -2.89269     11.02111         0.000081     -0.000389      0.000450
     -1.54715     -0.00140     11.04103        -0.000228     -0.000225      0.000279
      0.71156     -1.23069     18.44986         0.000081      0.000389     -0.000450
     -1.54715      0.22049     18.46251        -0.000228      0.000225     -0.000279
      0.83451     -1.23379     11.03599         0.000278     -0.000658      0.000152
      1.96387     -2.78928     13.15275         0.000238     -0.000717      0.000358
     -0.54325     -1.33410     16.31822         0.000238      0.000717     -0.000358
      1.56619      0.43218     16.32886        -0.000219      0.001023     -0.000608
     -1.02653     -1.15098     13.17189        -0.000356     -0.000033      0.000295
      1.56619     -0.21309     13.17468        -0.000219     -0.001023      0.000608
      1.48059     -2.97240     16.29908        -0.000356      0.000033     -0.000295
     -3.21868      0.14377      8.62620        -0.000081      0.000389     -0.000450
     -0.83451     -4.20179      1.17976        -0.000278     -0.000658      0.000152
     -0.71156     -1.51823      1.19746        -0.000081     -0.000389      0.000450
      1.54715     -2.74751      8.60628         0.000228      0.000225     -0.000279
     -0.83451     -1.51513      8.61133        -0.000278      0.000658     -0.000152
      0.83451      1.45287     18.46755         0.000278      0.000658     -0.000152
      0.54325     -1.41482      3.32909        -0.000238     -0.000717      0.000358
     -1.96387      0.04036      6.49457        -0.000238      0.000717     -0.000358
      1.02653     -1.59794      6.47542         0.000356      0.000033     -0.000295
     -1.56619     -3.18109      3.31845         0.000219     -0.001023      0.000608
     -1.48059      0.22348      3.34824         0.000356     -0.000033      0.000295
     -1.56619     -2.53583      6.47264         0.000219      0.001023     -0.000608
     -0.00279     -2.74205     17.47446        -0.000046      0.002753      0.001842
      2.50433     -1.38132     11.99651        -0.000046     -0.002753     -0.001842
     -0.00145      0.06943     12.19227        -0.000152     -0.002474      0.000380
     -0.00145      0.14966     17.31127        -0.000152      0.002474     -0.000380
     -2.50433     -1.36759      7.65081         0.000046      0.002753      0.001842
      0.00279     -0.00686      2.17285         0.000046     -0.002753     -0.001842
      0.00145     -2.89857      2.33604         0.000152     -0.002474      0.000380
      0.00145     -2.81834      7.45505         0.000152      0.002474     -0.000380
      2.50720     -1.30247     19.36297         0.000303     -0.000257     -0.001156
      0.00008     -2.82090     10.10800         0.000303      0.000257      0.001156
     -0.00008      0.07198      9.53931        -0.000303     -0.000257     -0.001156
     -2.50720     -1.44644      0.28434        -0.000303      0.000257      0.001156
      0.00573     -2.81369     14.21067         0.001376     -0.005143     -0.004545
      2.51285     -1.30968     15.26030         0.001376      0.005143      0.004545
     -2.51285     -1.43923      4.38701        -0.001376     -0.005143     -0.004545
     -0.00573      0.06477      5.43664        -0.001376      0.005143      0.004545
 -----------------------------------------------------------------------------------
    total drift:                                0.000000     -0.000000      0.000000
```

Strain 2 reversed is ε₃ = −1%, ε₄ = −1.5%.

```
point 1
DAV:  30    -0.559715131731E+03    0.29383E-06   -0.32106E-06 10768   0.240E-02
   1 F= -.55971513E+03 E0= -.55971513E+03  d E =-.551971E-85  mag=    32.0000
  in kB       0.41345     0.53801    19.15795    -0.00000    19.29374    -0.00000
  largest force 306.2 meV/Å
point 2
DAV:  22    -0.559753336469E+03   -0.26579E-06   -0.19806E-06  9208   0.251E-02
   1 F= -.55975334E+03 E0= -.55975334E+03  d E =-.390175E-16  mag=    32.0000
  in kB       0.57674    -1.81259    10.86874     0.00000     4.76764    -0.00000
  largest force 22.4 meV/Å
point 3
DAV:  12    -0.559753629155E+03   -0.16458E-06   -0.50850E-06 11536   0.356E-02
   1 F= -.55975363E+03 E0= -.55975363E+03  d E =-.306179E-29  mag=    32.0000
  in kB       0.54359    -2.12621    11.85529     0.00000     4.82776    -0.00000
  largest force 10.1 meV/Å
point 4
DAV:  11    -0.559753729710E+03   -0.75143E-06   -0.62612E-06 11128   0.308E-02
   1 F= -.55975373E+03 E0= -.55975373E+03  d E =-.260518E-23  mag=    32.0000
  in kB       0.77249    -1.92380    11.73225     0.00000     4.63200    -0.00000
  largest force 12.6 meV/Å
point 5
DAV:  14    -0.559753716030E+03   -0.19623E-06   -0.11491E-06  7760   0.198E-02
   1 F= -.55975372E+03 E0= -.55975372E+03  d E =-.301207E-20  mag=    32.0000
  in kB       0.55925    -2.17460    11.51451     0.00000     4.87864    -0.00000
  largest force 10.4 meV/Å
point 6
DAV:  14    -0.559753707819E+03   -0.21272E-06   -0.99796E-07  8144   0.203E-02
   1 F= -.55975371E+03 E0= -.55975371E+03  d E =-.936724E-19  mag=    32.0000
  in kB       0.49117    -2.17090    11.70160     0.00000     4.79626    -0.00000
  largest force 14.1 meV/Å
point 7
DAV:  14    -0.559753737223E+03   -0.39872E-07   -0.97889E-07  7816   0.199E-02
   1 F= -.55975374E+03 E0= -.55975374E+03  d E =-.161423E-17  mag=    32.0000
  in kB       0.87141    -1.91284    11.81735     0.00000     4.67721    -0.00000
  largest force 10.4 meV/Å
point 8
DAV:  14    -0.559753738761E+03   -0.23382E-06   -0.10839E-06  7696   0.215E-02
   1 F= -.55975374E+03 E0= -.55975374E+03  d E =-.882881E-17  mag=    32.0000
  in kB       0.57694    -2.07135    11.48426     0.00000     4.85508    -0.00000
  largest force 16.0 meV/Å
point 9
DAV:  14    -0.559753725371E+03   -0.24360E-06   -0.10477E-06  7712   0.163E-02
   1 F= -.55975373E+03 E0= -.55975373E+03  d E =-.181448E-16  mag=    32.0000
  in kB       0.51015    -2.26987    11.61763     0.00000     4.69519    -0.00000
  largest force 20.0 meV/Å
point 10
DAV:  14    -0.559753746923E+03   -0.80981E-07   -0.88662E-07  7624   0.162E-02
   1 F= -.55975375E+03 E0= -.55975375E+03  d E =-.603458E-16  mag=    32.0000
  in kB       0.90756    -1.85072    11.76471     0.00000     4.73051    -0.00000
  largest force 17.3 meV/Å
point 11
DAV:  14    -0.559753741891E+03    0.23894E-07   -0.85667E-07  7096   0.166E-02
   1 F= -.55975374E+03 E0= -.55975374E+03  d E =-.944284E-16  mag=    32.0000
  in kB       0.79154    -1.89022    11.83299     0.00000     4.74491    -0.00000
  largest force 20.8 meV/Å
point 12
DAV:  14    -0.559753745908E+03    0.92259E-08   -0.59677E-07  7072   0.136E-02
   1 F= -.55975375E+03 E0= -.55975375E+03  d E =-.143009E-15  mag=    32.0000
  in kB       0.83343    -1.96307    11.73931     0.00000     4.71501    -0.00000
  largest force 13.8 meV/Å
point 13
DAV:  14    -0.559753741621E+03   -0.52867E-07   -0.72259E-07  7060   0.180E-02
   1 F= -.55975374E+03 E0= -.55975374E+03  d E =-.219698E-15  mag=    32.0000
  in kB       0.58943    -2.07466    11.58889     0.00000     4.72817    -0.00000
  largest force 8.8 meV/Å
point 14
DAV:  14    -0.559753744656E+03   -0.27576E-07   -0.68956E-07  7060   0.166E-02
   1 F= -.55975374E+03 E0= -.55975374E+03  d E =-.318518E-15  mag=    32.0000
  in kB       0.76463    -1.86264    11.76941     0.00000     4.74625    -0.00000
  largest force 9.4 meV/Å
point 15
DAV:  14    -0.559753743377E+03   -0.53595E-07   -0.60803E-07  7060   0.133E-02
   1 F= -.55975374E+03 E0= -.55975374E+03  d E =-.455295E-15  mag=    32.0000
  in kB       0.55500    -2.03174    11.52056     0.00000     4.73630    -0.00000
  largest force 8.2 meV/Å
point 16
DAV:  14    -0.559753721302E+03   -0.60754E-07   -0.77305E-07  7504   0.150E-02
   1 F= -.55975372E+03 E0= -.55975372E+03  d E =-.420833E-15  mag=    32.0000
  in kB       0.48275    -2.04188    11.49770     0.00000     4.68802    -0.00000
  largest force 14.1 meV/Å
point 17
DAV:  14    -0.559753739156E+03   -0.56854E-07   -0.65071E-07  7060   0.138E-02
   1 F= -.55975374E+03 E0= -.55975374E+03  d E =-.428848E-15  mag=    32.0000
  in kB       0.79339    -1.83629    11.79028     0.00000     4.72366    -0.00000
  largest force 9.8 meV/Å
point 18
DAV:  14    -0.559753739627E+03   -0.69544E-07   -0.58605E-07  6928   0.152E-02
   1 F= -.55975374E+03 E0= -.55975374E+03  d E =-.584090E-15  mag=    32.0000
  in kB       0.57210    -1.97541    11.57949     0.00000     4.69314    -0.00000
  largest force 6.5 meV/Å
point 19
DAV:  14    -0.559753740114E+03   -0.20824E-07   -0.21370E-07  6916   0.591E-03
   1 F= -.55975374E+03 E0= -.55975374E+03  d E =-.618637E-15  mag=    32.0000
  in kB       0.65205    -1.90325    11.65769     0.00000     4.69112    -0.00000
  largest force 3.8 meV/Å
```

The last point's cell, positions and forces are:

```
  volume of cell :      419.77
      direct lattice vectors                 reciprocal lattice vectors
    -5.014240400  0.000000000  0.000000000    -0.199432002 -0.114889305  0.033708596
     2.507120200 -4.342459600  0.032568400    -0.000000000 -0.230167645  0.015545791
     2.507120200  1.301429400 19.268684900     0.000000000  0.000389035  0.051871402

 POSITION                                       TOTAL-FORCE (eV/Angst)
 -----------------------------------------------------------------------------------
      1.55146     -2.96191      1.20845         0.000022     -0.000165     -0.000338
      3.22397     -3.04018     10.84719        -0.000314      0.000232     -0.000233
     -1.55146     -0.13996     10.82651        -0.000022     -0.000165     -0.000338
      0.71685     -1.52137     18.10469        -0.000314     -0.000232      0.000233
     -1.55146     -0.07912     18.09280        -0.000022      0.000165      0.000338
      0.83619     -1.38026     10.83104        -0.000043      0.000292     -0.000151
      1.97607     -2.91000     12.96205        -0.000455     -0.000073      0.000130
     -0.53105     -1.65155     15.98983        -0.000455      0.000073     -0.000130
      1.55663      0.13633     15.97607        -0.000117     -0.000099      0.000314
     -1.02592     -1.27237     12.94597        -0.000098      0.000325      0.000328
      1.55663     -0.35542     12.94324        -0.000117      0.000099     -0.000314
     -1.02592      1.05328     15.97334        -0.000098     -0.000325     -0.000328
     -3.22397     -0.00085      8.45406         0.000314     -0.000232      0.000233
     -0.83619     -4.20220      1.21298         0.000043      0.000292     -0.000151
     -0.71685     -1.51966      1.19656         0.000314      0.000232     -0.000233
      1.55146     -2.90107      8.47474         0.000022      0.000165      0.000338
     -0.83619     -1.66077      8.47022         0.000043     -0.000292      0.000151
      0.83619      1.16117     18.08827        -0.000043     -0.000292      0.000151
      0.53105     -1.38948      3.31143         0.000455     -0.000073      0.000130
     -1.97607     -0.13103      6.33920         0.000455      0.000073     -0.000130
      1.02592     -1.76866      6.35528         0.000098     -0.000325     -0.000328
     -1.55663     -3.17736      3.32518         0.000117      0.000099     -0.000314
      1.02592     -4.09432      3.32791         0.000098      0.000325      0.000328
     -1.55663     -2.68561      6.35802         0.000117     -0.000099      0.000314
      0.00244     -3.04643     17.16998        -0.001921      0.001704      0.001749
      2.50956     -1.51511     11.78190        -0.001921     -0.001704     -0.001749
      0.00114     -0.07155     11.96444        -0.001372     -0.003539     -0.000305
      0.00114     -0.14753     16.95487        -0.001372      0.003539      0.000305
     -2.50956     -1.52592      7.51935         0.001921      0.001704      0.001749
     -0.00244      0.00540      2.13128         0.001921     -0.001704     -0.001749
     -0.00114     -2.89350      2.34638         0.001372     -0.003539     -0.000305
     -0.00114     -2.96948      7.33682         0.001372      0.003539      0.000305
      2.50721     -1.59144     18.99686        -0.000936     -0.000318      0.001918
      0.00008     -2.97010      9.95502        -0.000936      0.000318     -0.001918
     -0.00008     -0.07093      9.34623         0.000936     -0.000318      0.001918
     -2.50721     -1.44959      0.30439         0.000936      0.000318     -0.001918
     -0.00609     -2.97584     13.95310         0.003621      0.001075     -0.000659
      2.50103     -1.58571     14.99878         0.003621     -0.001075      0.000659
     -2.50103     -1.45532      4.30247        -0.003621      0.001075     -0.000659
      0.00609     -0.06519      5.34816        -0.003621     -0.001075      0.000659
 -----------------------------------------------------------------------------------
    total drift:                               -0.000000      0.000000     -0.000000
```

### From the stresses to their changes

With a finite basis, VASP's normal stresses carry an offset, which its energies don't, and which falls as one over the volume. It can be read from any strain that changes the volume, provided that both its cells settled and stayed in the same state. Between the two signs, Simpson's rule gives the work per volume as (σ₊ + 4σ₀ + σ₋)·ε/3, and the excess of that over the rise in energy per volume, divided by the change in relative volume, is the offset.

| strain | work (MPa) | rise in energy (MPa) | change in relative volume | offset (GPa) |
| --- | --- | --- | --- | --- |
| 1 | 27.63 | 1.04 | 0.020 | 1.329 |
| 2 | 27.38 | 0.15 | 0.020 | 1.361 |

Their median, 1.345 GPa, times the unstrained volume over the cell's own, is taken off every normal stress from here on. The values span 0.032 GPa. That leaves the unstrained cell with a stress of 0.051 0.051 0.088 0.000 0.000 0.000 GPa.

Strain 1. Less the offset, the relaxed stress is 3.077 1.430 1.301 0.091 0.000 0.000 GPa, and the opposite strain's -3.065 -1.405 -1.235 -0.101 0.000 0.000. Half their difference is 3.071 1.417 1.268 0.096 0.000 0.000 GPa. From the first points, with the atoms clamped, it is 3.697 1.263 1.356 0.011 0.000 0.000 GPa. The atoms relaxed away from where the strain put them. Taking half the difference between the two signs, the root mean square and the largest shift of each element are, in mÅ: O 5.6 and 7.7; Mn 3.6 and 5.0; Ni 6.0 and 6.0; Hg 17.5 and 17.5.

Strain 2. Less the offset, the relaxed stress is 1.406 1.096 2.463 0.369 0.000 0.000 GPa, and the opposite strain's -1.424 -1.169 -2.525 -0.469 0.000 0.000. Half their difference is 1.415 1.132 2.494 0.419 0.000 0.000 GPa. From the first points, with the atoms clamped, it is 1.376 1.346 3.244 1.848 0.000 0.000 GPa. The atoms relaxed away from where the strain put them. Taking half the difference between the two signs, the root mean square and the largest shift of each element are, in mÅ: O 26.9 and 40.5; Mn 21.9 and 22.4; Ni 2.2 and 2.2; Hg 27.0 and 27.0.

### Checks

The energies give a second estimate of each strain's stiffness, ε·Cε/|ε|², which owes nothing to the stresses. It can be much noisier, since the number of plane waves changes in steps with the cell, and so is only a check against gross errors. The sag is the work done on a cell, by the trapezoid rule, less its rise in energy, as a mean over the two signs. It is near zero if the response is linear, and large if the atoms or electrons fell into another state.

| strain | stiffness from the stresses (GPa) | from the energies (GPa) | mean sag (meV/atom) | largest shift of an atom (mÅ) | largest stress that the fit misses (GPa) |
| --- | --- | --- | --- | --- | --- |
| 1 | 307.1 | 310.4 | -0.011 | 19.0 | 0.004 |
| 2 | 96.1 | 99.2 | -0.034 | 42.4 | 0.002 |

To test the k-mesh, strain 1's relaxed cells were calculated again on a 6×6×2 mesh, without relaxing further. Less the offset, the stress came out, in GPa, as:

```
strain 1          3.0948 1.4499 1.3209 0.0914 0.0000 0.0000
strain 1 reversed -3.0907 -1.4294 -1.2592 -0.1003 0.0000 0.0000
```

Divided by the strain's smallest component, 1%, the change in half their difference moves a constant by at most 2.23 GPa.

To test the strain's size, strain 2 was repeated at half of it.

For ε₃ = 0.5%, ε₄ = 0.75%, the points were:

```
point 1
DAV:  30    -0.559774604775E+03    0.10193E-05   -0.13611E-05 13152   0.283E-02
   1 F= -.55977460E+03 E0= -.55977460E+03  d E =-.288298E-67  mag=    32.0000
  in kB     -20.44304   -20.23369   -30.08654    -0.00000    -9.05262    -0.00000
  largest force 144.2 meV/Å
point 2
DAV:  14    -0.559783892253E+03   -0.19853E-05   -0.38935E-06 11384   0.446E-02
   1 F= -.55978389E+03 E0= -.55978389E+03  d E =-.503707E-24  mag=    32.0000
  in kB     -21.04734   -19.57573   -25.95542    -0.00000    -1.74850    -0.00000
  largest force 13.1 meV/Å
point 3
DAV:  11    -0.559784063658E+03    0.45011E-06   -0.49936E-06 10152   0.307E-02
   1 F= -.55978406E+03 E0= -.55978406E+03  d E =-.149183E-16  mag=    32.0000
  in kB     -20.93848   -19.50414   -26.49997    -0.00000    -1.61163    -0.00000
  largest force 28.9 meV/Å
point 4
DAV:  12    -0.559783999443E+03    0.56531E-06   -0.38630E-06  9312   0.312E-02
   1 F= -.55978400E+03 E0= -.55978400E+03  d E =-.656667E-33  mag=    32.0000
  in kB     -21.28509   -19.83340   -26.42876    -0.00000    -1.75665    -0.00000
  largest force 18.1 meV/Å
point 5
DAV:  14    -0.559784031911E+03   -0.19488E-06   -0.10251E-06  7792   0.194E-02
   1 F= -.55978403E+03 E0= -.55978403E+03  d E =-.392616E-27  mag=    32.0000
  in kB     -21.08929   -19.71037   -26.38720    -0.00000    -1.87417    -0.00000
  largest force 8.7 meV/Å
point 6
DAV:  14    -0.559784074464E+03   -0.15947E-06   -0.10719E-06  8176   0.211E-02
   1 F= -.55978407E+03 E0= -.55978407E+03  d E =-.261421E-23  mag=    32.0000
  in kB     -20.97061   -19.52939   -26.52659    -0.00000    -1.95310    -0.00000
  largest force 11.3 meV/Å
point 7
DAV:  14    -0.559784088490E+03    0.12660E-07   -0.11345E-06  7776   0.176E-02
   1 F= -.55978409E+03 E0= -.55978409E+03  d E =-.743237E-20  mag=    32.0000
  in kB     -20.78909   -19.37347   -26.18997    -0.00000    -1.81758    -0.00000
  largest force 20.1 meV/Å
point 8
DAV:  14    -0.559784097971E+03   -0.16560E-07   -0.89446E-07  7648   0.156E-02
   1 F= -.55978410E+03 E0= -.55978410E+03  d E =-.174420E-17  mag=    32.0000
  in kB     -21.02979   -19.58832   -26.55690    -0.00000    -1.93855    -0.00000
  largest force 16.5 meV/Å
point 9
DAV:  14    -0.559784096377E+03   -0.48080E-07   -0.76894E-07  7480   0.152E-02
   1 F= -.55978410E+03 E0= -.55978410E+03  d E =-.391538E-15  mag=    32.0000
  in kB     -20.78318   -19.35951   -26.28019    -0.00000    -1.81366    -0.00000
  largest force 11.6 meV/Å
point 10
DAV:  14    -0.559784092142E+03   -0.19858E-06   -0.12073E-06  7624   0.188E-02
   1 F= -.55978409E+03 E0= -.55978409E+03  d E =-.263761E-13  mag=    32.0000
  in kB     -20.94199   -19.57970   -26.43635    -0.00000    -1.96273    -0.00000
  largest force 11.8 meV/Å
point 11
DAV:  14    -0.559784102382E+03   -0.10018E-06   -0.99829E-07  7376   0.181E-02
   1 F= -.55978410E+03 E0= -.55978410E+03  d E =-.215750E-11  mag=    32.0000
  in kB     -20.99983   -19.51831   -26.51461    -0.00000    -1.87310    -0.00000
  largest force 17.8 meV/Å
point 12
DAV:  14    -0.559784099264E+03   -0.42739E-07   -0.93999E-07  7264   0.169E-02
   1 F= -.55978410E+03 E0= -.55978410E+03  d E =-.367367-110  mag=    32.0000
  in kB     -20.74006   -19.40328   -26.29180    -0.00000    -1.90425    -0.00000
  largest force 15.7 meV/Å
point 13
DAV:  14    -0.559784101361E+03   -0.23923E-07   -0.60777E-07  7072   0.153E-02
   1 F= -.55978410E+03 E0= -.55978410E+03  d E =-.192321-104  mag=    32.0000
  in kB     -20.80768   -19.35540   -26.29214    -0.00000    -1.91033    -0.00000
  largest force 8.3 meV/Å
point 14
DAV:  14    -0.559784102846E+03   -0.13332E-06   -0.60732E-07  7060   0.156E-02
   1 F= -.55978410E+03 E0= -.55978410E+03  d E =-.297406E-99  mag=    32.0000
  in kB     -20.90102   -19.50300   -26.43755    -0.00000    -1.90287    -0.00000
  largest force 8.8 meV/Å
point 15
DAV:  14    -0.559784107431E+03   -0.80821E-07   -0.55761E-07  7048   0.148E-02
   1 F= -.55978411E+03 E0= -.55978411E+03  d E =-.299759E-94  mag=    32.0000
  in kB     -20.84320   -19.51308   -26.48324    -0.00000    -1.89735    -0.00000
  largest force 4.6 meV/Å
point 16
DAV:  14    -0.559784107905E+03   -0.18073E-07   -0.17312E-07  7012   0.754E-03
   1 F= -.55978411E+03 E0= -.55978411E+03  d E =-.616658E-89  mag=    32.0000
  in kB     -20.86460   -19.52524   -26.50040    -0.00000    -1.89633    -0.00000
  largest force 2.4 meV/Å
```

For ε₃ = −0.5%, ε₄ = −0.75%, the points were:

```
point 1
DAV:  27    -0.559776720541E+03    0.47103E-06   -0.11676E-05 13328   0.501E-02
   1 F= -.55977672E+03 E0= -.55977672E+03  d E =-.963487E-29  mag=    32.0003
  in kB      -6.75633    -6.82797     2.25314    -0.00000     9.43187     0.00000
  largest force 151.0 meV/Å
point 2
DAV:  13    -0.559786193687E+03   -0.48832E-06   -0.96047E-06 13832   0.536E-02
   1 F= -.55978619E+03 E0= -.55978619E+03  d E =-.756065-106  mag=    32.0000
  in kB      -6.65792    -8.01431    -1.86901    -0.00000     2.16147     0.00000
  largest force 13.7 meV/Å
point 3
DAV:  10    -0.559786291850E+03    0.34473E-06   -0.94578E-06 14080   0.400E-02
   1 F= -.55978629E+03 E0= -.55978629E+03  d E =-.371283E-72  mag=    32.0000
  in kB      -6.83198    -8.24004    -1.44028    -0.00000     2.10459     0.00000
  largest force 19.6 meV/Å
point 4
DAV:   9    -0.559786305589E+03   -0.21483E-06   -0.17222E-05 15408   0.494E-02
   1 F= -.55978631E+03 E0= -.55978631E+03  d E =-.469461E-52  mag=    32.0000
  in kB      -6.83742    -8.29695    -1.82908    -0.00000     2.11879     0.00000
  largest force 7.3 meV/Å
point 5
DAV:  14    -0.559786322341E+03   -0.11275E-06   -0.76411E-07  7672   0.157E-02
   1 F= -.55978632E+03 E0= -.55978632E+03  d E =-.466342E-31  mag=    32.0000
  in kB      -6.70130    -8.11552    -1.60139    -0.00000     2.23386     0.00000
  largest force 10.3 meV/Å
point 6
DAV:  14    -0.559786328551E+03   -0.58440E-07   -0.94969E-07  7672   0.169E-02
   1 F= -.55978633E+03 E0= -.55978633E+03  d E =-.727734E-18  mag=    32.0000
  in kB      -6.69073    -8.15761    -1.51986    -0.00000     2.13110     0.00000
  largest force 14.4 meV/Å
point 7
DAV:  14    -0.559786302313E+03   -0.26310E-07   -0.85192E-07  7720   0.153E-02
   1 F= -.55978630E+03 E0= -.55978630E+03  d E =-.191981E-31  mag=    32.0000
  in kB      -6.62618    -8.00580    -1.51855    -0.00000     2.05011     0.00000
  largest force 22.5 meV/Å
point 8
DAV:  14    -0.559786315300E+03   -0.27372E-07   -0.10926E-06  7816   0.162E-02
   1 F= -.55978632E+03 E0= -.55978632E+03  d E =-.132524E-23  mag=    32.0000
  in kB      -6.57886    -7.98212    -1.44194    -0.00000     2.27989     0.00000
  largest force 14.1 meV/Å
point 9
DAV:  14    -0.559786314325E+03    0.52692E-07   -0.89150E-07  7832   0.195E-02
   1 F= -.55978631E+03 E0= -.55978631E+03  d E =-.831798E-19  mag=    32.0000
  in kB      -6.81324    -8.24437    -1.44860    -0.00000     2.13203     0.00000
  largest force 9.0 meV/Å
point 10
DAV:  14    -0.559786327926E+03   -0.15517E-06   -0.89281E-07  7624   0.191E-02
   1 F= -.55978633E+03 E0= -.55978633E+03  d E =-.782654E-16  mag=    32.0000
  in kB      -6.92559    -8.34337    -1.74524    -0.00000     2.14203     0.00000
  largest force 12.6 meV/Å
point 11
DAV:  14    -0.559786333409E+03   -0.55574E-07   -0.78810E-07  7288   0.141E-02
   1 F= -.55978633E+03 E0= -.55978633E+03  d E =-.428768E-14  mag=    32.0000
  in kB      -6.72928    -8.16250    -1.41466    -0.00000     2.15646     0.00000
  largest force 14.0 meV/Å
point 12
DAV:  14    -0.559786331066E+03   -0.62224E-07   -0.48990E-07  7060   0.121E-02
   1 F= -.55978633E+03 E0= -.55978633E+03  d E =-.642079E-13  mag=    32.0000
  in kB      -6.94794    -8.38582    -1.69707    -0.00000     2.13736     0.00000
  largest force 6.4 meV/Å
point 13
DAV:  14    -0.559786337396E+03   -0.30414E-07   -0.66628E-07  7108   0.142E-02
   1 F= -.55978634E+03 E0= -.55978634E+03  d E =-.540373E-12  mag=    32.0000
  in kB      -6.89005    -8.32235    -1.66911    -0.00000     2.14910     0.00000
  largest force 9.5 meV/Å
point 14
DAV:  14    -0.559786318410E+03    0.95024E-07   -0.80331E-07  7528   0.136E-02
   1 F= -.55978632E+03 E0= -.55978632E+03  d E =-.342945E-11  mag=    32.0000
  in kB      -7.01489    -8.37969    -1.81254    -0.00000     2.19044     0.00000
  largest force 11.5 meV/Å
point 15
DAV:  14    -0.559786334897E+03   -0.13404E-06   -0.55087E-07  7172   0.137E-02
   1 F= -.55978633E+03 E0= -.55978633E+03  d E =-.445270E-11  mag=    32.0000
  in kB      -6.79033    -8.22431    -1.54047    -0.00000     2.17617     0.00000
  largest force 6.5 meV/Å
point 16
DAV:  14    -0.559786333659E+03    0.10338E-06   -0.57280E-07  7048   0.151E-02
   1 F= -.55978633E+03 E0= -.55978633E+03  d E =-.793400E-11  mag=    32.0000
  in kB      -6.80436    -8.18700    -1.50955    -0.00000     2.17205     0.00000
  largest force 8.1 meV/Å
point 17
DAV:  14    -0.559786325201E+03   -0.25902E-07   -0.51750E-07  7036   0.126E-02
   1 F= -.55978633E+03 E0= -.55978633E+03  d E =-.100102E-10  mag=    32.0000
  in kB      -6.87319    -8.24279    -1.49948    -0.00000     2.15996     0.00000
  largest force 6.7 meV/Å
point 18
DAV:  14    -0.559786279314E+03   -0.11010E-06   -0.84241E-07  7696   0.152E-02
   1 F= -.55978628E+03 E0= -.55978628E+03  d E =-.845217E-11  mag=    32.0000
  in kB      -7.22758    -8.53392    -1.62949    -0.00000     2.12017     0.00000
  largest force 20.2 meV/Å
point 19
DAV:  14    -0.559786330758E+03   -0.27765E-07   -0.96413E-07  7744   0.186E-02
   1 F= -.55978633E+03 E0= -.55978633E+03  d E =-.126453E-10  mag=    32.0000
  in kB      -6.77088    -8.21300    -1.52613    -0.00000     2.14369     0.00000
  largest force 16.0 meV/Å
point 20
DAV:  14    -0.559786331456E+03   -0.72469E-07   -0.13909E-07  6964   0.733E-03
   1 F= -.55978633E+03 E0= -.55978633E+03  d E =-.547285-113  mag=    32.0000
  in kB      -6.86252    -8.30007    -1.60995    -0.00000     2.14137     0.00000
  largest force 2.8 meV/Å
```

Less the offset, the relaxed stress is 0.748 0.614 1.312 0.190 0.000 0.000 GPa, and the opposite strain's -0.666 -0.522 -1.191 -0.214 0.000 0.000. Half their difference is 0.707 0.568 1.251 0.202 0.000 0.000 GPa. Doubled, that is 1.414 1.136 2.502 0.404 0.000 0.000 GPa, against the whole strain's 1.415 1.132 2.494 0.419 0.000 0.000. The difference has a part of 0.0038 GPa that is common to the three normal stresses, and at most 0.0152 GPa besides. The first is read as noise in the pressure, which any strain would have, and over a normal strain of 1% it is 0.38 GPa in a constant. The second holds noise as well as any curvature, and over the whole strain's smallest component, 1%, it is 1.52 GPa.

### The tensor

A least-squares fit of a tensor with the crystal's symmetry to all these stresses has 2 to spare. It leaves at most 0.38 GPa unexplained in a constant, and a standard deviation of 0.34 GPa. With the atoms relaxed it is, in GPa:

```
   307.1    141.7    127.2      9.5      0.0      0.0
   141.7    307.1    127.2     -9.5      0.0      0.0
   127.2    127.2    249.4      0.0      0.0      0.0
     9.5     -9.5      0.0     27.9      0.0      0.0
     0.0      0.0      0.0      0.0     27.9      9.5
     0.0      0.0      0.0      0.0      9.5     82.7
```

With the atoms clamped it is:

```
   369.7    126.3    135.9      1.0      0.0      0.0
   126.3    369.7    135.9     -1.0      0.0      0.0
   135.9    135.9    324.4      0.0      0.0      0.0
     1.0     -1.0      0.0    123.2      0.0      0.0
     0.0      0.0      0.0      0.0    123.2      1.0
     0.0      0.0      0.0      0.0      1.0    121.7
```

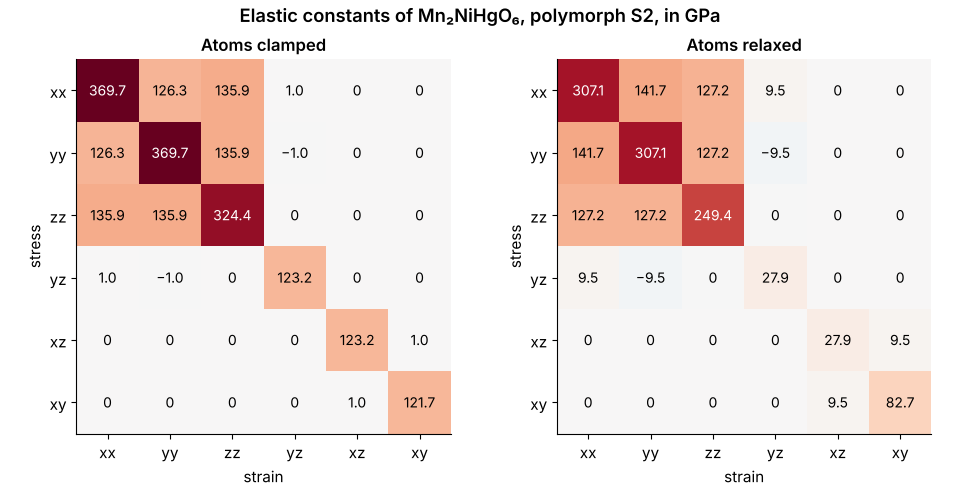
The elastic constants of polymorph S2 in GPa, with the atoms carried along by the strain (left) and after they relax (right). The atoms' own relaxation lowers the six diagonal constants by 17 to 77%.

The error bar of a constant is taken as the root of the summed squares of the fit's scatter, the change with the mesh and the change with the size of the strain, which is √(0.34² + 2.23² + 1.52²) = 2.72 GPa. A constant with an index of 1, 2 or 3 also has the noise in the pressure, which makes √(2.72² + 0.38²) = 2.75 GPa. It covers those alone, as far as the runs here test them. It leaves out the cutoff, the Fourier grids, the limit on forces, the stress left in the unstrained cell, the functional's error and the effect of temperature.

A crystal is mechanically stable if every strain costs energy, which needs all six eigenvalues to be positive in Kelvin's form, where each shear's row and column is multiplied by √2. They are 52.7, 52.7, 143.5, 168.6, 168.6 and 554.8 GPa. It is mechanically stable, since the tensor's least eigenvalue is 52.7 GPa, for a strain in the proportions ε₁ = −0.08, ε₂ = 0.08, ε₄ = 1. This tests uniform strains only. The atoms relax within each strained cell's own size and symmetry, so an unstable vibration need not show.

In 1 of the 7 cells the relaxation stopped above the limit on forces, at up to 7 meV/Å.

### A polycrystal's moduli

The compliance is the tensor's inverse. In 1/TPa it is:

```
    4.71    -1.58    -1.60    -2.13     0.00     0.00
   -1.58     4.71    -1.60     2.13     0.00     0.00
   -1.60    -1.60     5.64     0.00     0.00     0.00
   -2.13     2.13     0.00    37.24     0.00     0.00
    0.00     0.00     0.00     0.00    37.24    -4.26
    0.00     0.00     0.00     0.00    -4.26    12.58
```

Voigt's bound gives every grain the same strain. With A = C₁₁ + C₂₂ + C₃₃ = 863.6, B = C₁₂ + C₁₃ + C₂₃ = 396.1 and D = C₄₄ + C₅₅ + C₆₆ = 138.6 GPa, the bulk modulus is (A + 2B)/9 = 184.0 GPa and the shear modulus (A − B + 3D)/15 = 58.9 GPa. Reuss's bound gives every grain the same stress. The same sums of the compliance are A′ = 15.06, B′ = -4.77 and D′ = 87.06 per TPa, so the bulk modulus is 1/(A′ + 2B′) = 181.3 GPa and the shear modulus 15/(4A′ − 4B′ + 3D′) = 44.1 GPa.

Hill's means of the two bounds are K = 182.6 GPa and G = 51.5 GPa. Young's modulus is then 9KG/(3K + G) = 141.1 GPa, and Poisson's ratio (3K − 2G)/(6K + 2G) = 0.371. The universal index of anisotropy comes from the ratios of the bounds, as 5 × 58.886/44.051 + 183.972/181.325 − 6 = 1.70, where an isotropic solid has 0.

Pugh's ratio K/G is 3.55. The larger it is, the more easily the crystal shears for its resistance to compression.

### How it depends on direction

Written with four indices, C_ijkl is the entry of Voigt's matrix, and S_ijkl is that of the compliance above, halved for each of its two pairs of indices that is a shear. Along a unit vector n, Young's modulus is 1/(S_ijkl n_i n_j n_k n_l), and the linear compressibility, by which a pressure shortens that direction, is S_ijkk n_i n_j. The shear modulus and Poisson's ratio also depend on a second direction at right angles, so the table has their ranges. The squares of the three sound speeds are the eigenvalues of C_ijkl n_j n_l over the density. The directions are those of the conventional cell.

| direction | Young's modulus (GPa) | linear compressibility (1/TPa) | shear modulus (GPa) | Poisson's ratio | sound speeds (km/s) |
| --- | --- | --- | --- | --- | --- |
| [1 0 0] | 212.3 | 1.54 | 26.3 to 84.3 | 0.11 to 0.56 | 1.90, 3.40, 6.49 |
| [0 0 1] | 177.3 | 2.44 | 26.9 | 0.28 | 1.96, 1.96, 5.85 |
| [1 −1 0] | 212.3 | 1.54 | 26.9 to 79.5 | 0.34 | 1.95, 3.37, 6.50 |
| [1 0 1] | 172.3 | 2.44 | 26.6 to 27.7 | 0.26 to 0.32 | 1.93, 2.04, 5.84 |
| [1 −1 1] | 163.0 | 2.42 | 27.5 to 28.2 | 0.29 to 0.31 | 1.99, 2.09, 5.82 |
| [1 −1 −1] | 163.8 | 2.42 | 26.4 to 29.4 | 0.21 to 0.39 | 1.90, 2.17, 5.82 |

Over all directions, given as Cartesian unit vectors, Young's modulus runs from 82.1 GPa along (-0.63, -0.36, 0.69) to 220.8 GPa along (0.86, 0.50, 0.08), and the linear compressibility runs from 1.54 per TPa along (1.00, 0.00, 0.00) to 2.44 per TPa along (0.00, 0.00, 1.00). The shear modulus runs from 26.3 to 84.3 GPa, and Poisson's ratio from 0.05 to 0.75.

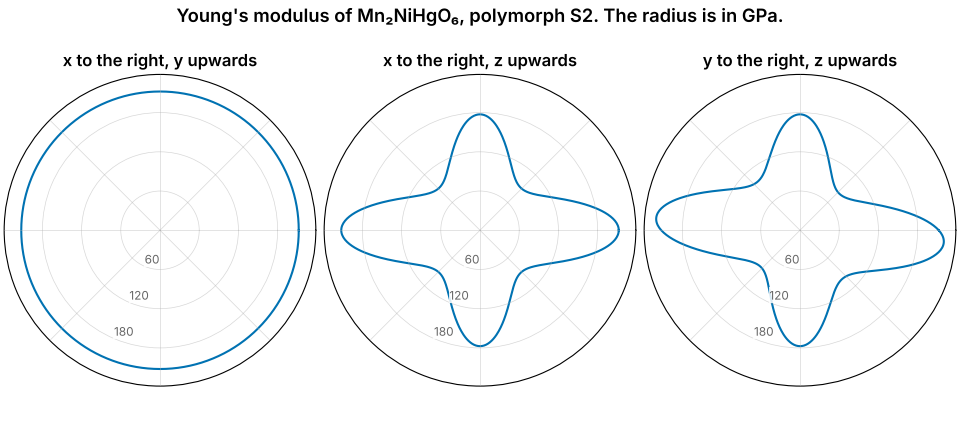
Young's modulus of polymorph S2 along each direction in the three Cartesian planes. An isotropic solid would give three equal circles. Over all directions, in these planes or not, it runs from 82.1 to 220.8 GPa.

### Sound and the Debye temperature

With the standard atomic masses, the cell's 1860.62 u in 424.04 Å³ make a density ρ of 7.286 g/cm³. In a polycrystal the longitudinal speed is √((K + 4G/3)/ρ) = 5.872 km/s and the transverse √(G/ρ) = 2.658 km/s. With these as v_l and v_t, Debye's mean speed is v = [(2/v_t³ + 1/v_l³)/3]^(−1/3) = 2.997 km/s. Averaging the single crystal's own 1/v³ over directions gives 2.924 km/s instead. With 40 atoms in the cell, Debye's wave number is k_D = (6π² N/V)^(1/3) = 1.7743 per Å, and the Debye temperature is ħ k_D v/k_B = 406 K. It governs the lattice's heat capacity at low temperatures, and ignores the optical branches.

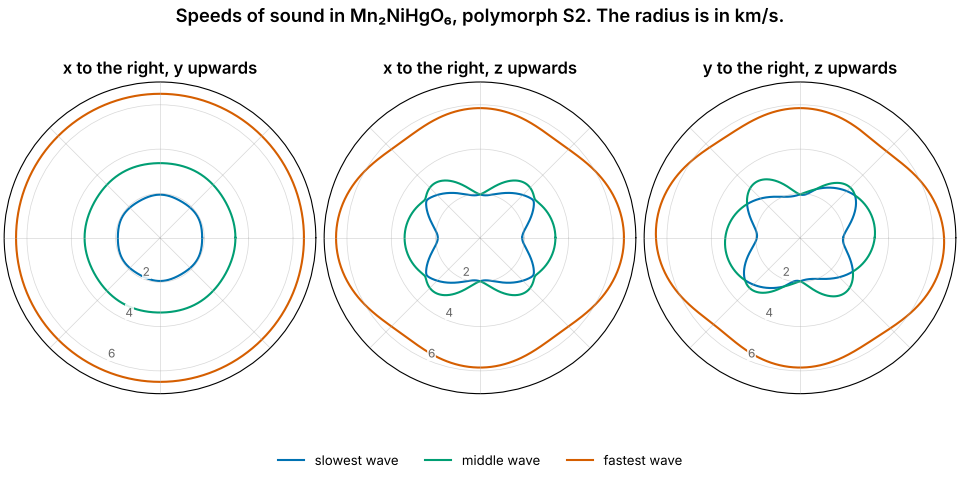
The phase speeds of the three sound waves of polymorph S2 along each direction in the three Cartesian planes. In these planes the slowest falls to 1.90 km/s, and the fastest reaches 6.51 km/s.

For error bars, the working above was repeated on 1,000 tensors. In each, every independent constant was shifted by a Gaussian draw with a standard deviation of 2.72 GPa. The noise in the pressure, 0.38 GPa, was drawn once for all the constants whose indices are both at most 3, and separately for each that has one such index. Half the range that holds the middle 68% of the results gives K = 182.6 ± 1.5 GPa, G = 51.5 ± 2.2 GPa, a Young's modulus of 141.1 ± 5.4 GPa, a Poisson's ratio of 0.371 ± 0.005, a longitudinal speed of 5.87 ± 0.04 km/s, a transverse speed of 2.66 ± 0.06 km/s and a Debye temperature of 406 ± 8 K. These leave out the uncertainty of Hill's mean itself, which the bounds put within ±1.3 GPa for K and ±7.4 GPa for G.

### Films

A film that is held to a substrate has an equal strain e in its plane and no stress on its faces. Its energy per volume is M e², where M is the plane's biaxial modulus, and its strain along the normal is proportional to e. The tensor gives these for the low-index planes:

| plane | biaxial modulus (GPa) | normal strain over e | energy at a misfit of 2% (meV/atom) |
| --- | --- | --- | --- |
| (1 0 0) | 282.0 | -0.90 | 7.5 |
| (0 0 1) | 319.2 | -1.02 | 8.4 |
| (1 1 0) | 287.7 | -0.88 | 7.6 |
| (1 0 1) | 290.4 | -0.87 | 7.7 |
| (1 0 −1) | 266.3 | -0.96 | 7.0 |
| (1 1 1) | 286.2 | -0.88 | 7.6 |

### How far to trust it

These are the constants of a perfect crystal at 0 K without vibrations. Warming usually softens a crystal, and pores soften a polycrystal much more. No error bar here covers the functional's own error.

## Compression and biaxial strain of Mn2NiHgO6, polymorph S2

The elastic constants hold for small strains. These calculations go further, to see how the crystal stiffens under pressure, which of its bonds give way, and what it would cost to hold it to a substrate. They also follow its gap.

### The set-up

The settings and the unstrained structure are those of the elastic constants: VASP with plane waves up to 600 eV and r²SCAN+rVV10 with a Hubbard U of 1.8 eV on Mn's d shell (fitted to HSE06's moment) and 3.2 eV on Ni's d shell (fitted to HSE06's moment), in a cell of 40 atoms with a 5×5×1 k-mesh. There is no spin–orbit coupling. The spins are in the lowest collinear order that was found for this structure. Normal stresses first have the finite basis's offset taken off, which the strained cells put at 1.345 GPa, with tension positive, times the unstrained volume over the cell's own. The unstrained cell keeps a stress of 0.051 0.051 0.088 0.000 0.000 0.000 GPa, with tension positive and in the order xx, yy, zz, yz, xz, xy. All pressures, stresses and energies here are counted from the unstrained cell's. A gap is the least over the k-mesh and the two k-points at which an earlier k-mesh had its band edges, so an edge that moved elsewhere, or to another k-point that was equivalent before the strain, would be missed. That earlier run had no U, so the true gap may be smaller even at rest. The k-points are in the calculated cell's reciprocal vectors. A relaxation starts from a guess in the open learned potential PET-OMat, as far as that stays near the start, and DFT takes it to forces under 10 meV/Å, or 20 after eight points. One that doesn't get there may end by repeating its best geometry. For each point the listings have VASP's last cycle, its energy in eV and its stress, and then the largest force. The stress is in kbar, in the order xx, yy, zz, xy, yz, zx, and is positive in compression, so a tenth of the mean of the first three is a pressure in GPa. The unstrained cell's last point was:

```
DAV:  14    -0.559796212695E+03   -0.78362E-07   -0.30682E-07  4872   0.591E-03
   1 F= -.55979621E+03 E0= -.55979621E+03  d E =-.576482E-98  mag=    32.0000
  in kB     -13.96568   -13.96568   -14.33498    -0.00000     0.00000     0.00000
```

The levels, in eV, are:

```
on the mesh  k = 0.4000 0.2000 0.0000  spin 1  highest filled 5.0941  lowest empty 6.8217
at an edge   k = 0.3333 0.4000 0.5000  spin 1  highest filled 5.0859  lowest empty 6.8705
at an edge   k = 0.5000 0.0000 0.0000  spin 1  highest filled 5.0130  lowest empty 6.8058
at an edge   k = 0.3333 0.4000 0.5000  spin 2  highest filled 4.2999  lowest empty 7.2040
at an edge   k = 0.5000 0.0000 0.0000  spin 2  highest filled 4.3764  lowest empty 7.0530
```

The gap is 6.8058 − 5.0941 = 1.7117 eV.

### Under pressure

At each pressure the cell and the atoms relax to the least enthalpy, E + PV. The cell keeps its atoms and whatever symmetry it has, so a transition that needs a larger or less symmetric one would not show. Space groups are those found within 0.01 Å.

At a target of 2.00 GPa the points were:

```
point 1
DAV:  27    -0.559770935028E+03    0.18724E-05   -0.66505E-06  8520   0.523E-02
   1 F= -.55977094E+03 E0= -.55977094E+03  d E =-.718996E-18  mag=    32.0002
  in kB       5.51601     5.51601     5.30650    -0.00000     0.00000     0.00000
  largest force 21.6 meV/Å
point 2
DAV:  14    -0.559770782488E+03   -0.10325E-05   -0.37127E-06  6776   0.303E-02
   1 F= -.55977078E+03 E0= -.55977078E+03  d E =-.373414E-50  mag=    32.0000
  in kB       6.07941     6.07941     5.58774     0.00000     0.00000     0.00000
  largest force 30.6 meV/Å
point 3
DAV:  11    -0.559770413731E+03   -0.62340E-07   -0.13681E-05  9712   0.287E-02
   1 F= -.55977041E+03 E0= -.55977041E+03  d E =-.102616E-30  mag=    32.0000
  in kB       5.72249     5.72249     5.38292     0.00000     0.00000     0.00000
  largest force 31.2 meV/Å
point 4
DAV:  10    -0.559768777627E+03   -0.54599E-07   -0.10680E-05  9272   0.419E-02
   1 F= -.55976878E+03 E0= -.55976878E+03  d E =-.387182E-22  mag=    32.0000
  in kB       7.02072     7.02072     6.90202     0.00000     0.00000     0.00000
  largest force 37.8 meV/Å
point 5
DAV:  10    -0.559771412132E+03   -0.13867E-05   -0.11340E-05  8784   0.482E-02
   1 F= -.55977141E+03 E0= -.55977141E+03  d E =-.464666E-15  mag=    32.0000
  in kB       4.65419     4.65419     4.40043     0.00000     0.00000     0.00000
  largest force 43.6 meV/Å
point 6
DAV:  10    -0.559771369695E+03   -0.11318E-05   -0.52365E-06  6720   0.312E-02
   1 F= -.55977137E+03 E0= -.55977137E+03  d E =-.769634E-34  mag=    32.0000
  in kB       5.55558     5.55558     5.48388     0.00000     0.00000     0.00000
  largest force 13.0 meV/Å
point 7
DAV:   9    -0.559770959379E+03   -0.50667E-06   -0.44845E-06  6448   0.276E-02
   1 F= -.55977096E+03 E0= -.55977096E+03  d E =-.921004E-30  mag=    32.0000
  in kB       5.50150     5.50150     5.05326     0.00000     0.00000     0.00000
  largest force 18.7 meV/Å
point 8
DAV:   8    -0.559770814645E+03   -0.84178E-06   -0.57990E-06  6712   0.359E-02
   1 F= -.55977081E+03 E0= -.55977081E+03  d E =-.364155E-27  mag=    32.0000
  in kB       5.89395     5.89395     5.37836     0.00000     0.00000     0.00000
  largest force 21.9 meV/Å
point 9
DAV:  14    -0.559769891678E+03    0.16877E-06   -0.27039E-06  6200   0.249E-02
   1 F= -.55976989E+03 E0= -.55976989E+03  d E =-.140571E-26  mag=    32.0000
  in kB       6.05143     6.05143     6.55408     0.00000    -0.00000    -0.00000
  largest force 47.1 meV/Å
point 10
DAV:  13    -0.559770798171E+03   -0.59658E-06   -0.18564E-06  5856   0.258E-02
   1 F= -.55977080E+03 E0= -.55977080E+03  d E =-.205213E-22  mag=    32.0000
  in kB       5.77461     5.77461     5.23267     0.00000     0.00000     0.00000
  largest force 7.3 meV/Å
```

The last point's cell, positions and forces are:

```
  volume of cell :      419.56
      direct lattice vectors                 reciprocal lattice vectors
    -4.999102355  0.000000029 -0.000000009    -0.200035913 -0.115490787  0.034389549
     2.499551152 -4.329349650  0.000000001    -0.000000001 -0.230981576  0.017194775
     2.499551152  1.443116514 19.385733995    -0.000000000 -0.000000000  0.051584325

 POSITION                                       TOTAL-FORCE (eV/Angst)
 -----------------------------------------------------------------------------------
      1.54625     -2.95540      1.19024        -0.000250     -0.000126     -0.000166
      3.21277     -2.95567     10.88311        -0.000234     -0.000153     -0.000166
     -1.54625     -0.06917     10.88311         0.000250     -0.000126     -0.000166
      0.71322     -1.37368     18.19549        -0.000234      0.000153      0.000166
     -1.54625      0.06917     18.19549         0.000250      0.000126      0.000166
      0.83303     -1.30451     10.88311        -0.000016      0.000280     -0.000166
      1.96545     -2.84011     13.00500         0.001255      0.000273      0.000606
     -0.53411     -1.48924     16.07360         0.001255     -0.000273     -0.000606
      1.55678      0.28207     16.07360        -0.000391      0.001223     -0.000606
     -1.02267     -1.20717     13.00500        -0.000864      0.000950      0.000606
      1.55678     -0.28207     13.00500        -0.000391     -0.001223      0.000606
      1.47688     -3.12218     16.07360        -0.000864     -0.000950     -0.000606
     -3.21277      0.06944      8.50262         0.000234      0.000153      0.000166
     -0.83303     -4.19074      1.19024         0.000016      0.000280     -0.000166
     -0.71322     -1.51255      1.19024         0.000234     -0.000153     -0.000166
      1.54625     -2.81706      8.50262        -0.000250      0.000126      0.000166
     -0.83303     -1.58172      8.50262         0.000016     -0.000280      0.000166
      0.83303      1.30451     18.19549        -0.000016     -0.000280      0.000166
      0.53411     -1.39699      3.31213        -0.001255      0.000273      0.000606
     -1.96545     -0.04613      6.38073        -0.001255     -0.000273     -0.000606
      1.02267     -1.67906      6.38073         0.000864     -0.000950     -0.000606
     -1.55678     -3.16831      3.31213         0.000391     -0.001223      0.000606
     -1.47688      0.23595      3.31213         0.000864      0.000950      0.000606
     -1.55678     -2.60416      6.38073         0.000391      0.001223     -0.000606
     -0.00000     -2.88623     17.24361        -0.000000     -0.000000      0.003747
      2.49955     -1.44312     11.83499         0.000000      0.000000     -0.003747
     -0.00000     -0.00000     12.02685         0.000000      0.000000     -0.004864
     -0.00000     -0.00000     17.05175        -0.000000     -0.000000      0.004864
     -2.49955     -1.44312      7.55074        -0.000000     -0.000000      0.003747
     -0.00000     -0.00000      2.14212         0.000000      0.000000     -0.003747
     -0.00000     -2.88623      2.33398         0.000000      0.000000     -0.004864
     -0.00000     -2.88623      7.35888        -0.000000     -0.000000      0.004864
      2.49955     -1.44312     19.09461        -0.000000     -0.000000      0.000153
     -0.00000     -2.88623      9.98399         0.000000      0.000000     -0.000153
     -0.00000     -0.00000      9.40175        -0.000000     -0.000000      0.000153
     -2.49955     -1.44312      0.29112         0.000000      0.000000     -0.000153
     -0.00000     -2.88623     14.02322         0.000000      0.000000     -0.007353
      2.49955     -1.44312     15.05538        -0.000000     -0.000000      0.007353
     -2.49955     -1.44312      4.33036         0.000000      0.000000     -0.007353
     -0.00000     -0.00000      5.36251        -0.000000     -0.000000      0.007353
 -----------------------------------------------------------------------------------
    total drift:                                0.000000      0.000000      0.000000
```

The levels, in eV, are:

```
on the mesh  k = 0.4000 0.2000 0.0000  spin 1  highest filled 5.2429  lowest empty 6.9971
at an edge   k = 0.3333 0.4000 0.5000  spin 1  highest filled 5.2339  lowest empty 7.0455
at an edge   k = 0.5000 0.0000 0.0000  spin 1  highest filled 5.1608  lowest empty 6.9816
at an edge   k = 0.3333 0.4000 0.5000  spin 2  highest filled 4.4405  lowest empty 7.3643
at an edge   k = 0.5000 0.0000 0.0000  spin 2  highest filled 4.5137  lowest empty 7.2135
```

The gap is 6.9816 − 5.2429 = 1.7387 eV.

At a target of 7.00 GPa the points were:

```
point 1
DAV:  31    -0.559497730230E+03    0.94151E-06   -0.16233E-06  7176   0.195E-02
   1 F= -.55949773E+03 E0= -.55949773E+03  d E =-.148699E-78  mag=    32.0000
  in kB      53.78173    53.78173    54.73563    -0.00000    -0.00000     0.00000
  largest force 58.8 meV/Å
point 2
DAV:  17    -0.559499270950E+03    0.11525E-07   -0.10057E-05  8552   0.330E-02
   1 F= -.55949927E+03 E0= -.55949927E+03  d E =-.120767E-29  mag=    32.0000
  in kB      55.23713    55.23713    54.79154    -0.00000     0.00000     0.00000
  largest force 20.1 meV/Å
point 3
DAV:  11    -0.559494217048E+03   -0.11237E-06   -0.15417E-05 10456   0.523E-02
   1 F= -.55949422E+03 E0= -.55949422E+03  d E =-.474152E-15  mag=    32.0000
  in kB      55.76241    55.76241    55.45767    -0.00000     0.00000     0.00000
  largest force 6.5 meV/Å
```

The last point's cell, positions and forces are:

```
  volume of cell :      409.35
      direct lattice vectors                 reciprocal lattice vectors
    -4.965424962  0.000000000 -0.000000000    -0.201392632 -0.116274090  0.034774491
     2.482712481 -4.300184158 -0.000000004    -0.000000000 -0.232548180  0.017387246
     2.482712481  1.433394703 19.171140630    -0.000000000 -0.000000000  0.052161737

 POSITION                                       TOTAL-FORCE (eV/Angst)
 -----------------------------------------------------------------------------------
      1.54050     -2.93312      1.17513        -0.000524     -0.001099     -0.000483
      3.19552     -2.93291     10.76070        -0.001214      0.000096     -0.000483
     -1.54050     -0.06633     10.76070         0.000524     -0.001099     -0.000483
      0.71281     -1.36728     17.99601        -0.001214     -0.000096      0.000483
     -1.54050      0.06633     17.99601         0.000524      0.001099      0.000483
      0.82769     -1.30095     10.76070         0.000690      0.001004     -0.000483
      1.95716     -2.82200     12.87539        -0.002930     -0.000585     -0.004219
     -0.52555     -1.47818     15.88132        -0.002930      0.000585      0.004219
      1.54292      0.28395     15.88132         0.000959     -0.002830      0.004219
     -1.01737     -1.19423     12.87539         0.001972     -0.002245     -0.004219
      1.54292     -0.28395     12.87539         0.000959      0.002830     -0.004219
      1.46535     -3.10595     15.88132         0.001972      0.002245      0.004219
     -3.19552      0.06612      8.41044         0.001214     -0.000096      0.000483
     -0.82769     -4.16774      1.17513        -0.000690      0.001004     -0.000483
     -0.71281     -1.49951      1.17513         0.001214      0.000096     -0.000483
      1.54050     -2.80046      8.41044        -0.000524      0.001099      0.000483
     -0.82769     -1.56584      8.41044        -0.000690     -0.001004      0.000483
      0.82769      1.30095     17.99601         0.000690     -0.001004      0.000483
      0.52555     -1.38861      3.28982         0.002930     -0.000585     -0.004219
     -1.95716     -0.04479      6.29575         0.002930      0.000585      0.004219
      1.01737     -1.67256      6.29575        -0.001972      0.002245      0.004219
     -1.54292     -3.15074      3.28982        -0.000959      0.002830     -0.004219
     -1.46535      0.23916      3.28982        -0.001972     -0.002245     -0.004219
     -1.54292     -2.58284      6.29575        -0.000959     -0.002830      0.004219
     -0.00000     -2.86679     17.05202         0.000000     -0.000000      0.006498
      2.48271     -1.43339     11.70469         0.000000      0.000000     -0.006498
      0.00000     -0.00000     11.89968         0.000000      0.000000     -0.003681
     -0.00000     -0.00000     16.85703         0.000000     -0.000000      0.003681
     -2.48271     -1.43339      7.46645         0.000000     -0.000000      0.006498
      0.00000     -0.00000      2.11912         0.000000      0.000000     -0.006498
      0.00000     -2.86679      2.31411         0.000000      0.000000     -0.003681
     -0.00000     -2.86679      7.27146         0.000000     -0.000000      0.003681
      2.48271     -1.43339     18.88692         0.000000      0.000000     -0.000363
     -0.00000     -2.86679      9.86979         0.000000     -0.000000      0.000363
      0.00000     -0.00000      9.30135         0.000000      0.000000     -0.000363
     -2.48271     -1.43339      0.28422         0.000000     -0.000000      0.000363
      0.00000     -2.86679     13.86889         0.000000     -0.000000      0.003124
      2.48271     -1.43339     14.88782        -0.000000      0.000000     -0.003124
     -2.48271     -1.43339      4.28332         0.000000     -0.000000      0.003124
      0.00000     -0.00000      5.30225         0.000000      0.000000     -0.003124
 -----------------------------------------------------------------------------------
    total drift:                                0.000000     -0.000000     -0.000000
```

The levels, in eV, are:

```
on the mesh  k = 0.4000 0.2000 0.0000  spin 1  highest filled 5.5966  lowest empty 7.4165
at an edge   k = 0.3333 0.4000 0.5000  spin 1  highest filled 5.5859  lowest empty 7.4640
at an edge   k = 0.5000 0.0000 0.0000  spin 1  highest filled 5.5128  lowest empty 7.4027
at an edge   k = 0.3333 0.4000 0.5000  spin 2  highest filled 4.7766  lowest empty 7.7427
at an edge   k = 0.5000 0.0000 0.0000  spin 2  highest filled 4.8467  lowest empty 7.5918
```

The gap is 7.4027 − 5.5966 = 1.8061 eV.

At a target of 10.00 GPa the points were:

```
point 1
DAV:  29    -0.559207914191E+03    0.11270E-05   -0.79174E-06  8976   0.258E-02
   1 F= -.55920791E+03 E0= -.55920791E+03  d E =-.362233E-26  mag=    32.0000
  in kB      83.04585    83.04585    84.64086     0.00000    -0.00000     0.00000
  largest force 84.4 meV/Å
point 2
DAV:  17    -0.559221643520E+03   -0.28775E-06   -0.66717E-06  7344   0.332E-02
   1 F= -.55922164E+03 E0= -.55922164E+03  d E =-.112192E-81  mag=    32.0000
  in kB      84.33499    84.33499    84.39557     0.00000    -0.00000     0.00000
  largest force 44.1 meV/Å
point 3
DAV:  13    -0.559205504245E+03    0.13724E-05   -0.53597E-06  7872   0.312E-02
   1 F= -.55920550E+03 E0= -.55920550E+03  d E =-.576562E-55  mag=    32.0000
  in kB      85.57066    85.57066    85.23295     0.00000    -0.00000    -0.00000
  largest force 9.5 meV/Å
```

The last point's cell, positions and forces are:

```
  volume of cell :      403.84
      direct lattice vectors                 reciprocal lattice vectors
    -4.947901845 -0.000000029  0.000000009    -0.202105868 -0.116685879  0.035000628
     2.473950947 -4.285008678 -0.000000004     0.000000001 -0.233371755  0.017500314
     2.473950947  1.428336245 19.047277209     0.000000000  0.000000000  0.052500942

 POSITION                                       TOTAL-FORCE (eV/Angst)
 -----------------------------------------------------------------------------------
      1.53780     -2.92113      1.16689        -0.000646     -0.000654      0.000683
      3.18703     -2.92100     10.69053        -0.000890     -0.000232      0.000683
     -1.53780     -0.06446     10.69053         0.000646     -0.000654      0.000683
      0.71307     -1.36400     17.88041        -0.000890      0.000232     -0.000683
     -1.53780      0.06446     17.88041         0.000646      0.000654     -0.000683
      0.82472     -1.29954     10.69053         0.000244      0.000887      0.000683
      1.95517     -2.81266     12.80133         0.001140     -0.000107     -0.002352
     -0.51878     -1.47235     15.76961         0.001140      0.000107      0.002352
      1.53448      0.28690     15.76961        -0.000663      0.000933      0.002352
     -1.01570     -1.18545     12.80133        -0.000477      0.001041     -0.002352
      1.53448     -0.28690     12.80133        -0.000663     -0.000933     -0.002352
      1.45825     -3.09956     15.76961        -0.000477     -0.001041      0.002352
     -3.18703      0.06433      8.35677         0.000890      0.000232     -0.000683
     -0.82472     -4.15622      1.16689        -0.000244      0.000887      0.000683
     -0.71307     -1.49267      1.16689         0.000890     -0.000232      0.000683
      1.53780     -2.79221      8.35677        -0.000646      0.000654     -0.000683
     -0.82472     -1.55713      8.35677        -0.000244     -0.000887     -0.000683
      0.82472      1.29954     17.88041         0.000244     -0.000887     -0.000683
      0.51878     -1.38433      3.27769        -0.001140     -0.000107     -0.002352
     -1.95517     -0.04401      6.24597        -0.001140      0.000107      0.002352
      1.01570     -1.67122      6.24597         0.000477     -0.001041      0.002352
     -1.53448     -3.14357      3.27769         0.000663     -0.000933     -0.002352
     -1.45825      0.24289      3.27769         0.000477      0.001041     -0.002352
     -1.53448     -2.56977      6.24597         0.000663      0.000933      0.002352
      0.00000     -2.85667     16.94064         0.000000     -0.000000      0.009542
      2.47395     -1.42834     11.63030        -0.000000      0.000000     -0.009542
      0.00000     -0.00000     11.82633        -0.000000      0.000000     -0.005064
      0.00000      0.00000     16.74461         0.000000     -0.000000      0.005064
     -2.47395     -1.42834      7.41700         0.000000     -0.000000      0.009542
      0.00000      0.00000      2.10667        -0.000000      0.000000     -0.009542
      0.00000     -2.85667      2.30269        -0.000000      0.000000     -0.005064
      0.00000     -2.85667      7.22097         0.000000     -0.000000      0.005064
      2.47395     -1.42834     18.76686        -0.000000     -0.000000     -0.000946
      0.00000     -2.85667      9.80408         0.000000     -0.000000      0.000946
      0.00000      0.00000      9.24322        -0.000000      0.000000     -0.000946
     -2.47395     -1.42834      0.28044         0.000000     -0.000000      0.000946
      0.00000     -2.85667     13.77318         0.000000     -0.000000      0.005694
      2.47395     -1.42834     14.79776        -0.000000      0.000000     -0.005694
     -2.47395     -1.42834      4.24954         0.000000     -0.000000      0.005694
      0.00000     -0.00000      5.27412        -0.000000      0.000000     -0.005694
 -----------------------------------------------------------------------------------
    total drift:                               -0.000214      0.000352     -0.559353
```

The levels, in eV, are:

```
on the mesh  k = 0.4000 0.2000 0.0000  spin 1  highest filled 5.7960  lowest empty 7.6534
at an edge   k = 0.3333 0.4000 0.5000  spin 1  highest filled 5.7846  lowest empty 7.7000
at an edge   k = 0.5000 0.0000 0.0000  spin 1  highest filled 5.7109  lowest empty 7.6407
at an edge   k = 0.3333 0.4000 0.5000  spin 2  highest filled 4.9666  lowest empty 7.9536
at an edge   k = 0.5000 0.0000 0.0000  spin 2  highest filled 5.0377  lowest empty 7.8023
```

The gap is 7.6407 − 5.7960 = 1.8447 eV.

Together, the points are:

| pressure (GPa) | volume (Å³/atom) | energy (meV/atom) | a, b, c (Å) | space group | gap (eV) | cell's moment (μB) | largest atom's moment (μB) | Hg–O (Å) | Mn–O (Å) | Ni–O (Å) |
| --- | --- | --- | --- | --- | --- | --- | --- | --- | --- | --- |
| 0.000 | 10.601 | 0.00 | 5.0142, 5.0142, 58.4229 | R-3c | 1.712 | 32.00 | 2.68 | 2.3889 | 1.9065 | 2.0801 |
| 1.983 | 10.489 | 0.64 | 4.9991, 4.9991, 58.1572 | R-3c | 1.739 | 32.00 | 2.67 | 2.3760 | 1.9019 | 2.0718 |
| 7.023 | 10.234 | 7.55 | 4.9654, 4.9654, 57.5134 | R-3c | 1.806 | 32.00 | 2.64 | 2.3481 | 1.8913 | 2.0528 |
| 10.022 | 10.096 | 14.77 | 4.9479, 4.9479, 57.1418 | R-3c | 1.845 | 32.00 | 2.63 | 2.3340 | 1.8855 | 2.0426 |

By 10.02 GPa the crystal's lengths have changed by -1.61% on average, and its mean bond lengths by -2.30% for Hg–O, -1.10% for Mn–O and -1.80% for Ni–O. The columns of bonds follow the same pairs of atoms at every pressure, those that at rest are within 1.2 times an atom's nearest distance and under 1 Å longer than the sum of the covalent radii, or else under 1.1 times that sum, counting only a cation's distances to anions.

The Birch–Murnaghan equation of third order is P = (3K/2)(x⁷ − x⁵)[1 + (3/4)(K′ − 4)(x² − 1)], with x = (V₀/V)^(1/3). With V₀ held at 10.601 Å³/atom, a fit to 4 points gives K = 183.3 ± 1.0 GPa and K′ = 4.67 ± 0.25, where the error bars are the standard errors of the fit. It returns the pressures 0.000 1.992 7.016 10.025 GPa, and misses none by more than 0.010. A single crystal under pressure has the same stress everywhere, so K should equal Reuss's bound from the elastic tensor, which is 181.3 GPa.

The parabola through the three points nearest to zero pressure gives the gap a slope of +13.7 ± 0.1 meV/GPa. Against the logarithm of the volume the slope, which is the gap's deformation potential, is -2.49 ± 0.05 eV. The error bar is the largest change as further points join the fit.

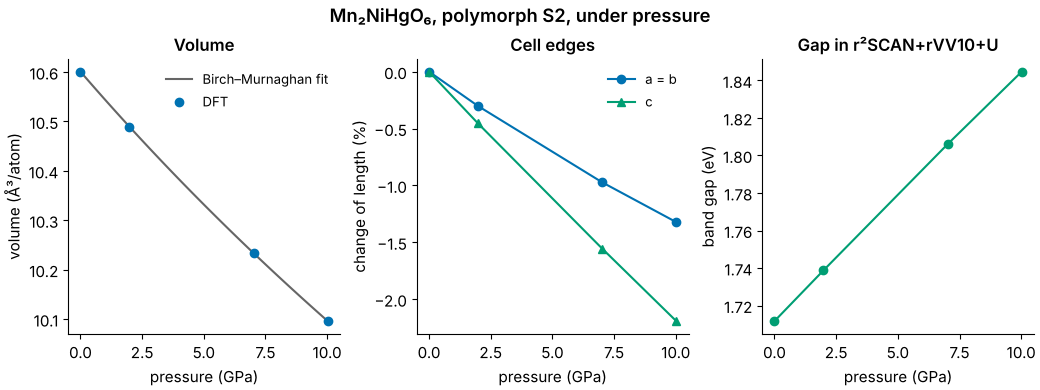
The volume of polymorph S2 against pressure (left), and the change in its cell's edges (middle) and its gap in DFT (right). That is the conventional R-3c cell of these runs, whose a, b and c at rest are 5.01, 5.01 and 58.42 Å. At 10.02 GPa the volume is 4.8% smaller than at rest.

### As a strained film

The (0 0 1) planes are the lattice's most widely spaced, with the normal (0.00, 0.00, 1.00), and are the one orientation tried for a film. That plane is stretched or squeezed equally in all directions, as a substrate would hold it, with a positive misfit for a stretch, while the atoms, the thickness and the tilt of the cell's third axis relax. The cell is bulk crystal, with no surface or interface.

At a misfit of -2.0% the points were:

```
point 1
DAV:  27    -0.559442249311E+03    0.73873E-06   -0.58196E-06  8608   0.645E-02
   1 F= -.55944225E+03 E0= -.55944225E+03  d E =-.215377E-94  mag=    32.0002
  in kB      46.61117    46.61117   -22.94424    -0.00000     0.00000     0.00000
  largest force 41.0 meV/Å
point 2
DAV:  14    -0.559448587320E+03    0.15240E-06   -0.74639E-06  8896   0.487E-02
   1 F= -.55944859E+03 E0= -.55944859E+03  d E =-.989223E-41  mag=    32.0000
  in kB      52.96294    52.96294   -14.44186     0.00000     0.00000     0.00000
  largest force 13.6 meV/Å
point 3
DAV:  12    -0.559448972438E+03   -0.19206E-06   -0.31501E-06  6512   0.276E-02
   1 F= -.55944897E+03 E0= -.55944897E+03  d E =-.196295E-23  mag=    32.0000
  in kB      52.24499    52.24499   -14.64574    -0.00000     0.00000     0.00000
  largest force 8.8 meV/Å
```

The last point's cell, positions and forces are:

```
  volume of cell :      415.62
      direct lattice vectors                 reciprocal lattice vectors
    -4.913955610 -0.000000000 -0.000000000    -0.203502042 -0.117491959  0.033543213
     2.456977805 -4.255610391 -0.000000000     0.000000000 -0.234983917  0.016771607
     2.456977805  1.418536797 19.874859871     0.000000000 -0.000000000  0.050314820

 POSITION                                       TOTAL-FORCE (eV/Angst)
 -----------------------------------------------------------------------------------
      1.52471     -2.90897      1.21748         0.000583      0.000822      0.000221
      3.15707     -2.89922     11.15491         0.001004      0.000094      0.000221
     -1.52471     -0.07189     11.15491        -0.000583      0.000822      0.000221
      0.70010     -1.35639     18.65738         0.001004     -0.000094     -0.000221
     -1.52471      0.07189     18.65738        -0.000583     -0.000822     -0.000221
      0.82462     -1.28449     11.15491        -0.000420     -0.000916      0.000221
      1.90497     -2.79522     13.30628         0.006784     -0.000348      0.005547
     -0.55201     -1.46039     16.50601         0.006784      0.000348     -0.005547
      1.54074      0.25214     16.50601        -0.003693      0.005701     -0.005547
     -0.98873     -1.20825     13.30628        -0.003090      0.006049      0.005547
      1.54074     -0.25214     13.30628        -0.003693     -0.005701      0.005547
      1.46825     -3.04736     16.50601        -0.003090     -0.006049     -0.005547
     -3.15707      0.06215      8.71995        -0.001004     -0.000094     -0.000221
     -0.82462     -4.12157      1.21748         0.000420     -0.000916      0.000221
     -0.70010     -1.48069      1.21748        -0.001004      0.000094      0.000221
      1.52471     -2.76518      8.71995         0.000583     -0.000822     -0.000221
     -0.82462     -1.55258      8.71995         0.000420      0.000916     -0.000221
      0.82462      1.28449     18.65738        -0.000420      0.000916     -0.000221
      0.55201     -1.37668      3.36885        -0.006784     -0.000348      0.005547
     -1.90497     -0.04186      6.56858        -0.006784      0.000348     -0.005547
      0.98873     -1.62882      6.56858         0.003090     -0.006049     -0.005547
     -1.54074     -3.08921      3.36885         0.003693     -0.005701      0.005547
     -1.46825      0.21028      3.36885         0.003090      0.006049      0.005547
     -1.54074     -2.58493      6.56858         0.003693      0.005701     -0.005547
      0.00000     -2.83707     17.68185         0.000000     -0.000000     -0.006660
      2.45698     -1.41854     12.13044        -0.000000      0.000000      0.006660
     -0.00000      0.00000     12.31273        -0.000000      0.000000      0.003393
      0.00000     -0.00000     17.49956         0.000000     -0.000000     -0.003393
     -2.45698     -1.41854      7.74442         0.000000     -0.000000     -0.006660
      0.00000      0.00000      2.19301        -0.000000      0.000000      0.006660
     -0.00000     -2.83707      2.37530        -0.000000      0.000000      0.003393
      0.00000     -2.83707      7.56213         0.000000     -0.000000     -0.003393
      2.45698     -1.41854     19.59942        -0.000000      0.000000      0.000004
      0.00000     -2.83707     10.21287        -0.000000     -0.000000     -0.000004
     -0.00000      0.00000      9.66199        -0.000000      0.000000      0.000004
     -2.45698     -1.41854      0.27544        -0.000000     -0.000000     -0.000004
     -0.00000     -2.83707     14.44374        -0.000000     -0.000000     -0.005544
      2.45698     -1.41854     15.36854         0.000000      0.000000      0.005544
     -2.45698     -1.41854      4.50632        -0.000000     -0.000000     -0.005544
     -0.00000      0.00000      5.43111        -0.000000      0.000000      0.005544
 -----------------------------------------------------------------------------------
    total drift:                               -0.000000     -0.000000      0.000333
```

The levels, in eV, are:

```
on the mesh  k = 0.4000 0.2000 0.0000  spin 1  highest filled 5.3749  lowest empty 7.1432
on the mesh  k = 0.0000 0.0000 0.0000  spin 2  highest filled 4.6470  lowest empty 7.0562
at an edge   k = 0.3333 0.4000 0.5000  spin 1  highest filled 5.3699  lowest empty 7.2007
at an edge   k = 0.5000 0.0000 0.0000  spin 1  highest filled 5.2895  lowest empty 7.1175
at an edge   k = 0.3333 0.4000 0.5000  spin 2  highest filled 4.5679  lowest empty 7.2956
at an edge   k = 0.5000 0.0000 0.0000  spin 2  highest filled 4.6654  lowest empty 7.1215
```

The gap is 7.0562 − 5.3749 = 1.6813 eV.

At a misfit of +2.0% the points were:

```
point 1
DAV:  26    -0.559452067951E+03   -0.16173E-05   -0.12066E-05  9648   0.912E-02
   1 F= -.55945207E+03 E0= -.55945207E+03  d E =-.114793E-11  mag=    32.0000
  in kB     -69.32351   -69.32351    -6.26079    -0.00000    -0.00000    -0.00000
  largest force 63.6 meV/Å
point 2
DAV:  20    -0.559460692788E+03    0.12715E-05   -0.16182E-06  5952   0.216E-02
   1 F= -.55946069E+03 E0= -.55946069E+03  d E =-.809927E-21  mag=    32.0000
  in kB     -75.23437   -75.23437   -13.41470    -0.00000    -0.00000    -0.00000
  largest force 14.7 meV/Å
point 3
DAV:   9    -0.559460558364E+03   -0.14519E-05   -0.12581E-05  9680   0.350E-02
   1 F= -.55946056E+03 E0= -.55946056E+03  d E =-.352654E-88  mag=    32.0000
  in kB     -75.89125   -75.89125   -14.39946    -0.00000    -0.00000    -0.00000
  largest force 15.5 meV/Å
point 4
DAV:  10    -0.559460822784E+03   -0.81869E-07   -0.77638E-06  7248   0.309E-02
   1 F= -.55946082E+03 E0= -.55946082E+03  d E =-.474883E-37  mag=    32.0000
  in kB     -75.44495   -75.44495   -14.19625     0.00000    -0.00000    -0.00000
  largest force 4.3 meV/Å
```

The last point's cell, positions and forces are:

```
  volume of cell :      432.49
      direct lattice vectors                 reciprocal lattice vectors
    -5.114525228 -0.000000000 -0.000000000    -0.195521570 -0.112884431  0.034919979
     2.557262614 -4.429308776 -0.000000008     0.000000000 -0.225768862  0.017459989
     2.557262614  1.476436225 19.091267713    -0.000000000 -0.000000000  0.052379968

 POSITION                                       TOTAL-FORCE (eV/Angst)
 -----------------------------------------------------------------------------------
      1.57277     -3.01951      1.17713        -0.000185     -0.000258      0.001953
      3.28594     -3.03393     10.72276        -0.000316     -0.000031      0.001953
     -1.57277     -0.06664     10.72276         0.000185     -0.000258      0.001953
      0.72868     -1.39538     17.91414        -0.000316      0.000031     -0.001953
     -1.57277      0.06664     17.91414         0.000185      0.000258     -0.001953
      0.84410     -1.32874     10.72276         0.000131      0.000289      0.001953
      2.02904     -2.90088     12.82079         0.001007     -0.000476     -0.000770
     -0.52822     -1.52843     15.81612         0.001007      0.000476      0.000770
      1.58777      0.30676     15.81612        -0.000916      0.000634      0.000770
     -1.05955     -1.22167     12.82079        -0.000091      0.001110     -0.000770
      1.58777     -0.30676     12.82079        -0.000916     -0.000634     -0.000770
     -1.05955      1.22167     15.81612        -0.000091     -0.001110      0.000770
     -3.28594      0.08106      8.36850         0.000316      0.000031     -0.001953
     -0.84410     -4.28162      1.17713        -0.000131      0.000289      0.001953
     -0.72868     -1.55749      1.17713         0.000316     -0.000031      0.001953
      1.57277     -2.88624      8.36850        -0.000185      0.000258     -0.001953
     -0.84410     -1.62413      8.36850        -0.000131     -0.000289     -0.001953
      0.84410      1.32874     17.91414         0.000131     -0.000289     -0.001953
      0.52822     -1.42444      3.27515        -0.001007     -0.000476     -0.000770
     -2.02904     -0.05199      6.27048        -0.001007      0.000476      0.000770
      1.05955     -1.73120      6.27048         0.000091     -0.001110      0.000770
     -1.58777     -3.25963      3.27515         0.000916     -0.000634     -0.000770
      1.05955     -4.17454      3.27515         0.000091      0.001110     -0.000770
     -1.58777     -2.64611      6.27048         0.000916      0.000634      0.000770
      0.00000     -2.95287     16.97665        -0.000000     -0.000000      0.001964
      2.55726     -1.47644     11.66025         0.000000      0.000000     -0.001964
     -0.00000     -0.00000     11.85608         0.000000     -0.000000      0.001421
      0.00000     -0.00000     16.78082         0.000000      0.000000     -0.001421
     -2.55726     -1.47644      7.43102         0.000000     -0.000000      0.001964
     -0.00000     -0.00000      2.11462        -0.000000      0.000000     -0.001964
     -0.00000     -2.95287      2.31045         0.000000     -0.000000      0.001421
      0.00000     -2.95287      7.23519         0.000000      0.000000     -0.001421
      2.55726     -1.47644     18.77978        -0.000000     -0.000000      0.001368
     -0.00000     -2.95287      9.85713         0.000000      0.000000     -0.001368
      0.00000     -0.00000      9.23414         0.000000     -0.000000      0.001368
     -2.55726     -1.47644      0.31149         0.000000      0.000000     -0.001368
     -0.00000     -2.95287     13.73159         0.000000      0.000000     -0.004311
      2.55726     -1.47644     14.90531        -0.000000     -0.000000      0.004311
     -2.55726     -1.47644      4.18596         0.000000      0.000000     -0.004311
     -0.00000     -0.00000      5.35968         0.000000     -0.000000      0.004311
 -----------------------------------------------------------------------------------
    total drift:                               -0.000000      0.000000      0.000000
```

The levels, in eV, are:

```
on the mesh  k = 0.4000 0.2000 0.0000  spin 1  highest filled 4.8175  lowest empty 6.4677
at an edge   k = 0.3333 0.4000 0.5000  spin 1  highest filled 4.8076  lowest empty 6.5060
at an edge   k = 0.5000 0.0000 0.0000  spin 1  highest filled 4.7384  lowest empty 6.4627
at an edge   k = 0.3333 0.4000 0.5000  spin 2  highest filled 4.0523  lowest empty 7.0903
at an edge   k = 0.5000 0.0000 0.0000  spin 2  highest filled 4.1109  lowest empty 6.9563
```

The gap is 6.4627 − 4.8175 = 1.6452 eV.

The stress that the unstrained cell keeps does work on any strain, which would favour one sign. So the strain energy is the energy less V₀ σ₀:ε, where ε is the whole strain of the relaxed cell. Together, the points are:

| misfit (%) | energy (meV/atom) | strain energy (meV/atom) | from the elastic tensor (meV/atom) | mean tension in the plane (GPa) | strain along the normal (%) | space group | gap (eV) | cell's moment (μB) | largest atom's moment (μB) |
| --- | --- | --- | --- | --- | --- | --- | --- | --- | --- |
| -2.0 | 8.68 | 8.70 | 8.45 | -6.648 | 2.06 | R-3c | 1.681 | 32.00 | 2.63 |
| 0.0 | 0.00 | 0.00 | 0.00 | 0.000 | 0.00 | R-3c | 1.712 | 32.00 | 2.68 |
| 2.0 | 8.38 | 8.36 | 8.45 | 6.174 | -1.97 | R-3c | 1.645 | 32.00 | 2.74 |

The elastic tensor gives this plane a biaxial modulus M of 319.2 GPa, an energy of M e² per volume, and a strain along the normal of -1.02 e. The strain energies depart from that as the response stops being linear.

A strain can split a band edge or change which band it is, so the gap's slope is given for each side, from the unstrained point and the nearest other. For each 1% by which the misfit rises it is +15 meV when squeezed and -33 meV when stretched.

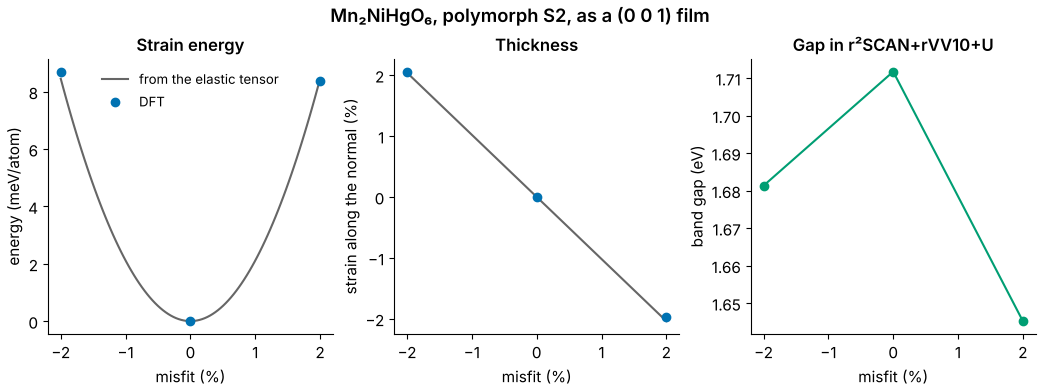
The strain energy of polymorph S2 when its (0 0 1) plane is stretched or squeezed equally in all directions (left), and its strain along the normal (middle) and its gap in DFT (right). The grey lines are what the elastic tensor predicts.

### How far to trust it

The error bars are those of the fits, and leave out the functional's error and the effect of temperature. These runs follow this polymorph alone, in its own cell and symmetry, so they would miss most transitions. These gaps are those of r²SCAN+rVV10+U, which are usually too small, so their changes mean more than their sizes.

## Ideal strength of Mn2NiHgO6, polymorph S2

The ideal strength is the highest stress that a perfect crystal bears before it gives way. A real one fails at its flaws far sooner, but the ideal strength sets the limit, and shows which bonds go first and whether shear or tension is the easier way to fail.

The settings and the unstrained structure are those of the elastic constants: VASP with plane waves up to 600 eV and r²SCAN+rVV10 with a Hubbard U of 1.8 eV on Mn's d shell (fitted to HSE06's moment) and 3.2 eV on Ni's d shell (fitted to HSE06's moment), in a cell of 40 atoms with a 5×5×1 k-mesh. There is no spin–orbit coupling. The spins are in the lowest collinear order that was found for this structure. A load is applied in steps, each to the last one's relaxed cell. One strain is imposed, and the other five and the atoms relax until those stresses match the unstrained cell's, to forces under 10 meV/Å, or 20 after eight points. A relaxation starts from a guess in the open learned potential PET-OMat, where that stays near the start. That guess could break a bond too soon, so where the stress falls by over 3% straight after its highest, the step is done again without it. A load ends once its stress has fallen by about 2% from its highest, or after twelve steps, or at a step that doesn't settle. So only the first peak is found, which may be a slip or a change of structure rather than a fracture. The first pull is across the most widely spaced planes. The shear slides the most widely spaced planes along their shortest repeat, in one sense only. The cell keeps whatever symmetry the load leaves it, so a weaker way of failing that breaks that symmetry, or needs a larger cell, would be missed. The numbers of k-points and of points in the Fourier grids stay as they were, so along a stretch the k-mesh gets finer and the grids coarser.

For each point the listings have VASP's last cycle, its energy in eV and its stress, and then the largest force. The stress is in kbar, in the order xx, yy, zz, xy, yz, zx, and is positive in compression. In the tables it is multiplied by −0.1 and resolved on the load. It is the true stress, and the strain is the engineering one. Normal stresses first have the finite basis's offset taken off, which is 1.345 GPa, with tension positive, times the unstrained volume over the cell's own. The unstrained cell keeps a stress of 0.051 0.051 0.088 0.000 0.000 0.000 GPa, with tension positive and in the order xx, yy, zz, yz, xz, xy. Indices are the conventional cell's, and Cartesian directions refer to the frame that has x along a and z along c. The unstrained cell's last point was:

```
DAV:  14    -0.559796212695E+03   -0.78362E-07   -0.30682E-07  4872   0.591E-03
   1 F= -.55979621E+03 E0= -.55979621E+03  d E =-.576482E-98  mag=    32.0000
  in kB     -13.96568   -13.96568   -14.33498    -0.00000     0.00000     0.00000
```

Gaps are followed on the k-mesh alone, whose points are in the calculated cell's reciprocal vectors, so the true one may be smaller.

The levels, in eV, are:

```
on the mesh  k = 0.4000 0.2000 0.0000  spin 1  highest filled 5.0941  lowest empty 6.8217
```

The gap is 6.8217 − 5.0941 = 1.7276 eV.

### The pull along [0 0 1]

In Cartesian axes the pull is along (0.00, 0.00, 1.00). Each step adds a strain of 4% to the last cell. At step 3 the stress fell when the relaxation started from the guess, so that run is set aside, and from that step on the listings are of runs without one.

Step 1:

```
point 1
DAV:  25    -0.559410938488E+03   -0.19612E-05   -0.15803E-05  9568   0.746E-02
   1 F= -.55941094E+03 E0= -.55941094E+03  d E =-.100533E-27  mag=    31.9998
  in kB      -8.91630    -8.91630   -82.34044    -0.00000     0.00000     0.00000
  largest force 72.5 meV/Å
point 2
DAV:  34    -0.559416054467E+03   -0.19147E-06   -0.32339E-06  6040   0.303E-02
   1 F= -.55941605E+03 E0= -.55941605E+03  d E =-.150419E-39  mag=    32.0000
  in kB     -14.83916   -14.83916   -87.25566    -0.00000     0.00000     0.00000
  largest force 13.3 meV/Å
point 3
DAV:   9    -0.559416337809E+03   -0.73022E-07   -0.15065E-05 10920   0.653E-02
   1 F= -.55941634E+03 E0= -.55941634E+03  d E =-.160149E-36  mag=    32.0000
  in kB     -12.53566   -12.53566   -84.90411    -0.00000     0.00000     0.00000
  largest force 9.8 meV/Å
point 4
DAV:  14    -0.559415897866E+03   -0.53333E-06   -0.20080E-06  5848   0.298E-02
   1 F= -.55941590E+03 E0= -.55941590E+03  d E =-.228747E-31  mag=    32.0000
  in kB     -13.39662   -13.39662   -84.58236    -0.00000     0.00000     0.00000
  largest force 22.9 meV/Å
point 5
DAV:  12    -0.559416600984E+03    0.14050E-06   -0.20939E-06  6040   0.257E-02
   1 F= -.55941660E+03 E0= -.55941660E+03  d E =-.161847E-30  mag=    32.0000
  in kB     -13.76936   -13.76936   -85.58240    -0.00000     0.00000     0.00000
  largest force 14.3 meV/Å
point 6
DAV:  10    -0.559416078739E+03    0.14089E-06   -0.67493E-06  8136   0.372E-02
   1 F= -.55941608E+03 E0= -.55941608E+03  d E =-.410941E-28  mag=    32.0000
  in kB     -15.33045   -15.33045   -86.39471    -0.00000     0.00000     0.00000
  largest force 6.3 meV/Å
point 7
DAV:   9    -0.559416416334E+03    0.57084E-06   -0.72140E-06  8344   0.382E-02
   1 F= -.55941642E+03 E0= -.55941642E+03  d E =-.819333E-28  mag=    32.0000
  in kB     -13.86645   -13.86645   -85.29006    -0.00000     0.00000     0.00000
  largest force 9.4 meV/Å
```

The last point's cell, positions and forces are:

```
  volume of cell :      431.72
      direct lattice vectors                 reciprocal lattice vectors
    -4.961245954  0.000000029 -0.000000008    -0.201562271 -0.116372030  0.032916519
     2.480622952 -4.296565045 -0.000000003    -0.000000001 -0.232744063  0.016458259
     2.480622952  1.432188296 20.253255306    -0.000000000 -0.000000000  0.049374779

 POSITION                                       TOTAL-FORCE (eV/Angst)
 -----------------------------------------------------------------------------------
      1.53390     -2.94004      1.24430        -0.000580     -0.000305      0.001841
      3.18204     -2.93034     11.37093        -0.000554     -0.000349      0.001841
     -1.53390     -0.07567     11.37093         0.000580     -0.000305      0.001841
      0.70142     -1.36623     19.00895        -0.000554      0.000349     -0.001841
     -1.53390      0.07567     19.00895         0.000580      0.000305     -0.001841
      0.83248     -1.29056     11.37093        -0.000026      0.000655      0.001841
      1.92404     -2.82181     13.53579         0.002684      0.000316      0.003352
     -0.55659     -1.47475     16.84409         0.002684     -0.000316     -0.003352
      1.55546      0.25536     16.84409        -0.001069      0.002482     -0.003352
     -0.99888     -1.21939     13.53579        -0.001615      0.002167      0.003352
      1.55546     -0.25536     13.53579        -0.001069     -0.002482      0.003352
      1.48174     -3.07717     16.84409        -0.001615     -0.002167     -0.003352
     -3.18204      0.06596      8.88232         0.000554      0.000349     -0.001841
     -0.83248     -4.15494      1.24430         0.000026      0.000655      0.001841
     -0.70142     -1.49815      1.24430         0.000554     -0.000349      0.001841
      1.53390     -2.78871      8.88232        -0.000580      0.000305     -0.001841
     -0.83248     -1.57382      8.88232         0.000026     -0.000655     -0.001841
      0.83248      1.29056     19.00895        -0.000026     -0.000655     -0.001841
      0.55659     -1.38963      3.40916        -0.002684      0.000316      0.003352
     -1.92404     -0.04256      6.71746        -0.002684     -0.000316     -0.003352
      0.99888     -1.64498      6.71746         0.001615     -0.002167     -0.003352
     -1.55546     -3.11973      3.40916         0.001069     -0.002482      0.003352
     -1.48174      0.21280      3.40916         0.001615      0.002167      0.003352
     -1.55546     -2.60902      6.71746         0.001069      0.002482     -0.003352
     -0.00000     -2.86438     18.01876        -0.000000     -0.000000      0.005653
      2.48062     -1.43219     12.36112         0.000000      0.000000     -0.005653
     -0.00000     -0.00000     12.53347         0.000000      0.000000     -0.000611
     -0.00000     -0.00000     17.84641        -0.000000     -0.000000      0.000611
     -2.48062     -1.43219      7.89213        -0.000000     -0.000000      0.005653
     -0.00000     -0.00000      2.23450         0.000000      0.000000     -0.005653
     -0.00000     -2.86438      2.40685         0.000000      0.000000     -0.000611
     -0.00000     -2.86438      7.71978        -0.000000     -0.000000      0.000611
      2.48062     -1.43219     19.96529         0.000000      0.000000     -0.002846
     -0.00000     -2.86438     10.41459        -0.000000     -0.000000      0.002846
     -0.00000     -0.00000      9.83866         0.000000      0.000000     -0.002846
     -2.48062     -1.43219      0.28797        -0.000000     -0.000000      0.002846
     -0.00000     -2.86438     14.69068         0.000000      0.000000     -0.009416
      2.48062     -1.43219     15.68920        -0.000000     -0.000000      0.009416
     -2.48062     -1.43219      4.56405         0.000000      0.000000     -0.009416
     -0.00000     -0.00000      5.56257        -0.000000     -0.000000      0.009416
 -----------------------------------------------------------------------------------
    total drift:                                0.000000      0.000000     -0.000000
```

The levels, in eV, are:

```
on the mesh  k = 0.4000 0.2000 0.0000  spin 1  highest filled 4.8500  lowest empty 6.5078
on the mesh  k = 0.0000 0.0000 0.0000  spin 2  highest filled 4.1631  lowest empty 6.3201
```

The gap is 6.3201 − 4.8500 = 1.4701 eV.

Step 2:

```
point 1
DAV:  25    -0.558279573466E+03   -0.17669E-06   -0.16173E-05  9656   0.405E-02
   1 F= -.55827957E+03 E0= -.55827957E+03  d E =-.313192E-18  mag=    32.0014
  in kB      -9.57807    -9.57807  -149.29649     0.00000     0.00000    -0.00000
  largest force 126.4 meV/Å
point 2
DAV:  22    -0.558293245173E+03    0.10801E-05   -0.83696E-06  8080   0.449E-02
   1 F= -.55829325E+03 E0= -.55829325E+03  d E =-.420269E-40  mag=    32.0000
  in kB     -13.50190   -13.50190  -146.97936     0.00000     0.00000    -0.00000
  largest force 39.0 meV/Å
point 3
DAV:  13    -0.558294227897E+03    0.53886E-07   -0.14166E-05  9304   0.472E-02
   1 F= -.55829423E+03 E0= -.55829423E+03  d E =-.112812E-18  mag=    32.0000
  in kB     -13.30641   -13.30641  -144.23263     0.00000     0.00000    -0.00000
  largest force 22.5 meV/Å
point 4
DAV:  15    -0.558294183330E+03   -0.12884E-06   -0.31858E-06  6024   0.229E-02
   1 F= -.55829418E+03 E0= -.55829418E+03  d E =-.295673E-20  mag=    32.0000
  in kB     -13.91192   -13.91192  -145.64170     0.00000     0.00000    -0.00000
  largest force 20.2 meV/Å
point 5
DAV:  11    -0.558294170529E+03    0.31418E-06   -0.73987E-06  7128   0.363E-02
   1 F= -.55829417E+03 E0= -.55829417E+03  d E =-.890283-102  mag=    32.0000
  in kB     -13.31457   -13.31457  -144.85355     0.00000     0.00000    -0.00000
  largest force 22.5 meV/Å
point 6
DAV:   9    -0.558294486936E+03   -0.10851E-05   -0.14237E-05  9216   0.481E-02
   1 F= -.55829449E+03 E0= -.55829449E+03  d E =-.655265E-77  mag=    32.0000
  in kB     -12.99808   -12.99808  -144.70377     0.00000     0.00000    -0.00000
  largest force 13.2 meV/Å
point 7
DAV:  10    -0.558294328381E+03   -0.58953E-06   -0.13862E-06  5408   0.258E-02
   1 F= -.55829433E+03 E0= -.55829433E+03  d E =-.728770E-62  mag=    32.0000
  in kB     -13.32366   -13.32366  -144.89401     0.00000     0.00000    -0.00000
  largest force 9.7 meV/Å
```

The last point's cell, positions and forces are:

```
  volume of cell :      441.73
      direct lattice vectors                 reciprocal lattice vectors
    -4.920928455 -0.000000029  0.000000008    -0.203213683 -0.117325476  0.031650499
     2.460464252 -4.261649038 -0.000000011     0.000000001 -0.234650950  0.015825249
     2.460464252  1.420549665 21.063385498     0.000000000 -0.000000000  0.047475749

 POSITION                                       TOTAL-FORCE (eV/Angst)
 -----------------------------------------------------------------------------------
      1.52491     -2.91862      1.28576        -0.000165      0.000182     -0.001460
      3.15579     -2.90228     11.81745         0.000075     -0.000234     -0.001460
     -1.52491     -0.07752     11.81745         0.000165      0.000182     -0.001460
      0.69532     -1.35937     19.77760         0.000075      0.000234      0.001460
     -1.52491      0.07752     19.77760         0.000165     -0.000182      0.001460
      0.82959     -1.28185     11.81745        -0.000240      0.000052     -0.001460
      1.90122     -2.80448     14.01503         0.000550      0.000229      0.000424
     -0.55924     -1.45716     17.58002         0.000550     -0.000229     -0.000424
      1.54156      0.24427     17.58002        -0.000077      0.000591     -0.000424
     -0.98232     -1.21290     14.01503        -0.000473      0.000362      0.000424
      1.54156     -0.24427     14.01503        -0.000077     -0.000591      0.000424
      1.47814     -3.04875     17.58002        -0.000473     -0.000362     -0.000424
     -3.15579      0.06118      9.24591        -0.000075      0.000234      0.001460
     -0.82959     -4.12295      1.28576         0.000240      0.000052     -0.001460
     -0.69532     -1.48173      1.28576        -0.000075     -0.000234     -0.001460
      1.52491     -2.76358      9.24591        -0.000165     -0.000182      0.001460
     -0.82959     -1.55925      9.24591         0.000240     -0.000052      0.001460
      0.82959      1.28185     19.77760        -0.000240     -0.000052      0.001460
      0.55924     -1.38394      3.48334        -0.000550      0.000229      0.000424
     -1.90122     -0.03661      7.04833        -0.000550     -0.000229     -0.000424
      0.98232     -1.62820      7.04833         0.000473     -0.000362     -0.000424
     -1.54156     -3.08537      3.48334         0.000077     -0.000591      0.000424
     -1.47814      0.20765      3.48334         0.000473      0.000362      0.000424
     -1.54156     -2.59683      7.04833         0.000077      0.000591     -0.000424
      0.00000     -2.84110     18.75551        -0.000000      0.000000     -0.009663
      2.46046     -1.42055     12.83954         0.000000     -0.000000      0.009663
      0.00000     -0.00000     12.98997         0.000000     -0.000000      0.008983
      0.00000     -0.00000     18.60509        -0.000000      0.000000     -0.008983
     -2.46046     -1.42055      8.22382        -0.000000      0.000000     -0.009663
      0.00000     -0.00000      2.30785         0.000000     -0.000000      0.009663
      0.00000     -2.84110      2.45828         0.000000     -0.000000      0.008983
      0.00000     -2.84110      8.07339        -0.000000      0.000000     -0.008983
      2.46046     -1.42055     20.77936         0.000000     -0.000000      0.007006
      0.00000     -2.84110     10.81570        -0.000000      0.000000     -0.007006
      0.00000     -0.00000     10.24766         0.000000     -0.000000      0.007006
     -2.46046     -1.42055      0.28400        -0.000000      0.000000     -0.007006
      0.00000     -2.84110     15.21101        -0.000000      0.000000     -0.003141
      2.46046     -1.42055     16.38404         0.000000     -0.000000      0.003141
     -2.46046     -1.42055      4.67932        -0.000000      0.000000     -0.003141
      0.00000     -0.00000      5.85235         0.000000     -0.000000      0.003141
 -----------------------------------------------------------------------------------
    total drift:                               -0.000610     -0.000505      0.621501
```

The levels, in eV, are:

```
on the mesh  k = 0.4000 0.2000 0.0000  spin 1  highest filled 4.5728  lowest empty 6.0580
on the mesh  k = 0.0000 0.0000 0.0000  spin 2  highest filled 3.9072  lowest empty 5.4872
```

The gap is 5.4872 − 4.5728 = 0.9144 eV.

Step 3:

```
point 1
DAV:  31    -0.556238575143E+03   -0.19250E-05   -0.11923E-05  8344   0.338E-02
   1 F= -.55623858E+03 E0= -.55623858E+03  d E =-.101565E-31  mag=    32.0000
  in kB     -52.99557   -52.99557  -249.56279     0.00000    -0.00000    -0.00000
  largest force 568.8 meV/Å
point 2
DAV:  21    -0.556710329323E+03   -0.18892E-05   -0.19718E-06  6344   0.259E-02
   1 F= -.55671033E+03 E0= -.55671033E+03  d E =-.249364E-22  mag=    32.0000
  in kB     -13.35494   -13.35494  -179.60128     0.00000    -0.00000     0.00000
  largest force 220.2 meV/Å
point 3
DAV:  20    -0.556867914436E+03   -0.15508E-05   -0.52295E-06  7944   0.340E-02
   1 F= -.55686791E+03 E0= -.55686791E+03  d E =-.948913E-13  mag=    32.0000
  in kB      -2.84772    -2.84772  -133.32853     0.00000    -0.00000     0.00000
  largest force 157.1 meV/Å
point 4
DAV:  19    -0.556952350582E+03   -0.50722E-06   -0.13800E-05 10472   0.443E-02
   1 F= -.55695235E+03 E0= -.55695235E+03  d E =-.140827E-39  mag=    32.0000
  in kB      -4.35143    -4.35143  -105.12189     0.00000    -0.00000    -0.00000
  largest force 90.1 meV/Å
point 5
DAV:  26    -0.557022731514E+03   -0.19837E-05   -0.52385E-06  7064   0.318E-02
   1 F= -.55702273E+03 E0= -.55702273E+03  d E =-.195268E-26  mag=    32.0000
  in kB     -14.07493   -14.07493   -88.75112     0.00000    -0.00000    -0.00000
  largest force 102.3 meV/Å
point 6
DAV:  27    -0.557069719426E+03   -0.85923E-06   -0.68808E-06  7368   0.342E-02
   1 F= -.55706972E+03 E0= -.55706972E+03  d E =-.263465E-23  mag=    32.0000
  in kB      -7.33858    -7.33858   -64.39001     0.00000    -0.00000    -0.00000
  largest force 59.9 meV/Å
point 7
DAV:  18    -0.557070110001E+03    0.41335E-06   -0.15047E-05  9048   0.385E-02
   1 F= -.55707011E+03 E0= -.55707011E+03  d E =-.202701E-16  mag=    32.0000
  in kB     -16.54961   -16.54961   -61.43084     0.00000    -0.00000    -0.00000
  largest force 42.1 meV/Å
point 8
DAV:  17    -0.557072782172E+03   -0.24986E-06   -0.39323E-06  7480   0.328E-02
   1 F= -.55707278E+03 E0= -.55707278E+03  d E =-.788994E-15  mag=    32.0000
  in kB     -13.91756   -13.91756   -70.17020     0.00000    -0.00000     0.00000
  largest force 49.5 meV/Å
point 9
DAV:  17    -0.557074025402E+03   -0.60492E-07   -0.23438E-06  6240   0.281E-02
   1 F= -.55707403E+03 E0= -.55707403E+03  d E =-.316397E-35  mag=    32.0000
  in kB     -13.78144   -13.78144   -63.79634     0.00000    -0.00000     0.00000
  largest force 25.3 meV/Å
point 10
DAV:  15    -0.557074857549E+03   -0.11114E-05   -0.44891E-06  6728   0.385E-02
   1 F= -.55707486E+03 E0= -.55707486E+03  d E =-.146469E-33  mag=    32.0000
  in kB     -13.13888   -13.13888   -64.59929     0.00000    -0.00000     0.00000
  largest force 20.7 meV/Å
point 11
DAV:  10    -0.557074945053E+03   -0.77898E-06   -0.85314E-06  8144   0.289E-02
   1 F= -.55707495E+03 E0= -.55707495E+03  d E =-.109137E-31  mag=    32.0000
  in kB     -12.81346   -12.81346   -64.39589     0.00000    -0.00000    -0.00000
  largest force 13.7 meV/Å
```

The last point's cell, positions and forces are:

```
  volume of cell :      476.19
      direct lattice vectors                 reciprocal lattice vectors
    -5.010079359  0.000000000 -0.000000000    -0.199597637 -0.115237749  0.030433172
     2.505039680 -4.338856000  0.000000003    -0.000000000 -0.230475499  0.015216586
     2.505039680  1.446285350 21.905920899     0.000000000  0.000000000  0.045649759

 POSITION                                       TOTAL-FORCE (eV/Angst)
 -----------------------------------------------------------------------------------
      1.56218     -2.95180      1.23966         0.000089      0.000534     -0.001167
      3.23484     -2.95636     12.19262         0.000507     -0.000190     -0.001167
     -1.56218     -0.05923     12.19262        -0.000089      0.000534     -0.001167
      0.72980     -1.38250     20.66624         0.000507      0.000190      0.001167
     -1.56218      0.05923     20.66624        -0.000089     -0.000534      0.001167
      0.83238     -1.32327     12.19262        -0.000418     -0.000344     -0.001167
      2.04028     -2.86398     14.35737         0.001659     -0.000012     -0.000653
     -0.46476     -1.47488     18.50149         0.001659      0.000012      0.000653
      1.50966      0.33494     18.50149        -0.000840      0.001431      0.000653
     -1.04490     -1.13993     14.35737        -0.000819      0.001443     -0.000653
      1.50966     -0.33494     14.35737        -0.000840     -0.001431     -0.000653
     -1.04490      1.13994     18.50149        -0.000819     -0.001443      0.000653
     -3.23484      0.06379      9.71328        -0.000507      0.000190      0.001167
     -0.83238     -4.21584      1.23966         0.000418     -0.000344     -0.001167
     -0.72980     -1.51007      1.23966        -0.000507     -0.000190     -0.001167
      1.56218     -2.83335      9.71328         0.000089     -0.000534      0.001167
     -0.83238     -1.56930      9.71328         0.000418      0.000344      0.001167
      0.83238      1.32327     20.66624        -0.000418      0.000344      0.001167
      0.46476     -1.41769      3.40441        -0.001659     -0.000012     -0.000653
     -2.04028     -0.02859      7.54853        -0.001659      0.000012      0.000653
      1.04490     -1.75264      7.54853         0.000819     -0.001443      0.000653
     -1.50966     -3.22751      3.40441         0.000840     -0.001431     -0.000653
      1.04490     -4.03251      3.40441         0.000819      0.001443     -0.000653
     -1.50966     -2.55763      7.54853         0.000840      0.001431      0.000653
      0.00000     -2.89257     19.66935        -0.000000     -0.000000     -0.002218
      2.50504     -1.44629     13.18952         0.000000      0.000000      0.002218
      0.00000      0.00000     13.32357         0.000000      0.000000      0.000653
      0.00000      0.00000     19.53530        -0.000000     -0.000000     -0.000653
     -2.50504     -1.44629      8.71638        -0.000000     -0.000000     -0.002218
      0.00000      0.00000      2.23656         0.000000      0.000000      0.002218
      0.00000     -2.89257      2.37061         0.000000      0.000000      0.000653
      0.00000     -2.89257      8.58234        -0.000000     -0.000000     -0.000653
      2.50504     -1.44629     21.62670        -0.000000      0.000000      0.000239
     -0.00000     -2.89257     11.23217         0.000000     -0.000000     -0.000239
     -0.00000      0.00000     10.67374        -0.000000      0.000000      0.000239
     -2.50504     -1.44629      0.27921         0.000000     -0.000000     -0.000239
     -0.00000     -2.89257     15.03827        -0.000000     -0.000000     -0.013705
      2.50504     -1.44629     17.82060        -0.000000      0.000000      0.013705
     -2.50504     -1.44629      4.08531         0.000000     -0.000000     -0.013705
     -0.00000      0.00000      6.86764        -0.000000      0.000000      0.013705
 -----------------------------------------------------------------------------------
    total drift:                               -0.002528      0.000502      0.347430
```

The levels, in eV, are:

```
on the mesh  k = 0.4000 0.2000 0.0000  spin 1  highest filled 3.8191  lowest empty 5.5421
on the mesh  k = 0.0000 0.0000 0.0000  spin 2  highest filled 3.1085  lowest empty 5.3103
```

The gap is 5.3103 − 3.8191 = 1.4912 eV.

The table follows the longest of each kind of bond that the unstrained crystal has, which are the contacts within 1.2 times an atom's nearest distance and under 1 Å longer than the sum of the covalent radii, or else under 1.1 times that sum, counting only a cation's distances to anions. Together, the steps are:

| strain (%) | stress (GPa) | energy (meV/atom) | volume (Å³/atom) | space group | gap on the mesh (eV) | cell's moment (μB) | largest atom's moment (μB) | longest Hg–O (Å) | longest Mn–O (Å) | longest Ni–O (Å) |
| --- | --- | --- | --- | --- | --- | --- | --- | --- | --- | --- |
| 0.00 | 0.088 | 0.00 | 10.601 | R-3c | 1.728 | 32.00 | 2.68 | 2.556 | 1.931 | 2.152 |
| 4.00 | 7.208 | 9.49 | 10.793 | R-3c | 1.470 | 32.00 | 2.67 | 2.623 | 1.928 | 2.169 |
| 8.16 | 13.198 | 37.55 | 11.043 | R-3c | 0.914 | 32.00 | 2.66 | 2.800 | 1.930 | 2.190 |
| 12.49 | 5.242 | 68.03 | 11.905 | R-3c | 1.491 | 32.00 | 2.69 | 3.771 | 1.951 | 2.180 |

In the relaxed steps the other five stresses stay within 0.032 GPa of the unstrained cell's. The first step's rise in stress over its strain is 178.0 GPa, where the elastic tensor, calculated separately, gives 177.3 for a very small one. The work of a step is the mean of stress times volume at its two ends, times its logarithmic strain, summed over the components. Up to step 2 that comes to 36.9 meV per atom, against a rise in energy of 37.5.

The highest stress is 13.20 GPa, at step 2, so the peak lies at a strain between 4.0 and 12.5%. If the curve bends downwards, no step rises by more than the one before it, so the peak is at most 2 × 13.198 − 7.208 = 19.19 GPa. The strength is then 13.20 to 19.19 GPa. At step 3 the bond that has stretched most in proportion, which need not be the longest, is Hg–O, from 2.56 Å at rest to 3.77.

### The shear on (0 0 −1) along [0 −1 0]

In Cartesian axes the plane's normal is (0.00, 0.00, -1.00), and the side that it faces slides along (0.50, -0.87, 0.00). Each step adds a strain of 5.3% to the last cell. Step 3, where the stress falls, started without a guess.

Step 1:

```
point 1
DAV:  29    -0.559689912913E+03    0.17596E-05   -0.90100E-06 12208   0.398E-02
   1 F= -.55968991E+03 E0= -.55968991E+03  d E =-.303512E-26  mag=    32.0001
  in kB     -12.69758   -13.98242   -14.23142    -0.63176   -13.22627     8.06573
  largest force 60.4 meV/Å
point 2
DAV:  13    -0.559692762961E+03   -0.90399E-06   -0.55989E-06 11800   0.348E-02
   1 F= -.55969276E+03 E0= -.55969276E+03  d E =-.490799E-91  mag=    32.0000
  in kB     -14.25685   -14.10392   -14.53292     0.04721   -13.09041     7.55260
  largest force 20.3 meV/Å
point 3
DAV:  12    -0.559692915270E+03    0.63686E-06   -0.27455E-06 10200   0.373E-02
   1 F= -.55969292E+03 E0= -.55969292E+03  d E =-.689441E-58  mag=    32.0000
  in kB     -13.94422   -13.80793   -14.20760     0.04216   -12.97160     7.58913
  largest force 25.1 meV/Å
point 4
DAV:  10    -0.559692974551E+03    0.79132E-06   -0.16828E-05 17352   0.507E-02
   1 F= -.55969297E+03 E0= -.55969297E+03  d E =-.143149E-42  mag=    32.0000
  in kB     -13.79941   -13.72068   -14.09922    -0.00115   -13.00443     7.64366
  largest force 11.7 meV/Å
point 5
DAV:   9    -0.559692941529E+03   -0.14992E-05   -0.18061E-05 18432   0.517E-02
   1 F= -.55969294E+03 E0= -.55969294E+03  d E =-.133748E-34  mag=    32.0000
  in kB     -13.53210   -13.49006   -13.93619    -0.01326   -12.99104     7.62550
  largest force 22.2 meV/Å
point 6
DAV:   9    -0.559693163398E+03    0.18646E-05   -0.45696E-06  9888   0.335E-02
   1 F= -.55969316E+03 E0= -.55969316E+03  d E =-.343221E-29  mag=    32.0000
  in kB     -14.22863   -14.26672   -14.64482    -0.01625   -13.00798     7.61613
  largest force 23.3 meV/Å
point 7
DAV:  13    -0.559692788816E+03   -0.15928E-05   -0.16211E-05 14528   0.400E-02
   1 F= -.55969279E+03 E0= -.55969279E+03  d E =-.689510E-22  mag=    32.0000
  in kB     -13.51773   -13.73091   -13.79660    -0.01952   -13.07527     7.28321
  largest force 45.7 meV/Å
point 8
DAV:  10    -0.559693202638E+03   -0.38889E-06   -0.88023E-06 11680   0.364E-02
   1 F= -.55969320E+03 E0= -.55969320E+03  d E =-.624292E-18  mag=    32.0000
  in kB     -13.80996   -13.90137   -14.32285    -0.03113   -13.02181     7.54358
  largest force 5.0 meV/Å
```

The last point's cell, positions and forces are:

```
  volume of cell :      425.08
      direct lattice vectors                 reciprocal lattice vectors
    -5.003133656 -0.008166336  0.004497768    -0.199657378 -0.114473358  0.033933165
     2.494500631 -4.350759156 -0.000016385     0.000399587 -0.229615947  0.027583999
     1.969819930  2.346845489 19.507180125     0.000046035  0.000026201  0.051255375

 POSITION                                       TOTAL-FORCE (eV/Angst)
 -----------------------------------------------------------------------------------
      1.52500     -2.94542      1.19340        -0.000146     -0.000349      0.000255
      2.92888     -2.49685     10.95446         0.000300      0.000497     -0.000271
     -1.82811      0.38962     10.94473         0.000625      0.000584      0.000455
      0.18600     -0.52293     18.31782         0.000296      0.000264     -0.000292
     -2.06381      0.93334     18.31826         0.000146      0.000349     -0.000255
      0.54417     -0.83968     10.95724         0.000882      0.000279      0.000723
      1.66377     -2.37150     13.06648         0.001099     -0.000612      0.000044
     -1.04409     -0.64785     16.19390         0.000271      0.000384     -0.000045
      1.05374      1.11816     16.19574        -0.000311     -0.000109      0.000454
     -1.32291     -0.71239     13.08375         0.000126      0.000935     -0.000091
      1.27462      0.21361     13.07755         0.000345      0.000984     -0.000226
      0.95337     -2.30219     16.17633         0.000079     -0.000203      0.000106
     -3.46769      0.48477      8.55720        -0.000300     -0.000497      0.000271
     -0.84760     -4.19029      1.20900         0.000136     -0.000338      0.000114
     -0.72482     -1.48915      1.19384        -0.000296     -0.000264      0.000292
      1.28930     -2.40170      8.56694        -0.000625     -0.000584     -0.000455
     -1.08298     -1.17240      8.55443        -0.000882     -0.000279     -0.000723
      0.30878      2.17821     18.30266        -0.000136      0.000338     -0.000114
      0.50528     -1.36423      3.31776        -0.000271     -0.000384      0.000045
     -2.20258      0.35942      6.44518        -0.001099      0.000612     -0.000044
      0.78410     -1.29969      6.42791        -0.000126     -0.000935      0.000091
     -1.59255     -3.13024      3.31592         0.000311      0.000109     -0.000454
     -1.49219      0.29011      3.33534        -0.000079      0.000203     -0.000106
     -1.81343     -2.22569      6.43411        -0.000345     -0.000984      0.000226
     -0.53179     -2.04999     17.35665         0.003636      0.001505     -0.001395
      2.21123     -0.97912     11.90851        -0.000599      0.003332      0.000652
     -0.29824      0.48805     12.09480         0.003492     -0.000462     -0.000081
     -0.51082      0.83923     17.17047         0.002782      0.004122      0.000266
     -2.75004     -1.03296      7.60315         0.000599     -0.003332     -0.000652
     -0.00702      0.03791      2.15501        -0.003636     -0.001505      0.001395
     -0.02799     -2.85131      2.34119        -0.002782     -0.004122     -0.000266
     -0.24057     -2.50013      7.41686        -0.003492      0.000462      0.000081
      1.97477     -0.56913     19.21212        -0.000976      0.001404      0.000431
     -0.27898     -2.44425     10.05317         0.000231     -0.000261     -0.001371
     -0.25983      0.43217      9.45849        -0.000231      0.000261      0.001371
     -2.51358     -1.44295      0.29954         0.000976     -0.001404     -0.000431
     -0.32171     -2.33264     14.10635         0.003167      0.002289     -0.001851
      2.04404     -0.68167     15.15921         0.000887      0.004113      0.002304
     -2.58285     -1.33041      4.35245        -0.000887     -0.004113     -0.002304
     -0.21710      0.32056      5.40531        -0.003167     -0.002289      0.001851
 -----------------------------------------------------------------------------------
    total drift:                                0.000000     -0.000000     -0.000000
```

The levels, in eV, are:

```
on the mesh  k = 0.2000 0.4000 0.0000  spin 1  highest filled 5.0652  lowest empty 6.8601
on the mesh  k = 0.4000 0.4000 0.0000  spin 1  highest filled 5.0472  lowest empty 6.7434
```

The gap is 6.7434 − 5.0652 = 1.6782 eV.

Step 2:

```
point 1
DAV:  29    -0.559343758077E+03   -0.16845E-05   -0.10500E-05 13152   0.278E-02
   1 F= -.55934376E+03 E0= -.55934376E+03  d E =-.121160E-34  mag=    32.0000
  in kB     -12.21794   -13.39131   -13.41758    -0.49182   -29.68644    17.22448
  largest force 55.5 meV/Å
point 2
DAV:  14    -0.559345506475E+03   -0.10911E-05   -0.15236E-06  9576   0.216E-02
   1 F= -.55934551E+03 E0= -.55934551E+03  d E =-.924036E-50  mag=    32.0000
  in kB     -13.89655   -13.88596   -14.39049    -0.03740   -29.58353    17.06253
  largest force 12.0 meV/Å
point 3
DAV:  11    -0.559346041388E+03    0.80212E-06   -0.94896E-06 13576   0.368E-02
   1 F= -.55934604E+03 E0= -.55934604E+03  d E =-.271805E-30  mag=    32.0000
  in kB     -13.95879   -13.91859   -14.06580     0.02751   -29.20242    16.88102
  largest force 14.8 meV/Å
point 4
DAV:  12    -0.559345772826E+03    0.30189E-06   -0.18038E-06  8936   0.316E-02
   1 F= -.55934577E+03 E0= -.55934577E+03  d E =-.328413E-14  mag=    32.0000
  in kB     -14.00840   -14.01629   -14.46988    -0.01176   -29.50457    17.11122
  largest force 9.2 meV/Å
```

The last point's cell, positions and forces are:

```
  volume of cell :      428.00
      direct lattice vectors                 reciprocal lattice vectors
    -4.999758552 -0.017009031  0.020097872    -0.199490337 -0.113771763  0.032905578
     2.484900946 -4.357081231  0.000027862     0.000930135 -0.228980734  0.037601440
     1.393893838  3.223580538 19.596093488     0.000204597  0.000117011  0.050996778

 POSITION                                       TOTAL-FORCE (eV/Angst)
 -----------------------------------------------------------------------------------
      1.49984     -2.91351      1.19201         0.000798     -0.000278      0.000507
      2.62219     -2.02380     11.00443         0.001050      0.000399      0.000710
     -2.12811      0.84741     10.99153         0.000968      0.000533      0.000139
     -0.37915      0.29396     18.41885        -0.000372      0.001342     -0.001028
     -2.62080      1.76300     18.42421        -0.000798      0.000278     -0.000507
      0.23615     -0.37612     11.01503         0.000994     -0.000404     -0.001160
      1.35289     -1.89010     13.11091         0.001630      0.000911     -0.000735
     -1.59213      0.16283     16.29782        -0.001470      0.000449     -0.000911
      0.49888      1.92112     16.29714        -0.001660      0.000835     -0.001729
     -1.63723     -0.20297     13.14468         0.001721     -0.000373     -0.000302
      0.96955      0.71876     13.11950         0.000523     -0.001513     -0.000167
      0.38600     -1.51722     16.26298        -0.001743      0.000433     -0.002239
     -3.74315      0.87329      8.61179        -0.001050     -0.000399     -0.000710
     -3.35065      0.18827      1.23108         0.000255     -0.000380      0.000531
     -0.74182     -1.44447      1.19737         0.000372     -0.001342      0.001028
      1.00715     -1.99792      8.62469        -0.000968     -0.000533     -0.000139
     -1.35712     -0.77439      8.60119        -0.000994      0.000404      0.001160
      2.22969     -1.33878     18.38514        -0.000255      0.000380     -0.000531
      0.47117     -1.31334      3.31840         0.001470     -0.000449      0.000911
     -2.47386      0.73959      6.50531        -0.001630     -0.000911      0.000735
      0.51626     -0.94754      6.47154        -0.001721      0.000373      0.000302
     -1.61985     -3.07163      3.31908         0.001660     -0.000835      0.001729
     -1.50696      0.36671      3.35323         0.001743     -0.000433      0.002239
     -2.09051     -1.86927      6.49672        -0.000523      0.001513      0.000167
     -1.10234     -1.24416     17.45144        -0.002806      0.002845     -0.000733
      1.90592     -0.50429     11.96188         0.002352      0.002822      0.003328
     -0.61114      0.97734     12.13910         0.006483     -0.001694      0.002843
     -1.05821      1.64429     17.27528        -0.004737      0.002942      0.000279
     -3.02688     -0.64622      7.65434        -0.002352     -0.002822     -0.003328
     -0.01862      0.09365      2.16478         0.002806     -0.002845      0.000733
     -0.06275     -2.79480      2.34094         0.004737     -0.002942     -0.000279
     -0.50982     -2.12785      7.47712        -0.006483      0.001694     -0.002843
      1.40429      0.28179     19.30104        -0.001202      0.001345      0.000709
     -0.57968     -1.99880     10.11312         0.000808      0.000364     -0.000581
     -0.54128      0.84829      9.50310        -0.000808     -0.000364      0.000581
     -2.52525     -1.43230      0.31518         0.001202     -0.001345     -0.000709
     -0.63824     -1.78420     14.15401         0.003904      0.000092     -0.004165
      1.52342      0.05522     15.26105        -0.005339      0.003532      0.006557
     -2.64438     -1.20573      4.35517         0.005339     -0.003532     -0.006557
     -0.48272      0.63369      5.46221        -0.003904     -0.000092      0.004165
 -----------------------------------------------------------------------------------
    total drift:                               -0.000000      0.000000      0.000000
```

The levels, in eV, are:

```
on the mesh  k = 0.2000 0.4000 0.0000  spin 1  highest filled 4.9955  lowest empty 6.7218
on the mesh  k = -0.4000 0.4000 0.0000  spin 2  highest filled 4.3206  lowest empty 6.5886
```

The gap is 6.5886 − 4.9955 = 1.5931 eV.

Step 3:

```
point 1
DAV:  30    -0.558368455132E+03   -0.19316E-05   -0.21035E-06 10600   0.352E-02
   1 F= -.55836846E+03 E0= -.55836846E+03  d E =-.161746E-87  mag=    32.0000
  in kB      -5.73971    -2.14092     2.23277    -2.11473   -88.82124    52.83610
  largest force 804.5 meV/Å
point 2
DAV:  27    -0.558730016195E+03   -0.79063E-06   -0.17218E-06  9624   0.224E-02
   1 F= -.55873002E+03 E0= -.55873002E+03  d E =-.169336E-19  mag=    32.0000
  in kB     -11.23227   -11.10381    -8.05990    -0.25369   -49.47433    27.15159
  largest force 145.7 meV/Å
point 3
DAV:  24    -0.558816230274E+03    0.29408E-06   -0.10010E-05 11488   0.879E-02
   1 F= -.55881623E+03 E0= -.55881623E+03  d E =-.326541E-15  mag=    32.0000
  in kB     -13.38992   -14.44208   -12.98231    -1.26022   -39.46920    19.96596
  largest force 175.8 meV/Å
point 4
DAV:  25    -0.558895744349E+03   -0.28449E-07   -0.86883E-06 11768   0.398E-02
   1 F= -.55889574E+03 E0= -.55889574E+03  d E =-.213214E-12  mag=    32.0000
  in kB     -14.83934   -15.56305   -17.65669    -1.69514   -29.68050    13.83648
  largest force 204.6 meV/Å
point 5
DAV:  24    -0.558967950670E+03   -0.99101E-06   -0.13182E-05 12824   0.522E-02
   1 F= -.55896795E+03 E0= -.55896795E+03  d E =-.211165E-21  mag=    32.0000
  in kB     -16.31442   -16.25971   -20.79309    -0.94018   -17.81928     7.60374
  largest force 202.5 meV/Å
point 6
DAV:  24    -0.558944031964E+03   -0.78276E-06   -0.49110E-06 11648   0.291E-02
   1 F= -.55894403E+03 E0= -.55894403E+03  d E =-.583779E-16  mag=    32.0000
  in kB     -18.46764   -18.06706   -23.57790     4.85331    -8.65652     6.23377
  largest force 404.5 meV/Å
point 7
DAV:  23    -0.558999877475E+03   -0.12769E-05   -0.14025E-05 14184   0.318E-02
   1 F= -.55899988E+03 E0= -.55899988E+03  d E =-.447234E-13  mag=    32.0000
  in kB     -15.30635   -15.61575   -17.52758     0.37889   -15.32409     6.70181
  largest force 71.9 meV/Å
point 8
DAV:  22    -0.559027165359E+03   -0.76261E-06   -0.48885E-06 11488   0.236E-02
   1 F= -.55902717E+03 E0= -.55902717E+03  d E =-.830314E-15  mag=    32.0000
  in kB     -14.50745   -12.06824   -13.71427    -0.57390   -10.72344     5.37071
  largest force 81.8 meV/Å
point 9
DAV:  23    -0.559053088685E+03   -0.80379E-06   -0.90403E-06 13072   0.310E-02
   1 F= -.55905309E+03 E0= -.55905309E+03  d E =-.757197E-17  mag=    32.0000
  in kB     -13.16125   -12.78477   -14.27228    -0.62026    -2.58164     0.91406
  largest force 97.2 meV/Å
point 10
DAV:  23    -0.559061888055E+03   -0.15182E-05   -0.14008E-06  8848   0.329E-02
   1 F= -.55906189E+03 E0= -.55906189E+03  d E =-.873038E-31  mag=    32.0000
  in kB     -13.28187   -11.62604   -12.73742    -0.02648     4.26761    -1.60905
  largest force 84.2 meV/Å
point 11
DAV:  22    -0.559063820919E+03   -0.15277E-05   -0.24482E-06  8664   0.303E-02
   1 F= -.55906382E+03 E0= -.55906382E+03  d E =-.149310E-33  mag=    32.0000
  in kB     -14.45001   -13.84254   -14.58796    -0.84184     6.88161    -3.94665
  largest force 52.2 meV/Å
point 12
DAV:  12    -0.559064561110E+03   -0.75510E-06   -0.12135E-05 13120   0.334E-02
   1 F= -.55906456E+03 E0= -.55906456E+03  d E =-.371767E-14  mag=    32.0000
  in kB     -13.27411   -13.86658   -13.61785     0.00432     6.82313    -4.15046
  largest force 50.0 meV/Å
point 13
DAV:  13    -0.559064388802E+03   -0.19057E-05   -0.93669E-06 13232   0.447E-02
   1 F= -.55906439E+03 E0= -.55906439E+03  d E =-.382108E-15  mag=    32.0000
  in kB     -12.92722   -13.73427   -13.55746     0.53615     5.32798    -3.19203
  largest force 31.2 meV/Å
point 14
DAV:  13    -0.559064782866E+03   -0.66147E-06   -0.24181E-06  9400   0.225E-02
   1 F= -.55906478E+03 E0= -.55906478E+03  d E =-.139370E-35  mag=    32.0000
  in kB     -13.78543   -13.69091   -14.25403    -0.17251     6.12896    -3.48188
  largest force 17.9 meV/Å
```

The last point's cell, positions and forces are:

```
  volume of cell :      430.55
      direct lattice vectors                 reciprocal lattice vectors
    -4.997813217 -0.021616273  0.220177660    -0.198624867 -0.113204245  0.022086519
     2.478821516 -4.349023771  0.001251531     0.002865465 -0.228291157  0.042630372
     0.093092961  3.672924596 19.662728868     0.002223963  0.001282160  0.050607609

 POSITION                                       TOTAL-FORCE (eV/Angst)
 -----------------------------------------------------------------------------------
      1.60255     -2.95184      1.20841        -0.001922      0.000719      0.001031
      2.04709     -1.83673     11.03932        -0.001835     -0.001692      0.001064
     -2.71796      1.04364     11.17794        -0.001121     -0.000684      0.000228
     -1.75924      0.79001     18.61371         0.002018     -0.000759     -0.001153
     -4.02845      2.25413     18.67575         0.001922     -0.000719     -0.001031
     -0.31482     -0.19125     11.09895        -0.000201     -0.001007      0.001229
      0.91858     -1.70423     13.21014        -0.010171     -0.001093      0.008307
     -3.09402      0.66085     16.55522         0.002561     -0.000088      0.001000
     -1.04619      2.44268     16.41325         0.001003      0.005814     -0.002159
     -2.06764     -0.02740     13.29380        -0.008177      0.004184      0.004865
      0.45776      0.88587     13.19503         0.000505      0.002071     -0.000511
     -1.08740     -1.03108     16.48267        -0.001811     -0.002234      0.006094
     -4.47299      1.13901      8.84484         0.001835      0.001692     -0.001064
     -3.27680      0.14678      1.34047        -0.000903     -0.002447     -0.001829
     -0.66665     -1.48772      1.27045        -0.002018      0.000759      0.001153
      0.29206     -1.74135      8.70621         0.001121      0.000684     -0.000228
     -2.11108     -0.50646      8.78521         0.000201      0.001007     -0.001229
      0.85090     -0.84449     18.54369         0.000903      0.002447      0.001829
      0.66812     -1.35857      3.32894        -0.002561      0.000088     -0.001000
     -3.34448      1.00652      6.67402         0.010171      0.001093     -0.008307
     -0.35826     -0.67031      6.59036         0.008177     -0.004184     -0.004865
     -1.37971     -3.14040      3.47091        -0.001003     -0.005814      0.002159
     -1.33850      0.33336      3.40148         0.001811      0.002234     -0.006094
     -2.88365     -1.58358      6.68913        -0.000505     -0.002071      0.000511
     -2.55230     -0.74293     17.69112         0.005807      0.001236     -0.004361
      1.39359     -0.31820     12.02678        -0.005313      0.001886      0.000037
     -1.12561      1.14144     12.21366        -0.007150      0.001019      0.002323
     -2.51615      2.14042     17.50288        -0.000483     -0.005253     -0.001803
     -3.81949     -0.37951      7.85738         0.005313     -0.001886     -0.000037
      0.12640      0.04522      2.19303        -0.005807     -0.001236      0.004361
      0.09025     -2.83814      2.38128         0.000483      0.005253      0.001803
     -1.30029     -1.83916      7.67049         0.007150     -0.001019     -0.002323
      0.07184      0.76447     19.43536         0.001764     -0.002390     -0.002585
     -1.20783     -1.79151     10.28030         0.002039      0.000052     -0.000667
     -1.21807      1.09379      9.60386        -0.002039     -0.000052      0.000667
     -2.49774     -1.46218      0.44880        -0.001764      0.002390      0.002585
     -3.46441      2.60710     14.22900         0.013001     -0.006850     -0.010189
     -0.14956      0.72204     15.48439         0.009194     -0.006223     -0.007613
     -2.27634     -1.41976      4.39977        -0.009194      0.006223      0.007613
      1.03851     -3.30482      5.65516        -0.013001      0.006850      0.010189
 -----------------------------------------------------------------------------------
    total drift:                                0.000000      0.000000      0.000000
```

The levels, in eV, are:

```
on the mesh  k = 0.2000 0.4000 0.0000  spin 1  highest filled 4.8988  lowest empty 6.5522
on the mesh  k = -0.4000 0.4000 0.0000  spin 2  highest filled 4.1804  lowest empty 6.3700
```

The gap is 6.3700 − 4.8988 = 1.4712 eV.

The table follows the longest of each kind of bond that the unstrained crystal has, which are the contacts within 1.2 times an atom's nearest distance and under 1 Å longer than the sum of the covalent radii, or else under 1.1 times that sum, counting only a cation's distances to anions. Together, the steps are:

| strain (%) | stress (GPa) | energy (meV/atom) | volume (Å³/atom) | space group | gap on the mesh (eV) | cell's moment (μB) | largest atom's moment (μB) | longest Hg–O (Å) | longest Mn–O (Å) | longest Ni–O (Å) |
| --- | --- | --- | --- | --- | --- | --- | --- | --- | --- | --- |
| 0.00 | 0.000 | 0.00 | 10.601 | R-3c | 1.728 | 32.00 | 2.68 | 2.556 | 1.931 | 2.152 |
| 5.33 | 1.505 | 2.58 | 10.627 | P-1 | 1.678 | 32.00 | 2.68 | 2.778 | 1.942 | 2.188 |
| 10.68 | 3.411 | 11.26 | 10.700 | P-1 | 1.593 | 32.00 | 2.67 | 3.049 | 1.956 | 2.244 |
| 16.02 | -0.705 | 18.29 | 10.764 | P-1 | 1.471 | 32.00 | 2.68 | 3.978 | 1.960 | 2.177 |

In the relaxed steps the other five stresses stay within 0.026 GPa of the unstrained cell's. The first step's rise in stress over its strain is 28.2 GPa, where the elastic tensor, calculated separately, gives 26.9 for a very small one. The work of a step is the mean of stress times volume at its two ends, times its logarithmic strain, summed over the components. Up to step 2 that comes to 11.4 meV per atom, against a rise in energy of 11.3.

The highest stress is 3.41 GPa, at step 2, so the peak lies at a strain between 5.3 and 16.0%. The curve doesn't bend steadily downwards before it, so the steps set no upper limit, and the strength is at least that. At step 3 the bond that has stretched most in proportion, which need not be the longest, is Hg–O, from 2.56 Å at rest to 3.98.

### All the loads

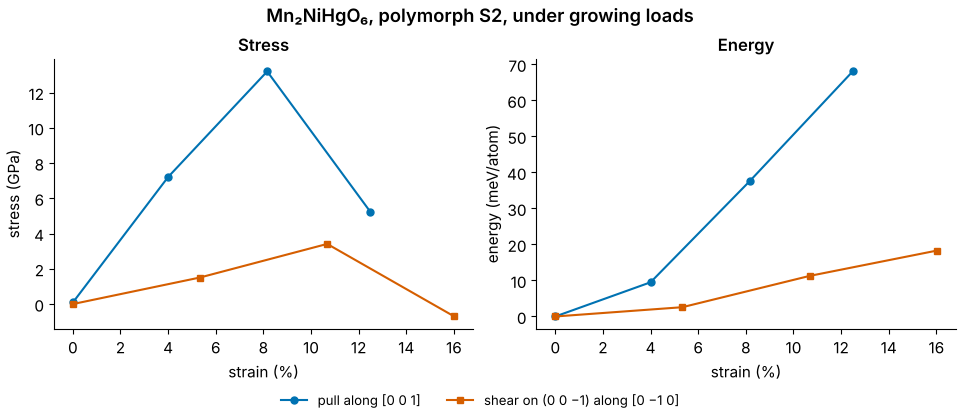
The stress (left) and the energy (right) of polymorph S2 along each load, with the other strains and the atoms relaxed at every step. A curve's peak, which lies near its highest point, is its ideal strength.

These strengths are for a perfect crystal at 0 K, with its symmetry kept, and along these loads alone. The weakest direction may be another, and vibrations and flaws would lower them all. Their ranges come from the steps' size alone, and leave out the k-mesh and the functional's error.

## Vibrations at the zone centre, in DFT: polymorph S2 of Mn2NiHgO6

### The relaxed cell

A calculation with spin can converge on a state that isn't the lowest. With a U, here 5.79 eV on Mn and 5.65 eV on Ni, several fillings of a partly filled shell can each be self-consistent too. So a single point in r²SCAN+rVV10+U came before the relaxation, on a coarse k-mesh and with scf.lower_state_search set to standard. At that setting our DFT code can try other magnetic orders of the same cell and keep a lower one. It doesn't always try any, and no setting proves that a state is the lowest.

That run ended at an energy of -123507.5926 eV, with a net moment of 32.00 μB in its cell. The magnetic atoms kept the relative signs that they started with. The relaxed cell has a net moment of 32.00 μB, with parallel moments on 8 Mn and 4 Ni. The table has each atom that was given a starting moment or ended either run with at least 0.3 μB. These moments needn't add up to the cell's.

| Atom | Start (μB) | After the single point (μB) | Relaxed (μB) |
|---|---:|---:|---:|
| Mn1 | 3.23 | 3.31 | 3.31 |
| Mn2 | 3.23 | 3.31 | 3.31 |
| Mn3 | 3.23 | 3.14 | 3.13 |
| Mn4 | 3.23 | 3.14 | 3.13 |
| Mn5 | 3.23 | 3.31 | 3.31 |
| Mn6 | 3.23 | 3.31 | 3.31 |
| Mn7 | 3.23 | 3.14 | 3.13 |
| Mn8 | 3.23 | 3.14 | 3.13 |
| Ni1 | 1.72 | 1.72 | 1.72 |
| Ni2 | 1.72 | 1.72 | 1.72 |
| Ni3 | 1.72 | 1.72 | 1.72 |
| Ni4 | 1.72 | 1.72 | 1.72 |

Frequencies are curvatures of the energy at its minimum, and a low one moves a lot with a small error in the structure. So the cell and the atoms were relaxed again with the settings that give the forces: r²SCAN+rVV10 with a Hubbard U of 5.79 eV on Mn and 5.65 eV on Ni in our DFT code, with projector-augmented waves up to 500 eV and a mesh of 7×7×2 k-points through Γ. All the runs here are without spin–orbit coupling. Our DFT code's steps follow, between which the energy can also shift slightly as the basis follows the cell. The aim was forces under 0.004 eV/Å and stresses under 0.01 GPa.

| Step | Energy above the lowest (meV/atom) | Largest force component (eV/Å) | Pressure (GPa) |
| --- | --- | --- | --- |
| 1 | 0.194 | 0.1429 | -0.609 |
| 2 | 0.059 | 0.0177 | -0.424 |
| 3 | 0.003 | 0.0078 | -0.095 |
| 4 | 0.000 | 0.0022 | -0.011 |
| 5 | 0.000 | 0.0007 | -0.003 |

The volume went from 10.971 to 10.928 Å³ per atom. The total energy at rest is -3087.6898 eV per atom, which compares only with runs of the same build and settings and the same U. The space group is R-3c and the point group -3m. The gap on this mesh is 1.02 eV. The primitive cell that it returned, averaged over that symmetry, has these vectors, as rows in Å. They fix the Cartesian axes x, y and z of every tensor below:

```
 -2.5520    4.4202    0.0000
  2.5520    4.4202    0.0000
  0.0000    2.9468  -19.3744
```

The conventional cell, to whose axes a, b and c the modes' labels refer, is:

```
 5.1041   0.0000   0.0000
-2.5520   4.4202   0.0000
 0.0000   0.0000  58.1232
```

| Atom | Fractional coordinates in the primitive cell | Moment (μB) |
| --- | --- | --- |
| O1 | 0.37521 0.98726 0.93891 | -0.17 |
| O2 | 0.19862 0.48726 0.43891 | -0.17 |
| O3 | 0.48726 0.87521 0.43891 | -0.17 |
| O4 | 0.01274 0.30138 0.06109 | -0.17 |
| O5 | 0.62479 0.01274 0.06109 | -0.17 |
| O6 | 0.87521 0.19862 0.43891 | -0.17 |
| O7 | 0.50392 0.29069 0.32698 | -0.23 |
| O8 | 0.20931 0.99608 0.17302 | -0.23 |
| O9 | 0.99608 0.62159 0.17302 | -0.23 |
| O10 | 0.29069 0.87841 0.32698 | -0.23 |
| O11 | 0.87841 0.50392 0.32698 | -0.23 |
| O12 | 0.62159 0.20931 0.17302 | -0.23 |
| O13 | 0.80138 0.51274 0.56109 | -0.17 |
| O14 | 0.69862 0.37521 0.93891 | -0.17 |
| O15 | 0.98726 0.69862 0.93891 | -0.17 |
| O16 | 0.51274 0.12479 0.56109 | -0.17 |
| O17 | 0.12479 0.80138 0.56109 | -0.17 |
| O18 | 0.30138 0.62479 0.06109 | -0.17 |
| O19 | 0.79069 0.00392 0.82698 | -0.23 |
| O20 | 0.49608 0.70931 0.67302 | -0.23 |
| O21 | 0.70931 0.12159 0.67302 | -0.23 |
| O22 | 0.00392 0.37841 0.82698 | -0.23 |
| O23 | 0.37841 0.79069 0.82698 | -0.23 |
| O24 | 0.12159 0.49608 0.67302 | -0.23 |
| Mn1 | 0.96324 0.96324 0.11028 | 3.31 |
| Mn2 | 0.53676 0.53676 0.38972 | 3.31 |
| Mn3 | 0.20733 0.20733 0.37801 | 3.13 |
| Mn4 | 0.29267 0.29267 0.12199 | 3.13 |
| Mn5 | 0.46324 0.46324 0.61028 | 3.31 |
| Mn6 | 0.03676 0.03676 0.88972 | 3.31 |
| Mn7 | 0.70733 0.70733 0.87801 | 3.13 |
| Mn8 | 0.79267 0.79267 0.62199 | 3.13 |
| Ni1 | 0.66148 0.66148 0.01556 | 1.72 |
| Ni2 | 0.83852 0.83852 0.48444 | 1.72 |
| Ni3 | 0.16148 0.16148 0.51556 | 1.72 |
| Ni4 | 0.33852 0.33852 0.98444 | 1.72 |
| Hg1 | 0.90740 0.90740 0.27781 | -0.02 |
| Hg2 | 0.59260 0.59260 0.22219 | -0.02 |
| Hg3 | 0.40740 0.40740 0.77781 | -0.02 |
| Hg4 | 0.09260 0.09260 0.72219 | -0.02 |

The spins are collinear and parallel, with 32.0 μB in the cell: parallel moments on 8 Mn and 4 Ni; started from the lowest order of the magnetic calculations.

The U is the same as in the magnetic calculations, where it is calculated by linear response. A U belongs to its program's projectors, so this one is our DFT code's alone.

### Displaced cells and force constants

Each atom that symmetry doesn't relate to an earlier one was moved by 0.015 Å, in as many directions as its site's symmetry needs, and in both senses unless symmetry turns one into the other. That takes 20 cells, where there would be 240 without symmetry. Our DFT code returned these energies in eV (at zero smearing) and forces along x, y and z in eV/Å, with the shifts in Å:

```
at rest; energy -123507.593218
O1 0.00009 0.00002 0.00012
O2 0.00004 0.00006 0.00013
O3 -0.00009 0.00002 0.00012
O4 0.00004 -0.00006 -0.00013
O5 -0.00009 -0.00002 -0.00012
O6 0.00004 -0.00007 0.00011
O7 0.00023 -0.00011 -0.00003
O8 0.00023 0.00011 0.00003
O9 -0.00021 0.00014 0.00002
O10 -0.00002 0.00025 -0.00003
O11 -0.00021 -0.00014 -0.00002
O12 -0.00002 -0.00025 0.00003
O13 -0.00004 -0.00006 -0.00013
O14 -0.00004 -0.00007 0.00011
O15 -0.00004 0.00006 0.00013
O16 0.00009 -0.00002 -0.00012
O17 -0.00004 0.00007 -0.00011
O18 0.00004 0.00007 -0.00011
O19 -0.00023 -0.00011 -0.00003
O20 -0.00023 0.00011 0.00003
O21 0.00002 -0.00025 0.00003
O22 0.00021 -0.00014 -0.00002
O23 0.00002 0.00025 -0.00003
O24 0.00021 0.00014 0.00002
Mn1 0.00000 0.00000 0.00002
Mn2 0.00000 0.00000 -0.00002
Mn3 0.00000 0.00000 -0.00009
Mn4 0.00000 0.00000 0.00009
Mn5 0.00000 0.00000 0.00002
Mn6 0.00000 0.00000 -0.00002
Mn7 0.00000 0.00000 -0.00009
Mn8 0.00000 0.00000 0.00009
Ni1 0.00000 0.00000 -0.00021
Ni2 0.00000 0.00000 0.00021
Ni3 0.00000 0.00000 -0.00021
Ni4 0.00000 0.00000 0.00021
Hg1 0.00000 0.00000 -0.00072
Hg2 0.00000 0.00000 0.00072
Hg3 0.00000 0.00000 -0.00072
Hg4 0.00000 0.00000 0.00072

O1 moved by -0.00750 0.01299 0.00000; energy -123507.591929
O1 0.08912 -0.14634 0.03566
O2 0.00025 -0.00002 -0.00044
O3 -0.00010 0.00022 -0.00044
O4 -0.00192 -0.00398 0.00217
O5 -0.00165 0.00641 -0.00963
O6 -0.00018 -0.00018 -0.00048
O7 0.00041 -0.00019 -0.00061
O8 -0.00017 0.00162 -0.00088
O9 0.00045 0.00007 -0.00081
O10 -0.00004 0.00048 -0.00068
O11 -0.00038 -0.00029 -0.00061
O12 0.00044 -0.00012 -0.00036
O13 0.00009 0.00006 -0.00062
O14 0.00048 0.00988 0.00157
O15 -0.02152 0.01191 0.00200
O16 0.00016 0.00022 -0.00067
O17 -0.00029 0.00005 -0.00071
O18 0.00440 0.00067 0.00391
O19 -0.00691 -0.00072 0.00806
O20 -0.00015 -0.00013 -0.00085
O21 -0.00010 0.00005 -0.00179
O22 -0.00001 0.00084 0.00407
O23 -0.00337 0.00778 -0.00999
O24 0.00037 0.00035 0.00042
Mn1 0.00099 -0.00221 -0.00054
Mn2 0.00006 0.00000 0.00060
Mn3 -0.00001 -0.00002 0.00049
Mn4 -0.00229 -0.00062 0.00036
Mn5 0.00080 -0.00013 0.00061
Mn6 -0.02399 0.05136 -0.03304
Mn7 -0.03623 0.02210 0.00914
Mn8 -0.00069 -0.00028 0.00063
Ni1 -0.00472 0.01073 -0.00059
Ni2 0.00003 -0.00005 0.00128
Ni3 0.00001 0.00007 0.00091
Ni4 0.00262 0.03048 -0.01194
Hg1 -0.00004 0.00004 0.00052
Hg2 0.00016 0.00010 0.00191
Hg3 0.00381 -0.00157 -0.00017
Hg4 0.00010 0.00133 0.00157

O1 moved by 0.00750 -0.01299 0.00000; energy -123507.591910
O1 -0.09064 0.14987 -0.03927
O2 -0.00017 0.00013 0.00071
O3 -0.00007 -0.00020 0.00071
O4 0.00191 0.00383 -0.00239
O5 0.00152 -0.00653 0.00934
O6 0.00026 0.00003 0.00075
O7 0.00006 -0.00003 0.00058
O8 0.00064 -0.00140 0.00096
O9 -0.00085 0.00022 0.00087
O10 0.00002 0.00002 0.00067
O11 -0.00005 0.00000 0.00061
O12 -0.00050 -0.00039 0.00047
O13 -0.00019 -0.00017 0.00041
O14 -0.00021 -0.00999 -0.00158
O15 0.02067 -0.01165 -0.00179
O16 0.00001 -0.00026 0.00045
O17 0.00023 0.00010 0.00050
O18 -0.00428 -0.00044 -0.00405
O19 0.00669 -0.00002 -0.00740
O20 -0.00034 0.00036 0.00095
O21 0.00013 -0.00057 0.00188
O22 0.00016 -0.00123 -0.00413
O23 0.00360 -0.00722 0.00987
O24 0.00007 -0.00005 -0.00037
Mn1 -0.00100 0.00222 0.00054
Mn2 -0.00006 0.00000 -0.00067
Mn3 0.00000 0.00002 -0.00071
Mn4 0.00228 0.00063 -0.00025
Mn5 -0.00081 0.00013 -0.00061
Mn6 0.02719 -0.05561 0.03622
Mn7 0.03493 -0.02194 -0.00809
Mn8 0.00070 0.00028 -0.00047
Ni1 0.00402 -0.01061 -0.00024
Ni2 -0.00002 0.00004 -0.00092
Ni3 -0.00002 -0.00007 -0.00137
Ni4 -0.00174 -0.02961 0.01189
Hg1 0.00004 -0.00004 -0.00202
Hg2 -0.00017 -0.00010 -0.00052
Hg3 -0.00392 0.00158 -0.00129
Hg4 -0.00010 -0.00135 -0.00023

O1 moved by 0.00750 0.01299 0.00000; energy -123507.591840
O1 -0.10005 -0.15540 0.07702
O2 0.00025 -0.00006 -0.00051
O3 -0.00011 0.00025 -0.00050
O4 0.00309 -0.00379 -0.00474
O5 -0.00393 0.00327 -0.00657
O6 -0.00016 -0.00020 -0.00050
O7 0.00045 -0.00019 -0.00068
O8 0.00011 0.00181 -0.00032
O9 -0.00040 -0.00018 -0.00103
O10 -0.00003 0.00047 -0.00068
O11 -0.00041 -0.00031 -0.00071
O12 0.00028 -0.00018 -0.00077
O13 0.00014 -0.00010 -0.00070
O14 0.02079 0.01200 -0.00244
O15 0.00000 0.00968 -0.00055
O16 0.00006 0.00019 -0.00071
O17 -0.00018 -0.00001 -0.00070
O18 0.00191 0.00468 0.00640
O19 -0.00762 0.00226 0.00939
O20 0.00010 0.00006 -0.00075
O21 0.00018 -0.00012 -0.00080
O22 0.00586 -0.00525 0.00455
O23 0.00255 0.00570 -0.01642
O24 -0.00008 -0.00004 -0.00066
Mn1 0.00173 0.00006 0.00091
Mn2 0.00000 0.00002 0.00066
Mn3 0.00002 -0.00001 0.00054
Mn4 -0.00094 -0.00224 0.00086
Mn5 0.00002 -0.00002 0.00068
Mn6 0.00734 0.04049 -0.02210
Mn7 0.02972 0.03074 -0.02210
Mn8 0.00004 -0.00023 0.00068
Ni1 0.00970 0.00983 0.00446
Ni2 0.00001 0.00000 0.00138
Ni3 -0.00001 0.00000 0.00098
Ni4 0.02978 0.04737 -0.02583
Hg1 -0.00003 -0.00004 0.00064
Hg2 -0.00012 0.00010 0.00202
Hg3 -0.00040 -0.00070 -0.00164
Hg4 0.00033 0.00008 0.00123

O1 moved by -0.00750 -0.01299 0.00000; energy -123507.591861
O1 0.09804 0.15138 -0.07506
O2 -0.00017 0.00017 0.00077
O3 -0.00006 -0.00022 0.00077
O4 -0.00303 0.00365 0.00452
O5 0.00376 -0.00340 0.00640
O6 0.00024 0.00006 0.00077
O7 0.00002 -0.00003 0.00064
O8 0.00035 -0.00157 0.00038
O9 -0.00002 0.00046 0.00108
O10 0.00000 0.00004 0.00066
O11 -0.00002 0.00002 0.00070
O12 -0.00032 -0.00034 0.00086
O13 -0.00024 0.00000 0.00048
O14 -0.02140 -0.01229 0.00248
O15 0.00006 -0.00983 0.00061
O16 0.00012 -0.00023 0.00048
O17 0.00012 0.00017 0.00049
O18 -0.00192 -0.00459 -0.00655
O19 0.00736 -0.00267 -0.00912
O20 -0.00058 0.00016 0.00083
O21 -0.00015 -0.00039 0.00086
O22 -0.00573 0.00503 -0.00430
O23 -0.00244 -0.00512 0.01669
O24 0.00052 0.00034 0.00071
Mn1 -0.00172 -0.00006 -0.00093
Mn2 0.00000 -0.00001 -0.00072
Mn3 -0.00002 0.00000 -0.00075
Mn4 0.00094 0.00224 -0.00074
Mn5 -0.00003 0.00002 -0.00065
Mn6 -0.00662 -0.04096 0.02242
Mn7 -0.03055 -0.03053 0.02269
Mn8 -0.00003 0.00024 -0.00050
Ni1 -0.01006 -0.00968 -0.00516
Ni2 0.00000 -0.00001 -0.00102
Ni3 0.00001 0.00000 -0.00144
Ni4 -0.02663 -0.04257 0.02307
Hg1 0.00003 0.00004 -0.00213
Hg2 0.00011 -0.00010 -0.00063
Hg3 0.00038 0.00067 0.00017
Hg4 -0.00033 -0.00007 0.00016

O1 moved by 0.00000 0.00226 -0.01483; energy -123507.591760
O1 -0.03800 -0.09024 0.18243
O2 0.00071 -0.00024 -0.00184
O3 -0.00014 0.00074 -0.00181
O4 0.00664 0.00011 -0.00666
O5 -0.00357 0.01002 -0.00966
O6 -0.00061 -0.00047 -0.00185
O7 0.00090 -0.00038 -0.00209
O8 -0.00127 -0.00085 -0.00315
O9 0.00010 -0.00023 -0.00171
O10 -0.00015 0.00105 -0.00222
O11 -0.00076 -0.00063 -0.00205
O12 0.00045 0.00034 -0.00190
O13 0.00056 -0.00030 -0.00203
O14 0.00015 0.00009 0.01009
O15 -0.00437 0.00511 0.01035
O16 0.00005 0.00067 -0.00206
O17 -0.00066 -0.00027 -0.00207
O18 -0.00169 -0.00605 -0.00555
O19 0.00506 -0.00108 0.00269
O20 0.00039 -0.00036 -0.00227
O21 -0.00029 0.00091 -0.00271
O22 -0.00206 0.00559 0.00228
O23 0.00670 0.01774 -0.02152
O24 -0.00027 -0.00031 -0.00207
Mn1 0.00113 -0.00011 0.00229
Mn2 0.00006 0.00002 0.00213
Mn3 -0.00005 -0.00004 0.00191
Mn4 0.00060 0.00050 0.00222
Mn5 0.00017 0.00010 0.00236
Mn6 -0.01087 0.02321 -0.06424
Mn7 0.02615 0.00812 -0.06077
Mn8 -0.00005 -0.00042 0.00219
Ni1 -0.00117 0.00131 -0.01572
Ni2 0.00001 0.00000 0.00392
Ni3 -0.00001 0.00002 0.00352
Ni4 0.01495 0.02455 -0.03081
Hg1 -0.00007 0.00014 0.00362
Hg2 0.00038 0.00002 0.00499
Hg3 0.00095 0.00078 0.00519
Hg4 -0.00007 0.00081 0.00462

O1 moved by 0.00000 -0.00226 0.01483; energy -123507.591750
O1 0.03991 0.09163 -0.18471
O2 -0.00063 0.00036 0.00211
O3 -0.00003 -0.00072 0.00209
O4 -0.00636 -0.00026 0.00645
O5 0.00330 -0.00991 0.00922
O6 0.00069 0.00032 0.00212
O7 -0.00043 0.00017 0.00207
O8 0.00171 0.00107 0.00318
O9 -0.00052 0.00051 0.00178
O10 0.00013 -0.00055 0.00221
O11 0.00033 0.00034 0.00206
O12 -0.00049 -0.00086 0.00201
O13 -0.00067 0.00019 0.00183
O14 0.00017 -0.00027 -0.01034
O15 0.00415 -0.00503 -0.01046
O16 0.00012 -0.00072 0.00184
O17 0.00061 0.00042 0.00186
O18 0.00173 0.00622 0.00534
O19 -0.00536 0.00042 -0.00242
O20 -0.00087 0.00059 0.00237
O21 0.00031 -0.00144 0.00280
O22 0.00208 -0.00601 -0.00206
O23 -0.00698 -0.01794 0.02238
O24 0.00071 0.00061 0.00213
Mn1 -0.00112 0.00008 -0.00232
Mn2 -0.00006 -0.00001 -0.00221
Mn3 0.00004 0.00004 -0.00213
Mn4 -0.00060 -0.00048 -0.00216
Mn5 -0.00018 -0.00010 -0.00235
Mn6 0.01232 -0.02529 0.06593
Mn7 -0.02882 -0.00812 0.06301
Mn8 0.00005 0.00042 -0.00203
Ni1 -0.00021 -0.00110 0.01411
Ni2 -0.00001 -0.00001 -0.00357
Ni3 0.00001 -0.00001 -0.00399
Ni4 -0.01385 -0.02280 0.03053
Hg1 0.00006 -0.00014 -0.00513
Hg2 -0.00037 -0.00001 -0.00362
Hg3 -0.00100 -0.00081 -0.00666
Hg4 0.00009 -0.00081 -0.00326

O7 moved by -0.00750 0.01299 0.00000; energy -123507.591724
O1 0.00007 -0.00016 0.00065
O2 -0.00344 0.00755 0.01125
O3 -0.00204 -0.00287 -0.00237
O4 0.00033 -0.00041 0.00034
O5 -0.00003 -0.00029 0.00057
O6 0.00014 0.00634 -0.00286
O7 0.08287 -0.18099 -0.05108
O8 -0.00071 0.00125 0.00110
O9 0.00090 0.00091 -0.00235
O10 -0.00564 0.01444 -0.00785
O11 -0.00973 0.03151 -0.00159
O12 0.00029 -0.00389 0.00387
O13 0.00003 -0.00014 0.00017
O14 -0.00022 0.00003 0.00069
O15 0.00015 0.00015 0.00064
O16 -0.00022 0.00143 0.00167
O17 0.00061 -0.00051 0.00014
O18 -0.00016 0.00018 0.00072
O19 -0.00003 -0.00003 0.00057
O20 -0.00027 0.00004 0.00052
O21 0.00004 -0.00047 0.00053
O22 0.00004 -0.00001 0.00056
O23 -0.00002 0.00005 0.00055
O24 0.00039 0.00020 0.00066
Mn1 0.00078 -0.00010 -0.00089
Mn2 0.00642 0.05126 -0.01560
Mn3 -0.03754 0.08084 0.04839
Mn4 -0.00221 0.00060 -0.00004
Mn5 0.00025 0.00062 -0.00077
Mn6 0.00003 0.00001 -0.00062
Mn7 0.00000 -0.00003 -0.00065
Mn8 -0.00063 0.00013 -0.00043
Ni1 0.00002 -0.00011 -0.00123
Ni2 -0.00097 -0.00352 -0.00021
Ni3 -0.00276 0.00116 -0.00105
Ni4 0.00003 0.00005 -0.00085
Hg1 -0.03041 -0.00752 0.01718
Hg2 0.00363 0.00234 0.00211
Hg3 0.00001 0.00001 -0.00192
Hg4 -0.00001 -0.00004 -0.00050

O7 moved by 0.00750 -0.01299 0.00000; energy -123507.591703
O1 0.00010 0.00022 -0.00044
O2 0.00343 -0.00750 -0.01103
O3 0.00215 0.00326 0.00252
O4 -0.00027 0.00030 -0.00062
O5 -0.00014 0.00026 -0.00082
O6 0.00031 -0.00715 0.00233
O7 -0.08462 0.18570 0.05740
O8 0.00112 -0.00102 -0.00104
O9 -0.00132 -0.00058 0.00243
O10 0.00546 -0.01441 0.00801
O11 0.00971 -0.03096 0.00164
O12 -0.00034 0.00347 -0.00401
O13 -0.00013 0.00004 -0.00045
O14 0.00015 -0.00017 -0.00051
O15 -0.00023 -0.00002 -0.00040
O16 0.00038 -0.00146 -0.00196
O17 -0.00068 0.00067 -0.00041
O18 0.00026 -0.00003 -0.00095
O19 -0.00043 -0.00019 -0.00064
O20 -0.00019 0.00017 -0.00049
O21 -0.00001 -0.00003 -0.00053
O22 0.00038 -0.00027 -0.00063
O23 0.00007 0.00047 -0.00065
O24 0.00004 0.00009 -0.00066
Mn1 -0.00084 0.00010 0.00098
Mn2 -0.00589 -0.04953 0.01385
Mn3 0.03941 -0.08724 -0.05316
Mn4 0.00225 -0.00066 0.00025
Mn5 -0.00025 -0.00060 0.00084
Mn6 -0.00003 -0.00002 0.00061
Mn7 0.00000 0.00003 0.00049
Mn8 0.00062 -0.00012 0.00065
Ni1 -0.00002 0.00011 0.00086
Ni2 0.00099 0.00355 0.00068
Ni3 0.00279 -0.00115 0.00079
Ni4 -0.00003 -0.00005 0.00131
Hg1 0.02927 0.00691 -0.01819
Hg2 -0.00347 -0.00219 -0.00057
Hg3 0.00000 -0.00001 0.00053
Hg4 0.00001 0.00003 0.00200

O7 moved by 0.00750 0.01299 0.00000; energy -123507.591764
O1 0.00010 0.00006 0.00002
O2 0.00246 0.00559 -0.00683
O3 -0.00270 0.00540 0.00388
O4 0.00002 0.00006 -0.00030
O5 0.00021 -0.00004 -0.00003
O6 0.00105 -0.00256 0.00415
O7 -0.07672 -0.18034 0.03018
O8 0.00096 0.00132 0.00122
O9 0.00099 -0.00101 -0.00008
O10 0.01768 0.02706 -0.00465
O11 0.00528 0.02330 -0.00004
O12 -0.00420 -0.00300 -0.00340
O13 0.00025 -0.00043 -0.00054
O14 -0.00001 -0.00007 -0.00005
O15 -0.00008 0.00004 -0.00002
O16 0.00007 0.00174 0.00021
O17 0.00023 -0.00051 -0.00029
O18 0.00016 0.00033 -0.00042
O19 -0.00027 -0.00012 -0.00015
O20 -0.00008 0.00011 -0.00015
O21 -0.00005 -0.00026 -0.00008
O22 0.00023 -0.00018 -0.00016
O23 0.00003 0.00031 -0.00019
O24 0.00019 0.00006 -0.00009
Mn1 -0.00052 -0.00035 0.00028
Mn2 0.03881 0.06048 -0.03598
Mn3 -0.00434 0.06530 0.02508
Mn4 -0.00037 -0.00229 0.00069
Mn5 -0.00001 0.00028 -0.00010
Mn6 -0.00002 0.00002 0.00013
Mn7 0.00002 -0.00001 0.00003
Mn8 -0.00026 0.00003 0.00031
Ni1 0.00009 0.00003 0.00011
Ni2 -0.00078 -0.00346 -0.00065
Ni3 -0.00285 0.00187 -0.00089
Ni4 -0.00005 0.00001 0.00048
Hg1 0.02326 -0.00490 -0.01683
Hg2 0.00124 0.00610 0.00459
Hg3 0.00002 0.00001 -0.00045
Hg4 -0.00002 -0.00001 0.00100

O7 moved by -0.00750 -0.01299 0.00000; energy -123507.591782
O1 0.00007 -0.00001 0.00020
O2 -0.00253 -0.00533 0.00718
O3 0.00287 -0.00497 -0.00427
O4 0.00005 -0.00018 0.00002
O5 -0.00038 0.00000 -0.00022
O6 -0.00065 0.00202 -0.00405
O7 0.07483 0.17713 -0.02492
O8 -0.00051 -0.00115 -0.00120
O9 -0.00141 0.00126 0.00021
O10 -0.01688 -0.02669 0.00454
O11 -0.00582 -0.02300 0.00008
O12 0.00415 0.00255 0.00332
O13 -0.00035 0.00031 0.00027
O14 -0.00006 -0.00007 0.00023
O15 0.00001 0.00009 0.00026
O16 0.00010 -0.00175 -0.00049
O17 -0.00029 0.00065 0.00002
O18 -0.00007 -0.00018 0.00020
O19 -0.00019 -0.00009 0.00008
O20 -0.00039 0.00010 0.00019
O21 0.00007 -0.00024 0.00010
O22 0.00018 -0.00010 0.00010
O23 0.00002 0.00021 0.00010
O24 0.00024 0.00023 0.00010
Mn1 0.00047 0.00035 -0.00020
Mn2 -0.03727 -0.05634 0.03207
Mn3 0.00513 -0.06784 -0.02697
Mn4 0.00044 0.00225 -0.00047
Mn5 0.00001 -0.00027 0.00017
Mn6 0.00001 -0.00003 -0.00014
Mn7 -0.00002 0.00001 -0.00020
Mn8 0.00025 -0.00003 -0.00010
Ni1 -0.00009 -0.00003 -0.00049
Ni2 0.00079 0.00342 0.00113
Ni3 0.00279 -0.00182 0.00062
Ni4 0.00005 0.00000 -0.00003
Hg1 -0.02439 0.00537 0.01592
Hg2 -0.00125 -0.00580 -0.00290
Hg3 -0.00001 -0.00001 -0.00096
Hg4 0.00002 0.00001 0.00049

O7 moved by 0.00000 0.00226 -0.01483; energy -123507.591981
O1 0.00015 0.00072 -0.00182
O2 0.01669 -0.00074 -0.01956
O3 0.00111 -0.00935 0.00120
O4 -0.00062 0.00076 -0.00216
O5 -0.00015 0.00091 -0.00221
O6 0.00420 0.00295 0.00155
O7 -0.08096 -0.01767 0.16503
O8 0.00035 -0.00096 -0.00114
O9 -0.00235 0.00128 0.00278
O10 0.00084 0.00187 0.01435
O11 0.00726 0.00388 0.01528
O12 0.00292 0.00554 -0.01663
O13 0.00079 -0.00010 -0.00197
O14 0.00062 -0.00044 -0.00196
O15 -0.00072 -0.00022 -0.00178
O16 0.00062 0.00099 -0.00299
O17 -0.00078 -0.00075 -0.00168
O18 0.00182 0.00020 -0.00256
O19 -0.00092 -0.00038 -0.00210
O20 0.00044 -0.00009 -0.00206
O21 -0.00008 0.00053 -0.00199
O22 0.00078 -0.00062 -0.00209
O23 0.00017 0.00100 -0.00216
O24 -0.00029 -0.00026 -0.00198
Mn1 -0.00446 0.00034 0.00310
Mn2 0.02090 0.03790 -0.07124
Mn3 0.00734 -0.02088 -0.06991
Mn4 0.00307 -0.00304 0.00291
Mn5 -0.00043 -0.00055 0.00210
Mn6 -0.00009 -0.00001 0.00214
Mn7 0.00002 0.00003 0.00190
Mn8 0.00046 -0.00015 0.00221
Ni1 0.00004 0.00029 0.00366
Ni2 0.00282 -0.00046 0.00456
Ni3 -0.00126 -0.00062 0.00287
Ni4 -0.00009 -0.00014 0.00404
Hg1 0.02327 0.00248 -0.01725
Hg2 -0.00341 -0.00426 -0.01095
Hg3 0.00001 0.00002 0.00351
Hg4 -0.00005 0.00001 0.00498

O7 moved by 0.00000 -0.00226 0.01483; energy -123507.592004
O1 0.00002 -0.00068 0.00205
O2 -0.01589 0.00079 0.01902
O3 -0.00105 0.00967 -0.00123
O4 0.00070 -0.00089 0.00193
O5 -0.00001 -0.00097 0.00200
O6 -0.00404 -0.00325 -0.00156
O7 0.07924 0.01479 -0.16073
O8 0.00010 0.00123 0.00124
O9 0.00198 -0.00105 -0.00273
O10 -0.00107 -0.00167 -0.01414
O11 -0.00770 -0.00412 -0.01510
O12 -0.00305 -0.00617 0.01710
O13 -0.00089 0.00000 0.00174
O14 -0.00069 0.00030 0.00216
O15 0.00065 0.00035 0.00204
O16 -0.00045 -0.00101 0.00275
O17 0.00072 0.00090 0.00145
O18 -0.00179 -0.00006 0.00240
O19 0.00047 0.00017 0.00206
O20 -0.00092 0.00031 0.00213
O21 0.00011 -0.00105 0.00203
O22 -0.00037 0.00034 0.00206
O23 -0.00012 -0.00050 0.00209
O24 0.00073 0.00056 0.00202
Mn1 0.00449 -0.00033 -0.00307
Mn2 -0.01925 -0.03414 0.06762
Mn3 -0.00680 0.01955 0.06876
Mn4 -0.00306 0.00304 -0.00274
Mn5 0.00043 0.00056 -0.00207
Mn6 0.00008 0.00000 -0.00218
Mn7 -0.00002 -0.00003 -0.00209
Mn8 -0.00046 0.00016 -0.00204
Ni1 -0.00004 -0.00030 -0.00409
Ni2 -0.00276 0.00042 -0.00414
Ni3 0.00122 0.00063 -0.00322
Ni4 0.00009 0.00015 -0.00364
Hg1 -0.02413 -0.00242 0.01577
Hg2 0.00349 0.00476 0.01288
Hg3 -0.00001 -0.00002 -0.00497
Hg4 0.00005 -0.00001 -0.00355

Mn1 moved by 0.00000 0.00226 -0.01483; energy -123507.590624
O1 -0.00101 -0.00041 0.00238
O2 -0.00061 0.00024 0.00237
O3 -0.00005 -0.00072 0.00236
O4 -0.01945 -0.01908 -0.05750
O5 -0.01334 0.03918 -0.06188
O6 0.00073 0.00028 0.00239
O7 -0.00099 0.00024 0.00308
O8 -0.02098 0.03920 -0.07113
O9 -0.01054 -0.02296 -0.06205
O10 0.00028 -0.00112 0.00378
O11 0.00061 0.00052 0.00258
O12 0.03545 0.00616 -0.06660
O13 -0.00073 0.00027 0.00194
O14 0.00050 0.00158 0.00250
O15 0.00068 -0.00127 0.00228
O16 0.00014 -0.00077 0.00194
O17 0.00060 0.00050 0.00195
O18 0.03239 -0.00135 -0.05980
O19 0.00050 0.00050 0.00225
O20 -0.00098 0.00039 0.00224
O21 0.00015 -0.00105 0.00224
O22 -0.00052 0.00015 0.00205
O23 0.00012 -0.00059 0.00215
O24 0.00083 0.00065 0.00221
Mn1 -0.00001 -0.05443 0.34253
Mn2 -0.00032 0.00010 -0.00313
Mn3 0.00016 0.00014 -0.00316
Mn4 -0.00034 0.01093 0.09231
Mn5 -0.00001 0.00000 -0.00225
Mn6 0.00000 -0.00001 -0.00625
Mn7 -0.00012 -0.00008 -0.00266
Mn8 0.00001 0.00000 -0.00201
Ni1 0.00118 0.00141 -0.01071
Ni2 0.00000 -0.00002 -0.00384
Ni3 0.00000 0.00002 -0.00423
Ni4 -0.00177 0.00115 -0.00737
Hg1 -0.00011 -0.00140 -0.03135
Hg2 -0.00243 0.00165 -0.01265
Hg3 -0.00004 0.00002 -0.00520
Hg4 0.00000 -0.00002 -0.00376

Mn1 moved by 0.00000 -0.00226 0.01483; energy -123507.590652
O1 0.00121 0.00040 -0.00215
O2 0.00070 -0.00013 -0.00211
O3 -0.00012 0.00076 -0.00210
O4 0.02026 0.02001 0.05771
O5 0.01488 -0.04210 0.06329
O6 -0.00066 -0.00043 -0.00214
O7 0.00142 -0.00047 -0.00310
O8 0.01955 -0.03535 0.06734
O9 0.00938 0.02156 0.06000
O10 -0.00028 0.00159 -0.00376
O11 -0.00104 -0.00078 -0.00258
O12 -0.03290 -0.00658 0.06401
O13 0.00063 -0.00037 -0.00216
O14 -0.00064 -0.00173 -0.00230
O15 -0.00071 0.00146 -0.00206
O16 0.00003 0.00073 -0.00217
O17 -0.00066 -0.00034 -0.00217
O18 -0.03463 0.00162 0.06067
O19 -0.00094 -0.00073 -0.00227
O20 0.00050 -0.00017 -0.00217
O21 -0.00012 0.00053 -0.00219
O22 0.00092 -0.00042 -0.00207
O23 -0.00010 0.00109 -0.00221
O24 -0.00039 -0.00035 -0.00217
Mn1 -0.00003 0.05410 -0.33687
Mn2 0.00033 -0.00010 0.00302
Mn3 -0.00016 -0.00014 0.00291
Mn4 0.00037 -0.01084 -0.09140
Mn5 0.00001 -0.00001 0.00228
Mn6 0.00000 0.00002 0.00632
Mn7 0.00012 0.00007 0.00249
Mn8 -0.00001 0.00000 0.00218
Ni1 -0.00120 -0.00148 0.01021
Ni2 0.00000 0.00002 0.00421
Ni3 0.00000 -0.00001 0.00379
Ni4 0.00176 -0.00119 0.00766
Hg1 0.00010 0.00134 0.02918
Hg2 0.00237 -0.00159 0.01399
Hg3 0.00004 -0.00002 0.00373
Hg4 0.00000 0.00002 0.00517

Mn3 moved by 0.00000 0.00226 -0.01483; energy -123507.590130
O1 0.00004 -0.00069 0.00204
O2 0.02500 0.03244 -0.06570
O3 -0.03334 0.01273 -0.06235
O4 0.00060 0.00032 0.00187
O5 -0.00012 -0.00073 0.00197
O6 0.00573 -0.02248 -0.05749
O7 0.02170 -0.03040 -0.07057
O8 0.00138 -0.00027 0.00324
O9 -0.00060 0.00076 0.00301
O10 0.03021 0.05159 -0.07875
O11 -0.05028 0.00490 -0.07623
O12 -0.00047 -0.00030 0.00217
O13 -0.00085 0.00015 0.00195
O14 -0.00063 0.00033 0.00201
O15 0.00061 0.00038 0.00205
O16 0.00086 -0.00095 0.00190
O17 -0.00005 0.00073 0.00217
O18 -0.00040 0.00048 0.00189
O19 0.00046 0.00015 0.00202
O20 -0.00099 0.00032 0.00222
O21 0.00025 -0.00091 0.00210
O22 -0.00037 0.00033 0.00204
O23 -0.00009 -0.00047 0.00201
O24 0.00083 0.00070 0.00224
Mn1 -0.00016 0.00014 -0.00301
Mn2 -0.00037 0.01091 0.09168
Mn3 0.00002 -0.06149 0.40798
Mn4 0.00016 -0.00029 -0.00407
Mn5 -0.00012 -0.00007 -0.00258
Mn6 -0.00001 -0.00001 -0.00213
Mn7 0.00001 0.00000 -0.00205
Mn8 0.00000 -0.00008 -0.00170
Ni1 0.00002 0.00002 -0.00391
Ni2 0.00165 0.00155 -0.01160
Ni3 0.00047 -0.00301 -0.06298
Ni4 -0.00002 0.00000 -0.00348
Hg1 -0.00212 0.00224 -0.01387
Hg2 0.00101 0.00098 -0.00780
Hg3 -0.00001 0.00001 -0.00492
Hg4 0.00000 -0.00003 -0.00336

Mn3 moved by 0.00000 -0.00226 0.01483; energy -123507.590151
O1 0.00013 0.00073 -0.00180
O2 -0.02256 -0.02925 0.06252
O3 0.03060 -0.01215 0.06011
O4 -0.00052 -0.00045 -0.00210
O5 -0.00006 0.00066 -0.00217
O6 -0.00535 0.02068 0.05598
O7 -0.02190 0.03105 0.07129
O8 -0.00092 0.00052 -0.00322
O9 0.00017 -0.00049 -0.00299
O10 -0.03251 -0.05420 0.08116
O11 0.05263 -0.00523 0.07797
O12 0.00045 -0.00023 -0.00209
O13 0.00064 -0.00026 -0.00212
O14 0.00055 -0.00047 -0.00179
O15 -0.00067 -0.00025 -0.00178
O16 -0.00061 0.00081 -0.00207
O17 0.00004 -0.00048 -0.00236
O18 0.00047 -0.00033 -0.00208
O19 -0.00090 -0.00036 -0.00204
O20 0.00051 -0.00009 -0.00214
O21 -0.00023 0.00039 -0.00204
O22 0.00077 -0.00060 -0.00205
O23 0.00014 0.00097 -0.00206
O24 -0.00038 -0.00040 -0.00219
Mn1 0.00017 -0.00013 0.00306
Mn2 0.00033 -0.01086 -0.09203
Mn3 0.00004 0.06194 -0.40339
Mn4 -0.00016 0.00029 0.00432
Mn5 0.00012 0.00008 0.00257
Mn6 0.00001 0.00000 0.00207
Mn7 -0.00001 0.00000 0.00185
Mn8 0.00000 0.00009 0.00183
Ni1 -0.00003 -0.00003 0.00347
Ni2 -0.00161 -0.00150 0.01193
Ni3 -0.00049 0.00287 0.06062
Ni4 0.00002 0.00001 0.00386
Hg1 0.00217 -0.00233 0.01249
Hg2 -0.00103 -0.00101 0.00926
Hg3 0.00001 -0.00001 0.00343
Hg4 0.00000 0.00002 0.00476

Ni1 moved by 0.00000 0.00226 -0.01483; energy -123507.591845
O1 -0.00428 -0.00087 -0.01452
O2 -0.00115 0.00066 0.00367
O3 0.00000 -0.00131 0.00367
O4 -0.02496 0.00271 -0.02790
O5 0.01507 0.02804 -0.03044
O6 0.00116 0.00065 0.00366
O7 -0.00107 0.00031 0.00387
O8 -0.00025 0.00028 0.00445
O9 -0.00103 -0.00084 0.00487
O10 0.00027 -0.00112 0.00395
O11 0.00082 0.00081 0.00396
O12 0.00103 -0.00031 0.00411
O13 -0.00124 0.00051 0.00344
O14 -0.00054 0.00696 -0.01461
O15 0.00391 -0.00055 -0.01470
O16 0.00018 -0.00134 0.00344
O17 0.00106 0.00082 0.00344
O18 0.00934 -0.01448 -0.02462
O19 -0.00015 0.00108 0.00332
O20 -0.00157 0.00059 0.00396
O21 0.00027 -0.00164 0.00393
O22 -0.00096 -0.00055 0.00303
O23 0.00023 -0.00014 0.00321
O24 0.00128 0.00105 0.00390
Mn1 -0.00119 0.00148 -0.01043
Mn2 0.00000 -0.00002 -0.00405
Mn3 -0.00003 0.00002 -0.00378
Mn4 0.00163 0.00155 -0.01173
Mn5 -0.00001 0.00001 -0.00399
Mn6 0.00176 0.00115 -0.00748
Mn7 0.00048 -0.00289 -0.06084
Mn8 0.00002 0.00000 -0.00359
Ni1 -0.00005 -0.02668 0.18053
Ni2 0.00001 0.00000 -0.00659
Ni3 0.00000 0.00000 -0.00701
Ni4 0.00000 0.00422 0.03432
Hg1 0.00007 0.00001 -0.00904
Hg2 -0.00001 -0.00025 -0.01118
Hg3 -0.00007 0.00011 -0.00899
Hg4 -0.00003 -0.00002 -0.00723

Ni1 moved by 0.00000 -0.00226 0.01483; energy -123507.591812
O1 0.00587 0.00088 0.01595
O2 0.00125 -0.00056 -0.00344
O3 -0.00017 0.00135 -0.00343
O4 0.02389 -0.00285 0.02761
O5 -0.01412 -0.02646 0.02980
O6 -0.00110 -0.00081 -0.00343
O7 0.00154 -0.00053 -0.00391
O8 0.00066 -0.00004 -0.00443
O9 0.00064 0.00107 -0.00485
O10 -0.00030 0.00162 -0.00396
O11 -0.00126 -0.00110 -0.00397
O12 -0.00105 -0.00017 -0.00407
O13 0.00113 -0.00062 -0.00366
O14 -0.00044 -0.00865 0.01638
O15 -0.00450 0.00153 0.01577
O16 -0.00001 0.00129 -0.00366
O17 -0.00112 -0.00066 -0.00366
O18 -0.00913 0.01430 0.02469
O19 -0.00027 -0.00135 -0.00333
O20 0.00109 -0.00036 -0.00390
O21 -0.00025 0.00113 -0.00389
O22 0.00141 0.00033 -0.00302
O23 -0.00025 0.00065 -0.00323
O24 -0.00084 -0.00075 -0.00387
Mn1 0.00120 -0.00140 0.01048
Mn2 0.00001 0.00002 0.00400
Mn3 0.00002 -0.00003 0.00359
Mn4 -0.00163 -0.00150 0.01181
Mn5 0.00000 -0.00001 0.00402
Mn6 -0.00177 -0.00119 0.00754
Mn7 -0.00048 0.00300 0.06276
Mn8 -0.00002 0.00000 0.00376
Ni1 -0.00005 0.02599 -0.18639
Ni2 0.00000 0.00000 0.00698
Ni3 0.00000 0.00000 0.00659
Ni4 0.00000 -0.00428 -0.03393
Hg1 -0.00007 -0.00001 0.00759
Hg2 0.00000 0.00024 0.01252
Hg3 0.00007 -0.00011 0.00754
Hg4 0.00003 0.00002 0.00865

Hg1 moved by 0.00000 0.00226 -0.01483; energy -123507.592413
O1 -0.00004 -0.00148 0.00423
O2 0.00097 0.00048 0.00604
O3 -0.00168 0.00005 0.00590
O4 0.00055 0.00075 0.00378
O5 0.00005 -0.00072 0.00363
O6 0.00095 -0.00180 0.00622
O7 0.03459 -0.00198 -0.01702
O8 0.00194 -0.00177 -0.01119
O9 0.00147 0.00367 -0.01274
O10 -0.02013 0.03625 -0.01951
O11 -0.01325 -0.02333 -0.01296
O12 -0.00363 -0.00140 -0.01178
O13 -0.00139 0.00055 0.00392
O14 -0.00128 0.00077 0.00424
O15 0.00133 0.00073 0.00428
O16 0.00020 -0.00146 0.00397
O17 0.00120 0.00088 0.00402
O18 -0.00095 0.00019 0.00378
O19 0.00123 0.00045 0.00431
O20 -0.00171 0.00068 0.00437
O21 0.00026 -0.00182 0.00437
O22 -0.00100 0.00085 0.00431
O23 -0.00023 -0.00129 0.00430
O24 0.00146 0.00115 0.00435
Mn1 0.00011 -0.00133 -0.02977
Mn2 -0.00241 0.00166 -0.01334
Mn3 0.00216 0.00234 -0.01323
Mn4 0.00100 0.00097 -0.00836
Mn5 -0.00004 0.00002 -0.00444
Mn6 0.00000 -0.00002 -0.00448
Mn7 -0.00001 0.00000 -0.00426
Mn8 0.00000 -0.00002 -0.00397
Ni1 -0.00007 0.00001 -0.00852
Ni2 0.00000 -0.00025 -0.01168
Ni3 -0.00007 0.00011 -0.00848
Ni4 0.00003 -0.00001 -0.00774
Hg1 0.00006 -0.01762 0.10604
Hg2 -0.00167 0.00375 0.03505
Hg3 0.00001 0.00000 -0.00955
Hg4 0.00000 0.00001 -0.00810

Hg1 moved by 0.00000 -0.00226 0.01483; energy -123507.592371
O1 0.00021 0.00155 -0.00402
O2 -0.00082 -0.00039 -0.00584
O3 0.00148 0.00004 -0.00571
O4 -0.00044 -0.00094 -0.00398
O5 -0.00029 0.00067 -0.00379
O6 -0.00092 0.00158 -0.00602
O7 -0.03337 0.00167 0.01730
O8 -0.00171 0.00262 0.01194
O9 -0.00246 -0.00403 0.01380
O10 0.01923 -0.03457 0.01958
O11 0.01285 0.02284 0.01337
O12 0.00436 0.00081 0.01272
O13 0.00128 -0.00065 -0.00414
O14 0.00122 -0.00093 -0.00406
O15 -0.00141 -0.00060 -0.00405
O16 -0.00003 0.00141 -0.00419
O17 -0.00126 -0.00072 -0.00424
O18 0.00106 0.00002 -0.00393
O19 -0.00168 -0.00066 -0.00434
O20 0.00125 -0.00045 -0.00433
O21 -0.00024 0.00132 -0.00435
O22 0.00141 -0.00113 -0.00434
O23 0.00027 0.00179 -0.00436
O24 -0.00102 -0.00085 -0.00434
Mn1 -0.00011 0.00141 0.03077
Mn2 0.00238 -0.00157 0.01330
Mn3 -0.00212 -0.00224 0.01313
Mn4 -0.00104 -0.00102 0.00870
Mn5 0.00003 -0.00003 0.00448
Mn6 0.00000 0.00001 0.00445
Mn7 0.00001 -0.00001 0.00409
Mn8 0.00000 0.00003 0.00415
Ni1 0.00007 -0.00002 0.00812
Ni2 0.00001 0.00024 0.01202
Ni3 0.00007 -0.00010 0.00807
Ni4 -0.00003 0.00002 0.00815
Hg1 0.00006 0.01682 -0.11174
Hg2 0.00171 -0.00392 -0.03401
Hg3 0.00000 0.00000 0.00812
Hg4 0.00000 -0.00001 0.00953
```

The force constants are Φ(iα, jβ) = −ΔF(jβ)/Δu(iα), with the forces at rest taken off. In the first cell the force on O1 changes by -0.17127 eV/Å along its shift, so its spring that way is 0.17127/0.015 = 11.418 eV/Å² from this one sense. The two senses are averaged, and symmetry supplies the other atoms.

An exact Φ is symmetric, and each row sums to zero over the atoms, since moving the whole crystal costs nothing. The raw one is asymmetric by 0.0007 eV/Å² in root mean square and 0.0091 at most, and its sums miss zero by up to 0.0051. Both faults were taken out. That repair, weighted by the masses and applied to a mode's eigenvector, measures the mode's noise, which is taken as no less than the root-mean-square asymmetry divided by the mode's mean mass, weighted by the squared displacements. For the lowest mode its size is 0.000146 eV/Å²/amu, which is worth 521.47 × √0.000146 = 6.3 cm⁻¹. A mode whose frequency is under its own noise can't be told from zero.

Each site's own block of Φ gives the springs that hold it when all other atoms stand still, and the frequencies at which it would rattle alone:

| Site | Atoms | Principal springs (eV/Å²) | Lone frequencies (cm⁻¹) |
| --- | --- | --- | --- |
| O1 | 12 | 6.83 12.03 17.05 | 341 452 538 |
| O7 | 12 | 5.40 13.63 16.68 | 303 481 532 |
| Mn1 | 4 | 22.91 24.06 24.06 | 337 345 345 |
| Mn3 | 4 | 27.36 27.36 27.36 | 368 368 368 |
| Ni1 | 4 | 11.68 11.68 12.37 | 233 233 239 |
| Hg1 | 4 | 7.34 7.63 7.63 | 100 102 102 |

### The modes

Dividing Φ by the square roots of the two masses gives the dynamical matrix, whose eigenvalues are the squared frequencies. Three are the crystal's rigid translations, which leaves 117 optical modes. The matrix was first split by the point group's representations, so that each mode has a label however close two frequencies lie. By symmetry the optical modes are 10A1g + 20Eg, allowed in Raman spectra alone; 9A2u + 19Eu, allowed in infrared spectra alone; 10A1u + 10A2g, allowed in neither.

For the highest mode the eigenvalue is 1.4760 eV/Å²/amu, and 521.47 × √1.4760 = 633.5 cm⁻¹. These are transverse frequencies, without the field of a long polar wave. The number of atoms that take part is the inverse of the sum of the squares of their shares of the kinetic energy.

| Mode | cm⁻¹ | THz | Symmetry | Allowed in | Atoms taking part | Kinetic energy and motion |
| --- | --- | --- | --- | --- | --- | --- |
| 1 | 27.3 | 0.82 | Eu | infrared | 27.6 | Mn 32%, O 28%, Hg 21% |
| 2 | 47.7 | 1.43 | Eg | Raman | 6.4 | Hg 78% |
| 3 | 58.1 | 1.74 | A1u | silent | 4.7 | Hg 92% |
| 4 | 59.1 | 1.77 | A1g | Raman | 4.4 | Hg 96% |
| 5 | 71.6 | 2.15 | Eg | Raman | 10.0 | Hg 61%, Mn 21%, O 16% |
| 6 | 82.5 | 2.47 | A2g | silent | 5.6 | Hg 84% |
| 7 | 90.3 | 2.71 | Eu | infrared | 11.8 | Hg 53%, Ni 20% |
| 8 | 105.9 | 3.17 | A1u | silent | 23.5 | Mn 34%, O 31%, Ni 30% |
| 9 | 106.6 | 3.20 | Eu | infrared | 7.2 | Hg 73% |
| 10 | 123.8 | 3.71 | A2u | infrared | 12.2 | Hg 55%, O 23% |
| 11 | 128.7 | 3.86 | Eg | Raman | 23.2 | Mn 41%, Hg 27%, O 26% |
| 12 | 134.3 | 4.03 | Eg | Raman | 22.4 | Mn 40%, Hg 29%, O 25% |
| 13 | 182.5 | 5.47 | A2g | silent | 13.0 | Ni 52%, O 23%, Mn 19% |
| 14 | 183.1 | 5.49 | A1g | Raman | 12.9 | Ni 51%, O 24%, Mn 23% |
| 15 | 195.9 | 5.87 | Eu | infrared | 15.0 | Ni 47%, O 29%, Mn 20% |
| 16 | 200.5 | 6.01 | Eu | infrared | 15.2 | Ni 46%, O 27%, Mn 24% |
| 17 | 206.4 | 6.19 | A1g | Raman | 15.2 | Mn 38%, Ni 35%, O 25% |
| 18 | 207.6 | 6.22 | A2g | silent | 17.3 | Ni 35%, Mn 32%, O 25% |
| 19 | 233.6 | 7.00 | A2u | infrared | 14.1 | Ni 42%, Mn 36%, O 22% |
| 20 | 237.6 | 7.12 | Eg | Raman | 7.8 | Ni 70%, O 27% |
| 21 | 238.8 | 7.16 | Eg | Raman | 7.7 | Ni 71%, O 25% |
| 22 | 249.7 | 7.49 | A1u | silent | 11.6 | Mn 69%, Ni 16%, O 15% |
| 23 | 270.6 | 8.11 | Eg | Raman | 31.8 | O 69%, Ni 19% |
| 24 | 271.4 | 8.14 | Eg | Raman | 30.4 | O 70%, Ni 19% |
| 25 | 273.3 | 8.19 | A2u | infrared | 19.7 | Mn 53%, O 24%, Ni 23% |
| 26 | 275.5 | 8.26 | A2g | silent | 11.6 | Mn 80% |
| 27 | 277.5 | 8.32 | A1g | Raman | 11.8 | Mn 80% |
| 28 | 280.1 | 8.40 | Eu | infrared | 25.2 | O 75% |
| 29 | 281.6 | 8.44 | Eu | infrared | 28.6 | O 72% |
| 30 | 285.2 | 8.55 | A1u | silent | 21.0 | O 41%, Ni 34%, Mn 24% |
| 31 | 333.0 | 9.98 | Eg | Raman | 22.4 | O 96% |
| 32 | 340.6 | 10.21 | Eg | Raman | 24.5 | O 92% |
| 33 | 344.6 | 10.33 | Eu | infrared | 20.4 | O 94% |
| 34 | 344.6 | 10.33 | A1g | Raman | 20.9 | O 80%, Mn 18% |
| 35 | 347.3 | 10.41 | A2g | silent | 21.0 | O 79%, Mn 19% |
| 36 | 351.1 | 10.53 | Eu | infrared | 21.8 | O 93% |
| 37 | 355.5 | 10.66 | A2u | infrared | 23.5 | O 71%, Mn 17% |
| 38 | 356.9 | 10.70 | A1u | silent | 24.6 | O 59%, Mn 24%, Ni 16% |
| 39 | 366.8 | 11.00 | A2u | infrared | 16.9 | O 91% |
| 40 | 367.9 | 11.03 | A1u | silent | 17.3 | O 92% |
| 41 | 370.2 | 11.10 | Eg | Raman | 13.3 | Mn 76%, O 22% |
| 42 | 370.6 | 11.11 | Eu | infrared | 13.2 | Mn 77%, O 22% |
| 43 | 372.1 | 11.16 | Eu | infrared | 12.7 | Mn 78%, O 21% |
| 44 | 372.6 | 11.17 | Eg | Raman | 13.3 | Mn 76%, O 22% |
| 45 | 376.9 | 11.30 | A2g | silent | 15.5 | O 96%; stretches Ni–O |
| 46 | 377.8 | 11.33 | A1g | Raman | 15.8 | O 96%; stretches Ni–O |
| 47 | 457.9 | 13.73 | Eg | Raman | 22.8 | O 92%; stretches Mn–O |
| 48 | 459.3 | 13.77 | Eg | Raman | 22.7 | O 91%; stretches Mn–O |
| 49 | 459.8 | 13.78 | Eu | infrared | 23.5 | O 92%; stretches Mn–O |
| 50 | 461.5 | 13.84 | Eu | infrared | 23.2 | O 91%; stretches Mn–O |
| 51 | 474.1 | 14.21 | A2u | infrared | 16.9 | O 95%; stretches Mn–O and Ni–O |
| 52 | 476.9 | 14.30 | A1u | silent | 17.5 | O 97%; stretches Mn–O and Ni–O |
| 53 | 482.3 | 14.46 | A1g | Raman | 16.7 | O 99%; stretches Mn–O |
| 54 | 482.6 | 14.47 | A2g | silent | 16.5 | O 99%; stretches Mn–O |
| 55 | 495.8 | 14.86 | Eg | Raman | 27.4 | O 73%, Mn 26%; stretches Mn–O |
| 56 | 497.6 | 14.92 | Eu | infrared | 28.7 | O 74%, Mn 25%; stretches Mn–O |
| 57 | 507.1 | 15.20 | Eg | Raman | 26.9 | O 76%, Mn 24%; stretches Mn–O |
| 58 | 509.1 | 15.26 | Eu | infrared | 28.0 | O 79%, Mn 21%; stretches Mn–O |
| 59 | 515.3 | 15.45 | Eu | infrared | 27.4 | O 90%; stretches Mn–O |
| 60 | 520.7 | 15.61 | Eg | Raman | 24.3 | O 90%; stretches Mn–O |
| 61 | 526.6 | 15.79 | Eu | infrared | 25.5 | O 92%; stretches Mn–O and Ni–O |
| 62 | 536.5 | 16.08 | Eg | Raman | 27.0 | O 94%; stretches Mn–O and Ni–O |
| 63 | 536.8 | 16.09 | A2u | infrared | 18.1 | O 86%; stretches Mn–O |
| 64 | 540.1 | 16.19 | A1g | Raman | 18.7 | O 92%; stretches Mn–O |
| 65 | 541.2 | 16.22 | A1u | silent | 18.2 | O 91%; stretches Mn–O |
| 66 | 541.2 | 16.23 | A2g | silent | 18.3 | O 92%; stretches Mn–O |
| 67 | 567.7 | 17.02 | A2u | infrared | 18.0 | O 84%, Mn 15%; stretches Mn–O and Ni–O |
| 68 | 571.3 | 17.13 | Eu | infrared | 27.6 | O 90%; stretches Mn–O |
| 69 | 576.9 | 17.30 | A1u | silent | 20.7 | O 96%; stretches Mn–O and Ni–O |
| 70 | 580.1 | 17.39 | A2g | silent | 24.7 | O 98%; stretches Mn–O |
| 71 | 582.5 | 17.46 | Eg | Raman | 23.0 | O 93%; stretches Mn–O and Ni–O |
| 72 | 582.7 | 17.47 | A2u | infrared | 17.7 | O 84%; stretches Mn–O |
| 73 | 583.1 | 17.48 | A1g | Raman | 23.2 | O 98%; stretches Mn–O and Ni–O |
| 74 | 591.1 | 17.72 | Eu | infrared | 25.5 | O 90%; stretches Mn–O |
| 75 | 597.8 | 17.92 | Eg | Raman | 27.5 | O 92%; stretches Mn–O |
| 76 | 624.4 | 18.72 | A2g | silent | 31.0 | O 70%, Mn 29%; stretches Mn–O |
| 77 | 629.1 | 18.86 | A1u | silent | 24.3 | O 73%, Mn 27%; stretches Mn–O |
| 78 | 633.5 | 18.99 | A1g | Raman | 28.5 | O 72%, Mn 28%; stretches Mn–O |

The eigenvectors of the lowest and highest modes follow, weighted by mass and of unit length, with one partner of any degenerate set:

| Atom | 27 cm⁻¹ (Eu) | 48 cm⁻¹ (Eg) | 58 cm⁻¹ (A1u) | 629 cm⁻¹ (A1u) | 634 cm⁻¹ (A1g) |
| --- | --- | --- | --- | --- | --- |
| O1 | 0.055 -0.097 -0.002 | 0.029 0.020 -0.010 | 0.004 0.008 0.029 | -0.036 -0.045 0.087 | -0.034 -0.059 0.118 |
| O2 | -0.046 0.101 -0.001 | -0.029 -0.024 0.010 | -0.009 0.001 -0.029 | 0.057 0.009 -0.087 | -0.068 0.000 0.118 |
| O3 | -0.047 0.104 0.004 | -0.042 -0.025 -0.003 | 0.004 -0.008 -0.029 | -0.036 0.045 -0.087 | 0.034 -0.059 0.118 |
| O4 | 0.057 -0.096 -0.003 | -0.027 -0.033 -0.005 | -0.009 -0.001 0.029 | 0.057 -0.009 0.087 | -0.068 0.000 -0.118 |
| O5 | 0.055 -0.097 -0.002 | -0.029 -0.020 0.010 | 0.004 0.008 0.029 | -0.036 -0.045 0.087 | 0.034 0.059 -0.118 |
| O6 | -0.044 0.103 -0.003 | -0.037 -0.013 -0.007 | 0.005 0.007 -0.029 | -0.021 -0.054 -0.087 | 0.034 0.059 0.118 |
| O7 | -0.042 0.099 0.004 | -0.082 -0.031 -0.009 | -0.046 0.002 -0.036 | 0.106 -0.067 -0.185 | -0.096 0.056 0.170 |
| O8 | 0.047 -0.093 -0.001 | -0.066 -0.045 0.008 | -0.046 -0.002 0.036 | 0.106 0.067 0.185 | -0.096 -0.056 -0.170 |
| O9 | 0.050 -0.084 -0.002 | -0.045 -0.051 0.002 | 0.025 -0.039 0.036 | -0.111 0.059 0.185 | 0.096 -0.055 -0.170 |
| O10 | -0.038 0.090 -0.003 | -0.060 -0.028 0.000 | 0.021 -0.041 -0.036 | 0.004 0.125 -0.185 | 0.000 -0.111 0.170 |
| O11 | -0.047 0.091 -0.001 | -0.069 -0.049 0.009 | 0.025 0.039 -0.036 | -0.111 -0.059 -0.185 | 0.096 0.055 0.170 |
| O12 | 0.056 -0.091 0.004 | -0.061 -0.066 -0.010 | 0.021 0.041 0.036 | 0.004 -0.125 0.185 | 0.000 0.111 -0.170 |
| O13 | -0.046 0.101 -0.001 | 0.029 0.024 -0.010 | -0.009 0.001 -0.029 | 0.057 0.009 -0.087 | 0.068 0.000 -0.118 |
| O14 | 0.057 -0.098 0.004 | 0.039 0.029 0.005 | 0.005 -0.007 0.029 | -0.021 0.054 0.087 | -0.034 0.059 0.118 |
| O15 | 0.057 -0.096 -0.003 | 0.027 0.033 0.005 | -0.009 -0.001 0.029 | 0.057 -0.009 0.087 | 0.068 0.000 0.118 |
| O16 | -0.047 0.104 0.004 | 0.042 0.025 0.003 | 0.004 -0.008 -0.029 | -0.036 0.045 -0.087 | -0.034 0.059 -0.118 |
| O17 | -0.044 0.103 -0.003 | 0.037 0.013 0.007 | 0.005 0.007 -0.029 | -0.021 -0.054 -0.087 | -0.034 -0.059 -0.118 |
| O18 | 0.057 -0.098 0.004 | -0.039 -0.029 -0.005 | 0.005 -0.007 0.029 | -0.021 0.054 0.087 | 0.034 -0.059 -0.118 |
| O19 | 0.047 -0.093 -0.001 | 0.066 0.045 -0.008 | -0.046 -0.002 0.036 | 0.106 0.067 0.185 | 0.096 0.056 0.170 |
| O20 | -0.042 0.099 0.004 | 0.082 0.031 0.009 | -0.046 0.002 -0.036 | 0.106 -0.067 -0.185 | 0.096 -0.056 -0.170 |
| O21 | -0.038 0.090 -0.003 | 0.060 0.028 0.000 | 0.021 -0.041 -0.036 | 0.004 0.125 -0.185 | 0.000 0.111 -0.170 |
| O22 | 0.050 -0.084 -0.002 | 0.045 0.051 -0.002 | 0.025 -0.039 0.036 | -0.111 0.059 0.185 | -0.096 0.055 0.170 |
| O23 | 0.056 -0.091 0.004 | 0.061 0.066 0.010 | 0.021 0.041 0.036 | 0.004 -0.125 0.185 | 0.000 -0.111 0.170 |
| O24 | -0.047 0.091 -0.001 | 0.069 0.049 -0.009 | 0.025 0.039 -0.036 | -0.111 -0.059 -0.185 | -0.096 -0.055 -0.170 |
| Mn1 | 0.109 -0.176 0.000 | -0.081 -0.075 0.000 | 0.000 0.000 0.059 | 0.000 0.000 -0.151 | 0.000 0.000 0.160 |
| Mn2 | -0.079 0.191 0.000 | -0.098 -0.051 0.000 | 0.000 0.000 -0.059 | 0.000 0.000 0.151 | 0.000 0.000 -0.160 |
| Mn3 | -0.075 0.179 0.000 | -0.111 -0.055 0.000 | 0.000 0.000 -0.035 | 0.000 0.000 0.211 | 0.000 0.000 -0.212 |
| Mn4 | 0.101 -0.166 0.000 | -0.089 -0.086 0.000 | 0.000 0.000 0.035 | 0.000 0.000 -0.211 | 0.000 0.000 0.212 |
| Mn5 | -0.079 0.191 0.000 | 0.098 0.051 0.000 | 0.000 0.000 -0.059 | 0.000 0.000 0.151 | 0.000 0.000 0.160 |
| Mn6 | 0.109 -0.176 0.000 | 0.081 0.075 0.000 | 0.000 0.000 0.059 | 0.000 0.000 -0.151 | 0.000 0.000 -0.160 |
| Mn7 | 0.101 -0.166 0.000 | 0.089 0.086 0.000 | 0.000 0.000 0.035 | 0.000 0.000 -0.211 | 0.000 0.000 -0.212 |
| Mn8 | -0.075 0.179 0.000 | 0.111 0.055 0.000 | 0.000 0.000 -0.035 | 0.000 0.000 0.211 | 0.000 0.000 0.212 |
| Ni1 | 0.109 -0.190 0.000 | -0.029 -0.024 0.000 | 0.000 0.000 0.039 | 0.000 0.000 -0.017 | 0.000 0.000 0.026 |
| Ni2 | -0.090 0.200 0.000 | -0.033 -0.019 0.000 | 0.000 0.000 -0.039 | 0.000 0.000 0.017 | 0.000 0.000 -0.026 |
| Ni3 | -0.090 0.200 0.000 | 0.033 0.019 0.000 | 0.000 0.000 -0.039 | 0.000 0.000 0.017 | 0.000 0.000 0.026 |
| Ni4 | 0.109 -0.190 0.000 | 0.029 0.024 0.000 | 0.000 0.000 0.039 | 0.000 0.000 -0.017 | 0.000 0.000 -0.026 |
| Hg1 | -0.131 0.186 0.000 | -0.391 -0.208 0.000 | 0.000 0.000 0.480 | 0.000 0.000 0.012 | 0.000 0.000 -0.010 |
| Hg2 | 0.074 -0.215 0.000 | -0.327 -0.298 0.000 | 0.000 0.000 -0.480 | 0.000 0.000 -0.012 | 0.000 0.000 0.010 |
| Hg3 | 0.074 -0.215 0.000 | 0.327 0.298 0.000 | 0.000 0.000 -0.480 | 0.000 0.000 -0.012 | 0.000 0.000 -0.010 |
| Hg4 | -0.131 0.186 0.000 | 0.391 0.208 0.000 | 0.000 0.000 0.480 | 0.000 0.000 0.012 | 0.000 0.000 0.010 |

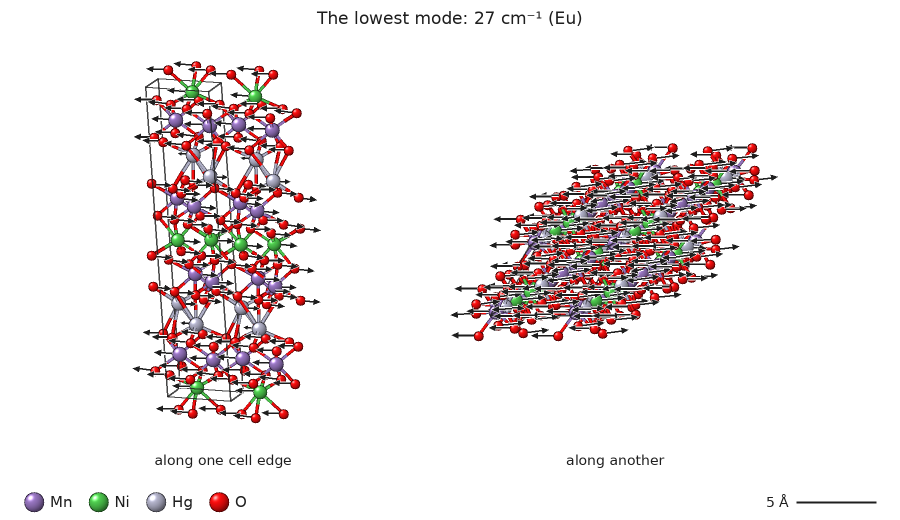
The lowest mode of polymorph S2 of Mn2NiHgO6, at 27 cm⁻¹ (Eu). Its kinetic energy and motion: Mn 32%, O 28%, Hg 21%. One of its partners is drawn. The arrows give the atoms' displacements, much enlarged and seen along two edges of the cell. Those under 15% of the largest are left out.

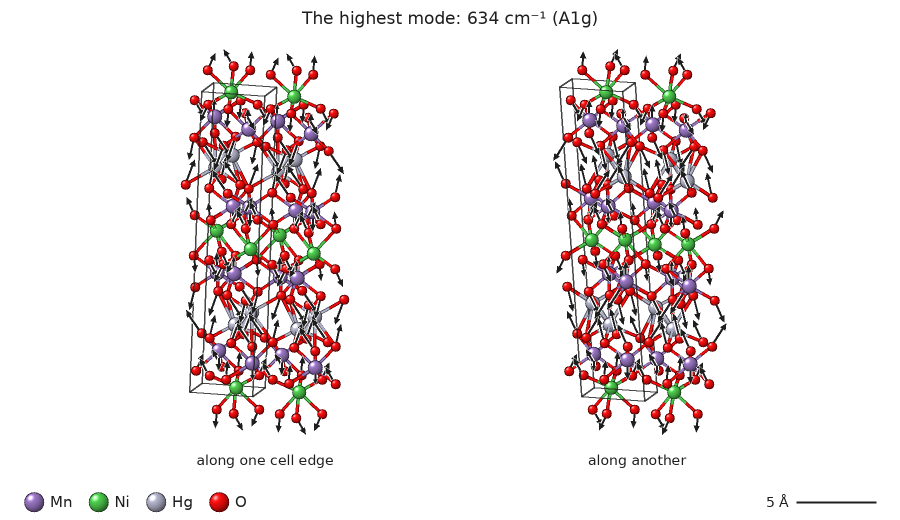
The highest mode of polymorph S2 of Mn2NiHgO6, at 634 cm⁻¹ (A1g). Its kinetic energy and motion: O 72%, Mn 28%; stretches Mn–O. The arrows give the atoms' displacements, much enlarged and seen along two edges of the cell. Those under 15% of the largest are left out.

### Convergence and error bars

To test the settings, a mode was frozen in, by 0.03 Å for the atom that moves most, in both senses. The table has its normal coordinate Q in Å √amu, and the returned forces projected on it, in eV/(Å √amu). The frequency is 521.47 times the root of (F₋ − F₊)/2Q.

| Mode | k-mesh | Cutoff (eV) | Q | F₊ | F₋ | cm⁻¹ |
| --- | --- | --- | --- | --- | --- | --- |
| 498 cm⁻¹ (Eu) | 7×7×2 | 500 | 0.42643 | -0.388436 | 0.388436 | 497.70 |
| 498 cm⁻¹ (Eu) | 10×10×3 | 500 | 0.42643 | -0.388436 | 0.388436 | 497.70 |
| 498 cm⁻¹ (Eu) | 7×7×2 | 650 | 0.42643 | -0.388531 | 0.388531 | 497.76 |
| 634 cm⁻¹ (A1g) | 7×7×2 | 500 | 0.59101 | -0.859616 | 0.883135 | 633.19 |
| 634 cm⁻¹ (A1g) | 10×10×3 | 500 | 0.59101 | -0.859617 | 0.883130 | 633.19 |
| 634 cm⁻¹ (A1g) | 7×7×2 | 650 | 0.59101 | -0.859332 | 0.882932 | 633.10 |

So the mode at 498 cm⁻¹ (Eu) moves by 0.00 for the finer mesh, 0.06 for the higher cutoff, 0.09 for freezing the mode in place of single atoms and 0.08 for the noise in the force constants, which add in quadrature to ±0.2 cm⁻¹.

So the mode at 634 cm⁻¹ (A1g) moves by 0.00 for the finer mesh, 0.09 for the higher cutoff, 0.34 for freezing the mode in place of single atoms and 0.04 for the noise in the force constants, which add in quadrature to ±0.4 cm⁻¹.

The error bars are numerical, and rounded up. They leave out the functional's own error, which is usually the larger, and all effects of temperature.

### Against the learned potential

The search for structures calculated the same modes in its learned interatomic potential, which is neither PET-MAD nor PET-OMat, and returned the frequencies in the last column.

| Place | DFT (cm⁻¹) | Potential (cm⁻¹) |
| --- | --- | --- |
| 1 | 27 | 28 |
| 2 | 27 | 28 |
| 3 | 48 | 50 |
| 4 | 48 | 50 |
| 5 | 58 | 68 |
| 6 | 59 | 68 |
| 7 | 72 | 74 |
| 8 | 72 | 74 |
| 9 | 83 | 84 |
| 10 | 90 | 97 |
| 11 | 90 | 97 |
| 12 | 106 | 108 |
| 13 | 107 | 112 |
| 14 | 107 | 112 |
| 15 | 124 | 128 |
| 16 | 129 | 133 |
| 17 | 129 | 133 |
| 18 | 134 | 139 |
| 19 | 134 | 139 |
| 20 | 182 | 186 |
| 21 | 183 | 187 |
| 22 | 196 | 202 |
| 23 | 196 | 204 |
| 24 | 200 | 204 |
| 25 | 200 | 204 |
| 26 | 206 | 209 |
| 27 | 208 | 209 |
| 28 | 234 | 236 |
| 29 | 238 | 243 |
| 30 | 238 | 244 |
| 31 | 239 | 245 |
| 32 | 239 | 245 |
| 33 | 250 | 250 |
| 34 | 271 | 271 |
| 35 | 271 | 272 |
| 36 | 271 | 279 |
| 37 | 271 | 281 |
| 38 | 273 | 281 |
| 39 | 276 | 284 |
| 40 | 277 | 284 |
| 41 | 280 | 290 |
| 42 | 280 | 293 |
| 43 | 282 | 293 |
| 44 | 282 | 294 |
| 45 | 285 | 294 |
| 46 | 333 | 355 |
| 47 | 333 | 355 |
| 48 | 341 | 361 |
| 49 | 341 | 361 |
| 50 | 345 | 365 |
| 51 | 345 | 368 |
| 52 | 345 | 368 |
| 53 | 347 | 371 |
| 54 | 351 | 372 |
| 55 | 351 | 374 |
| 56 | 356 | 374 |
| 57 | 357 | 378 |
| 58 | 367 | 390 |
| 59 | 368 | 390 |
| 60 | 370 | 393 |
| 61 | 370 | 393 |
| 62 | 371 | 394 |
| 63 | 371 | 394 |
| 64 | 372 | 395 |
| 65 | 372 | 395 |
| 66 | 373 | 396 |
| 67 | 373 | 397 |
| 68 | 377 | 397 |
| 69 | 378 | 397 |
| 70 | 458 | 475 |
| 71 | 458 | 475 |
| 72 | 459 | 479 |
| 73 | 459 | 479 |
| 74 | 460 | 479 |
| 75 | 460 | 479 |
| 76 | 461 | 483 |
| 77 | 461 | 483 |
| 78 | 474 | 507 |
| 79 | 477 | 507 |
| 80 | 482 | 507 |
| 81 | 483 | 507 |
| 82 | 496 | 515 |
| 83 | 496 | 515 |
| 84 | 498 | 515 |
| 85 | 498 | 515 |
| 86 | 507 | 516 |
| 87 | 507 | 521 |
| 88 | 509 | 523 |
| 89 | 509 | 524 |
| 90 | 515 | 553 |
| 91 | 515 | 553 |
| 92 | 521 | 556 |
| 93 | 521 | 556 |
| 94 | 527 | 565 |
| 95 | 527 | 565 |
| 96 | 536 | 573 |
| 97 | 536 | 573 |
| 98 | 537 | 585 |
| 99 | 540 | 596 |
| 100 | 541 | 596 |
| 101 | 541 | 606 |
| 102 | 568 | 606 |
| 103 | 571 | 617 |
| 104 | 571 | 617 |
| 105 | 577 | 622 |
| 106 | 580 | 622 |
| 107 | 583 | 624 |
| 108 | 583 | 630 |
| 109 | 583 | 632 |
| 110 | 583 | 633 |
| 111 | 591 | 639 |
| 112 | 591 | 659 |
| 113 | 598 | 661 |
| 114 | 598 | 662 |
| 115 | 624 | 664 |
| 116 | 629 | 690 |
| 117 | 634 | 693 |

Paired in order of frequency, the learned potential's 117 optical modes differ from DFT's by 27 cm⁻¹ in root mean square, and by 68 at most. Above 100 cm⁻¹ the potential is 5.4% higher at the median. Its lowest is 28 cm⁻¹ and its highest 693. Each method is on its own relaxed cell.

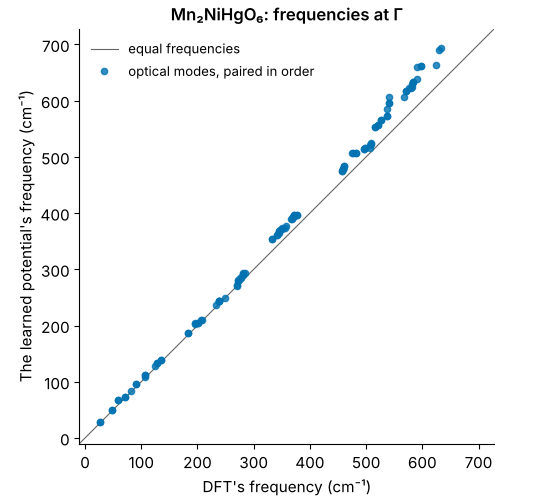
The optical frequencies at Γ of polymorph S2 of Mn2NiHgO6, in the learned potential against DFT, paired in order of frequency and not by symmetry. An imaginary frequency is drawn as negative.


```
Our DFT code, r²SCAN+rVV10+U with spin, the search for a lower electronic state: 40 atoms (R-3c at rest), 4×4×1 k-points, 500 eV, 34 s on one NVIDIA H100 GPU
Our DFT code, r²SCAN+rVV10+U with spin, a relaxation of the cell and the atoms: 40 atoms (R-3c at rest), 7×7×2 k-points, 500 eV, 10 s on one NVIDIA H100 GPU
Our DFT code, r²SCAN+rVV10+U with spin, the forces and stress at rest: 40 atoms (R-3c at rest), 7×7×2 k-points, 500 eV, 5 s on one NVIDIA H100 GPU
Our DFT code, r²SCAN+rVV10+U with spin, the forces of a displaced cell: 40 atoms (R-3c at rest), 7×7×2 k-points, 500 eV, 10 s (median of 20 runs) on one NVIDIA H100 GPU
Our DFT code, r²SCAN+rVV10+U with spin, the forces of a frozen mode: 40 atoms (R-3c at rest), 7×7×2 k-points, 500 eV, 8 s (median of 4 runs) on one NVIDIA H100 GPU
Our DFT code, r²SCAN+rVV10+U with spin, the forces of a frozen mode: 40 atoms (R-3c at rest), 10×10×3 k-points, 500 eV, 15 s (median of 4 runs) on one NVIDIA H100 GPU
Our DFT code, r²SCAN+rVV10+U with spin, the forces of a frozen mode: 40 atoms (R-3c at rest), 7×7×2 k-points, 650 eV, 9 s (median of 4 runs) on one NVIDIA H100 GPU
```

### Limits

Only Γ was calculated, so these modes say nothing of distortions that enlarge the cell. They are harmonic, at 0 K.

## The vibrations under pressure: polymorph S2 of Mn2NiHgO6

The modes are from r²SCAN+rVV10 with a Hubbard U of 5.79 eV on Mn and 5.65 eV on Ni, in our DFT code. The log of the vibrations tells of the spins and the U.

Pressure shortens bonds and usually raises their frequencies, and a mode that falls instead may point to a coming distortion. The elastic constants and the atoms' shifts under strain, from strained cells, gave the cell and the atoms for a small pressure of each sign. Each of those cells then had its force constants calculated as the relaxed one had, by displacements of 0.015 Å in r²SCAN+rVV10 with a Hubbard U of 5.79 eV on Mn and 5.65 eV on Ni, in our DFT code.

### The squeezed cell

Its vectors, as rows in Å, are:

```
 -2.5425    4.4038    0.0000
  2.5425    4.4038    0.0000
  0.0000    2.9358  -19.2864
```

It returned this stress in GPa, positive in tension:

```
-1.8768   0.0000   0.0000
 0.0000  -1.8768   0.0000
 0.0000   0.0000  -1.8878
```

So its pressure is +1.8831 GPa from the relaxed cell's -0.0027, at a volume -1.20% from it. The largest force left on an atom is 2.7 meV/Å. Its displaced cells returned these forces in eV/Å, with the shifts in Å:

```
at rest
O1 -0.00007 0.00032 -0.00035
O2 0.00022 -0.00022 -0.00035
O3 0.00007 0.00032 -0.00035
O4 0.00022 0.00022 0.00035
O5 0.00007 -0.00032 0.00035
O6 -0.00031 -0.00008 -0.00036
O7 0.00025 -0.00038 -0.00004
O8 0.00025 0.00038 0.00004
O9 -0.00045 0.00002 0.00003
O10 0.00021 0.00040 -0.00004
O11 -0.00045 -0.00002 -0.00003
O12 0.00021 -0.00040 0.00004
O13 -0.00022 0.00022 0.00035
O14 0.00031 -0.00008 -0.00036
O15 -0.00022 -0.00022 -0.00035
O16 -0.00007 -0.00032 0.00035
O17 0.00031 0.00008 0.00036
O18 -0.00031 0.00008 0.00036
O19 -0.00025 -0.00038 -0.00004
O20 -0.00025 0.00038 0.00004
O21 -0.00021 -0.00040 0.00004
O22 0.00045 -0.00002 -0.00003
O23 -0.00021 0.00040 -0.00004
O24 0.00045 0.00002 0.00003
Mn1 0.00000 0.00000 -0.00033
Mn2 0.00000 0.00000 0.00033
Mn3 0.00000 0.00000 -0.00048
Mn4 0.00000 0.00000 0.00048
Mn5 0.00000 0.00000 -0.00033
Mn6 0.00000 0.00000 0.00033
Mn7 0.00000 0.00000 -0.00048
Mn8 0.00000 0.00000 0.00048
Ni1 0.00000 0.00000 0.00027
Ni2 0.00000 0.00000 -0.00027
Ni3 0.00000 0.00000 0.00027
Ni4 0.00000 0.00000 -0.00027
Hg1 0.00000 0.00000 -0.00268
Hg2 0.00000 0.00000 0.00268
Hg3 0.00000 0.00000 -0.00268
Hg4 0.00000 0.00000 0.00268

O1 moved by -0.00750 0.01299 0.00000
O1 0.09251 -0.15173 0.03842
O2 0.00044 -0.00030 -0.00094
O3 0.00006 0.00053 -0.00094
O4 -0.00182 -0.00380 0.00275
O5 -0.00156 0.00624 -0.00932
O6 -0.00053 -0.00020 -0.00098
O7 0.00043 -0.00046 -0.00065
O8 -0.00016 0.00190 -0.00092
O9 0.00021 -0.00006 -0.00082
O10 0.00018 0.00063 -0.00072
O11 -0.00062 -0.00018 -0.00065
O12 0.00068 -0.00025 -0.00039
O13 -0.00008 0.00035 -0.00018
O14 0.00074 0.01012 0.00107
O15 -0.02202 0.01189 0.00147
O16 0.00000 -0.00008 -0.00022
O17 0.00004 0.00007 -0.00027
O18 0.00419 0.00070 0.00449
O19 -0.00725 -0.00012 0.00765
O20 -0.00015 0.00013 -0.00088
O21 -0.00033 -0.00010 -0.00184
O22 -0.00035 0.00078 0.00445
O23 -0.00348 0.00798 -0.01021
O24 0.00061 0.00024 0.00043
Mn1 0.00102 -0.00228 -0.00087
Mn2 0.00006 0.00000 0.00100
Mn3 0.00000 -0.00002 0.00016
Mn4 -0.00236 -0.00060 0.00079
Mn5 0.00081 -0.00014 0.00031
Mn6 -0.02592 0.05414 -0.03460
Mn7 -0.03723 0.02233 0.00919
Mn8 -0.00070 -0.00027 0.00106
Ni1 -0.00530 0.01074 -0.00066
Ni2 0.00003 -0.00004 0.00084
Ni3 0.00001 0.00007 0.00142
Ni4 0.00377 0.03190 -0.01342
Hg1 -0.00004 0.00004 -0.00140
Hg2 0.00016 0.00010 0.00390
Hg3 0.00385 -0.00161 -0.00212
Hg4 0.00010 0.00135 0.00360

O1 moved by 0.00750 -0.01299 0.00000
O1 -0.09449 0.15610 -0.04316
O2 0.00001 -0.00015 0.00026
O3 0.00010 0.00009 0.00027
O4 0.00219 0.00422 -0.00202
O5 0.00173 -0.00695 0.00996
O6 -0.00008 0.00002 0.00031
O7 0.00006 -0.00030 0.00059
O8 0.00066 -0.00114 0.00101
O9 -0.00109 0.00010 0.00090
O10 0.00024 0.00016 0.00069
O11 -0.00028 0.00013 0.00062
O12 -0.00029 -0.00056 0.00052
O13 -0.00038 0.00011 0.00091
O14 0.00023 -0.01024 -0.00203
O15 0.02078 -0.01222 -0.00222
O16 -0.00015 -0.00057 0.00094
O17 0.00059 0.00012 0.00100
O18 -0.00476 -0.00045 -0.00369
O19 0.00700 -0.00119 -0.00697
O20 -0.00036 0.00063 0.00100
O21 -0.00008 -0.00072 0.00195
O22 0.00100 -0.00092 -0.00452
O23 0.00325 -0.00711 0.01007
O24 0.00030 -0.00018 -0.00035
Mn1 -0.00103 0.00229 0.00018
Mn2 -0.00005 0.00000 -0.00037
Mn3 0.00001 0.00002 -0.00114
Mn4 0.00236 0.00061 0.00007
Mn5 -0.00083 0.00014 -0.00100
Mn6 0.02926 -0.05858 0.03862
Mn7 0.03589 -0.02219 -0.00888
Mn8 0.00071 0.00027 -0.00014
Ni1 0.00460 -0.01062 0.00079
Ni2 -0.00002 0.00004 -0.00143
Ni3 -0.00002 -0.00007 -0.00093
Ni4 -0.00286 -0.03102 0.01240
Hg1 0.00004 -0.00004 -0.00401
Hg2 -0.00016 -0.00010 0.00139
Hg3 -0.00395 0.00162 -0.00325
Hg4 -0.00009 -0.00138 0.00163

O1 moved by 0.00750 0.01299 0.00000
O1 -0.10358 -0.16083 0.08097
O2 0.00045 -0.00034 -0.00102
O3 0.00005 0.00056 -0.00100
O4 0.00334 -0.00359 -0.00438
O5 -0.00386 0.00301 -0.00618
O6 -0.00051 -0.00022 -0.00101
O7 0.00047 -0.00046 -0.00072
O8 0.00012 0.00211 -0.00035
O9 -0.00066 -0.00031 -0.00105
O10 0.00019 0.00062 -0.00072
O11 -0.00065 -0.00020 -0.00076
O12 0.00052 -0.00032 -0.00080
O13 -0.00003 0.00017 -0.00026
O14 0.02143 0.01223 -0.00284
O15 -0.00012 0.00964 -0.00101
O16 -0.00011 -0.00010 -0.00027
O17 0.00015 0.00000 -0.00026
O18 0.00166 0.00482 0.00703
O19 -0.00790 0.00224 0.00935
O20 0.00010 0.00034 -0.00077
O21 -0.00004 -0.00027 -0.00082
O22 0.00648 -0.00519 0.00456
O23 0.00228 0.00599 -0.01679
O24 0.00015 -0.00017 -0.00067
Mn1 0.00178 0.00007 0.00061
Mn2 0.00000 0.00001 0.00106
Mn3 0.00002 0.00000 0.00022
Mn4 -0.00097 -0.00228 0.00133
Mn5 0.00003 -0.00003 0.00037
Mn6 0.00664 0.04194 -0.02298
Mn7 0.03063 0.03088 -0.02365
Mn8 0.00003 -0.00023 0.00111
Ni1 0.01021 0.00979 0.00544
Ni2 0.00001 0.00000 0.00094
Ni3 -0.00001 0.00000 0.00150
Ni4 0.03191 0.05069 -0.02853
Hg1 -0.00003 -0.00003 -0.00127
Hg2 -0.00011 0.00010 0.00402
Hg3 -0.00041 -0.00075 -0.00362
Hg4 0.00033 0.00010 0.00319

O1 moved by -0.00750 -0.01299 0.00000
O1 0.10111 0.15719 -0.07983
O2 0.00000 -0.00011 0.00033
O3 0.00010 0.00007 0.00033
O4 -0.00291 0.00402 0.00510
O5 0.00400 -0.00373 0.00695
O6 -0.00010 0.00005 0.00033
O7 0.00002 -0.00030 0.00066
O8 0.00037 -0.00133 0.00044
O9 -0.00024 0.00034 0.00112
O10 0.00023 0.00017 0.00069
O11 -0.00025 0.00015 0.00072
O12 -0.00011 -0.00049 0.00091
O13 -0.00044 0.00028 0.00099
O14 -0.02137 -0.01255 0.00193
O15 -0.00019 -0.01038 0.00012
O16 -0.00004 -0.00054 0.00099
O17 0.00048 0.00019 0.00099
O18 -0.00235 -0.00471 -0.00625
O19 0.00762 -0.00319 -0.00909
O20 -0.00061 0.00042 0.00088
O21 -0.00038 -0.00054 0.00091
O22 -0.00587 0.00522 -0.00432
O23 -0.00262 -0.00511 0.01705
O24 0.00077 0.00023 0.00075
Mn1 -0.00177 -0.00007 -0.00132
Mn2 0.00001 -0.00001 -0.00043
Mn3 -0.00002 0.00000 -0.00120
Mn4 0.00097 0.00228 -0.00047
Mn5 -0.00004 0.00003 -0.00106
Mn6 -0.00588 -0.04241 0.02401
Mn7 -0.03147 -0.03064 0.02350
Mn8 -0.00004 0.00023 -0.00017
Ni1 -0.01056 -0.00964 -0.00518
Ni2 0.00000 0.00000 -0.00153
Ni3 0.00000 0.00000 -0.00100
Ni4 -0.02864 -0.04568 0.02466
Hg1 0.00003 0.00003 -0.00414
Hg2 0.00011 -0.00010 0.00127
Hg3 0.00039 0.00073 -0.00175
Hg4 -0.00033 -0.00009 0.00210

O1 moved by 0.00000 0.00226 -0.01483
O1 -0.03915 -0.09531 0.18899
O2 0.00093 -0.00054 -0.00243
O3 0.00001 0.00108 -0.00239
O4 0.00699 0.00042 -0.00645
O5 -0.00350 0.00988 -0.00930
O6 -0.00098 -0.00050 -0.00243
O7 0.00094 -0.00066 -0.00222
O8 -0.00129 -0.00061 -0.00325
O9 -0.00011 -0.00037 -0.00181
O10 0.00006 0.00123 -0.00233
O11 -0.00102 -0.00054 -0.00218
O12 0.00068 0.00023 -0.00202
O13 0.00041 -0.00003 -0.00167
O14 0.00056 0.00017 0.01001
O15 -0.00451 0.00479 0.01026
O16 -0.00012 0.00040 -0.00169
O17 -0.00035 -0.00027 -0.00170
O18 -0.00212 -0.00622 -0.00531
O19 0.00495 -0.00097 0.00263
O20 0.00041 -0.00010 -0.00237
O21 -0.00052 0.00079 -0.00281
O22 -0.00120 0.00597 0.00221
O23 0.00655 0.01836 -0.02198
O24 -0.00006 -0.00045 -0.00216
Mn1 0.00113 -0.00009 0.00209
Mn2 0.00006 0.00001 0.00267
Mn3 -0.00004 -0.00004 0.00172
Mn4 0.00064 0.00051 0.00279
Mn5 0.00017 0.00010 0.00218
Mn6 -0.01221 0.02524 -0.06641
Mn7 0.02738 0.00810 -0.06332
Mn8 -0.00005 -0.00042 0.00276
Ni1 -0.00224 0.00129 -0.01625
Ni2 0.00001 0.00000 0.00358
Ni3 -0.00001 0.00001 0.00413
Ni4 0.01640 0.02675 -0.03245
Hg1 -0.00006 0.00014 0.00182
Hg2 0.00037 0.00001 0.00709
Hg3 0.00092 0.00078 0.00329
Hg4 -0.00007 0.00082 0.00669

O1 moved by 0.00000 -0.00226 0.01483
O1 0.04075 0.09736 -0.19229
O2 -0.00048 0.00009 0.00175
O3 0.00014 -0.00045 0.00173
O4 -0.00633 0.00001 0.00717
O5 0.00354 -0.01036 0.00979
O6 0.00037 0.00033 0.00176
O7 -0.00046 -0.00010 0.00217
O8 0.00176 0.00136 0.00330
O9 -0.00079 0.00040 0.00190
O10 0.00036 -0.00044 0.00231
O11 0.00012 0.00049 0.00215
O12 -0.00027 -0.00105 0.00215
O13 -0.00089 0.00049 0.00241
O14 0.00045 -0.00036 -0.01121
O15 0.00391 -0.00528 -0.01133
O16 -0.00004 -0.00106 0.00243
O17 0.00098 0.00046 0.00244
O18 0.00147 0.00640 0.00603
O19 -0.00528 -0.00024 -0.00236
O20 -0.00092 0.00087 0.00250
O21 0.00010 -0.00162 0.00292
O22 0.00170 -0.00615 -0.00200
O23 -0.00729 -0.01829 0.02286
O24 0.00098 0.00051 0.00225
Mn1 -0.00112 0.00006 -0.00282
Mn2 -0.00005 -0.00001 -0.00204
Mn3 0.00004 0.00004 -0.00270
Mn4 -0.00064 -0.00049 -0.00198
Mn5 -0.00018 -0.00010 -0.00288
Mn6 0.01372 -0.02741 0.06882
Mn7 -0.03014 -0.00810 0.06485
Mn8 0.00005 0.00042 -0.00185
Ni1 0.00081 -0.00108 0.01557
Ni2 -0.00001 0.00000 -0.00419
Ni3 0.00001 -0.00001 -0.00365
Ni4 -0.01525 -0.02493 0.03121
Hg1 0.00006 -0.00013 -0.00724
Hg2 -0.00036 -0.00001 -0.00182
Hg3 -0.00097 -0.00081 -0.00867
Hg4 0.00008 -0.00082 -0.00143

O7 moved by -0.00750 0.01299 0.00000
O1 -0.00009 0.00012 0.00021
O2 -0.00340 0.00717 0.01114
O3 -0.00136 -0.00217 -0.00308
O4 0.00052 -0.00013 0.00084
O5 0.00013 -0.00059 0.00106
O6 -0.00079 0.00710 -0.00270
O7 0.08581 -0.18859 -0.05443
O8 -0.00073 0.00154 0.00116
O9 0.00068 0.00081 -0.00239
O10 -0.00530 0.01520 -0.00809
O11 -0.01056 0.03274 -0.00165
O12 0.00056 -0.00418 0.00396
O13 -0.00015 0.00015 0.00068
O14 0.00012 0.00002 0.00024
O15 -0.00002 -0.00014 0.00019
O16 -0.00039 0.00115 0.00218
O17 0.00096 -0.00053 0.00064
O18 -0.00050 0.00019 0.00121
O19 -0.00004 -0.00029 0.00058
O20 -0.00029 0.00032 0.00056
O21 -0.00018 -0.00062 0.00057
O22 0.00027 0.00012 0.00058
O23 -0.00025 0.00019 0.00056
O24 0.00063 0.00009 0.00070
Mn1 0.00080 -0.00010 -0.00127
Mn2 0.00668 0.05277 -0.01630
Mn3 -0.03861 0.08428 0.05027
Mn4 -0.00225 0.00062 0.00031
Mn5 0.00024 0.00061 -0.00117
Mn6 0.00002 0.00001 -0.00032
Mn7 0.00000 -0.00003 -0.00108
Mn8 -0.00062 0.00013 -0.00010
Ni1 0.00002 -0.00011 -0.00078
Ni2 -0.00089 -0.00350 -0.00072
Ni3 -0.00279 0.00113 -0.00064
Ni4 0.00003 0.00005 -0.00136
Hg1 -0.03231 -0.00827 0.01606
Hg2 0.00406 0.00278 0.00487
Hg3 0.00001 0.00001 -0.00390
Hg4 -0.00001 -0.00004 0.00143

O7 moved by 0.00750 -0.01299 0.00000
O1 -0.00005 0.00052 -0.00094
O2 0.00377 -0.00767 -0.01188
O3 0.00179 0.00318 0.00226
O4 -0.00009 0.00059 -0.00018
O5 0.00001 -0.00003 -0.00038
O6 0.00057 -0.00796 0.00120
O7 -0.08762 0.19298 0.06100
O8 0.00117 -0.00077 -0.00109
O9 -0.00158 -0.00072 0.00248
O10 0.00555 -0.01490 0.00824
O11 0.01009 -0.03192 0.00168
O12 -0.00016 0.00346 -0.00408
O13 -0.00031 0.00031 0.00000
O14 0.00050 -0.00019 -0.00100
O15 -0.00042 -0.00031 -0.00090
O16 0.00024 -0.00179 -0.00153
O17 -0.00034 0.00071 0.00003
O18 -0.00009 -0.00003 -0.00051
O19 -0.00046 -0.00046 -0.00067
O20 -0.00020 0.00044 -0.00050
O21 -0.00024 -0.00018 -0.00054
O22 0.00063 -0.00016 -0.00066
O23 -0.00016 0.00062 -0.00068
O24 0.00027 -0.00004 -0.00067
Mn1 -0.00087 0.00010 0.00068
Mn2 -0.00612 -0.05100 0.01519
Mn3 0.04053 -0.09090 -0.05600
Mn4 0.00230 -0.00067 0.00066
Mn5 -0.00024 -0.00059 0.00054
Mn6 -0.00003 -0.00002 0.00101
Mn7 0.00000 0.00003 0.00016
Mn8 0.00061 -0.00013 0.00107
Ni1 -0.00002 0.00010 0.00137
Ni2 0.00092 0.00353 0.00024
Ni3 0.00281 -0.00113 0.00134
Ni4 -0.00003 -0.00004 0.00086
Hg1 0.03115 0.00761 -0.02097
Hg2 -0.00389 -0.00263 0.00058
Hg3 -0.00001 -0.00001 -0.00140
Hg4 0.00001 0.00003 0.00398

O7 moved by 0.00750 0.01299 0.00000
O1 -0.00005 0.00036 -0.00046
O2 0.00259 0.00515 -0.00738
O3 -0.00196 0.00645 0.00313
O4 0.00020 0.00036 0.00017
O5 0.00038 -0.00033 0.00043
O6 0.00025 -0.00216 0.00424
O7 -0.07920 -0.18781 0.03060
O8 0.00102 0.00161 0.00125
O9 0.00077 -0.00118 -0.00005
O10 0.01868 0.02820 -0.00481
O11 0.00492 0.02425 -0.00010
O12 -0.00414 -0.00330 -0.00357
O13 0.00008 -0.00016 -0.00007
O14 0.00034 -0.00008 -0.00052
O15 -0.00027 -0.00025 -0.00051
O16 -0.00011 0.00147 0.00070
O17 0.00057 -0.00051 0.00018
O18 -0.00018 0.00035 0.00004
O19 -0.00029 -0.00039 -0.00017
O20 -0.00008 0.00038 -0.00016
O21 -0.00027 -0.00040 -0.00008
O22 0.00048 -0.00006 -0.00018
O23 -0.00020 0.00046 -0.00021
O24 0.00042 -0.00006 -0.00008
Mn1 -0.00055 -0.00036 -0.00004
Mn2 0.03946 0.06252 -0.03751
Mn3 -0.00505 0.06771 0.02610
Mn4 -0.00037 -0.00236 0.00108
Mn5 -0.00002 0.00027 -0.00045
Mn6 -0.00002 0.00002 0.00048
Mn7 0.00002 -0.00001 -0.00033
Mn8 -0.00026 0.00004 0.00070
Ni1 0.00008 0.00003 0.00060
Ni2 -0.00080 -0.00344 -0.00117
Ni3 -0.00285 0.00188 -0.00048
Ni4 -0.00005 0.00001 0.00002
Hg1 0.02502 -0.00550 -0.01963
Hg2 0.00143 0.00684 0.00764
Hg3 0.00001 0.00001 -0.00239
Hg4 -0.00002 -0.00001 0.00297

O7 moved by -0.00750 -0.01299 0.00000
O1 -0.00009 0.00029 -0.00026
O2 -0.00230 -0.00545 0.00678
O3 0.00246 -0.00540 -0.00449
O4 0.00023 0.00010 0.00051
O5 -0.00024 -0.00030 0.00026
O6 -0.00054 0.00158 -0.00509
O7 0.07726 0.18394 -0.02515
O8 -0.00054 -0.00090 -0.00122
O9 -0.00168 0.00119 0.00020
O10 -0.01741 -0.02754 0.00468
O11 -0.00593 -0.02368 0.00012
O12 0.00455 0.00255 0.00351
O13 -0.00055 0.00061 0.00075
O14 0.00027 -0.00008 -0.00023
O15 -0.00017 -0.00020 -0.00020
O16 -0.00005 -0.00208 -0.00002
O17 0.00006 0.00068 0.00049
O18 -0.00042 -0.00018 0.00067
O19 -0.00021 -0.00036 0.00009
O20 -0.00041 0.00037 0.00022
O21 -0.00015 -0.00039 0.00012
O22 0.00042 0.00002 0.00010
O23 -0.00020 0.00035 0.00010
O24 0.00048 0.00011 0.00012
Mn1 0.00050 0.00036 -0.00057
Mn2 -0.03789 -0.05826 0.03415
Mn3 0.00590 -0.07032 -0.02882
Mn4 0.00044 0.00232 -0.00010
Mn5 0.00002 -0.00026 -0.00018
Mn6 0.00001 -0.00003 0.00019
Mn7 -0.00002 0.00001 -0.00060
Mn8 0.00024 -0.00004 0.00027
Ni1 -0.00008 -0.00004 -0.00002
Ni2 0.00081 0.00340 0.00070
Ni3 0.00278 -0.00184 0.00116
Ni4 0.00005 0.00000 -0.00052
Hg1 -0.02619 0.00600 0.01482
Hg2 -0.00144 -0.00652 -0.00201
Hg3 -0.00001 -0.00001 -0.00293
Hg4 0.00002 0.00001 0.00243

O7 moved by 0.00000 0.00226 -0.01483
O1 0.00000 0.00106 -0.00239
O2 0.01722 -0.00108 -0.02044
O3 0.00176 -0.00868 0.00067
O4 -0.00045 0.00105 -0.00179
O5 -0.00001 0.00066 -0.00185
O6 0.00414 0.00284 0.00109
O7 -0.08471 -0.01751 0.17183
O8 0.00034 -0.00073 -0.00119
O9 -0.00263 0.00120 0.00285
O10 0.00109 0.00213 0.01483
O11 0.00718 0.00414 0.01577
O12 0.00331 0.00556 -0.01725
O13 0.00065 0.00015 -0.00162
O14 0.00098 -0.00047 -0.00253
O15 -0.00094 -0.00052 -0.00236
O16 0.00045 0.00074 -0.00261
O17 -0.00046 -0.00077 -0.00131
O18 0.00154 0.00021 -0.00219
O19 -0.00097 -0.00065 -0.00221
O20 0.00047 0.00018 -0.00215
O21 -0.00031 0.00042 -0.00208
O22 0.00104 -0.00052 -0.00220
O23 -0.00005 0.00118 -0.00227
O24 -0.00008 -0.00040 -0.00207
Mn1 -0.00463 0.00038 0.00293
Mn2 0.02141 0.03979 -0.07378
Mn3 0.00789 -0.02282 -0.07264
Mn4 0.00319 -0.00312 0.00346
Mn5 -0.00043 -0.00054 0.00193
Mn6 -0.00008 -0.00001 0.00266
Mn7 0.00002 0.00003 0.00171
Mn8 0.00045 -0.00015 0.00278
Ni1 0.00004 0.00028 0.00425
Ni2 0.00274 -0.00049 0.00411
Ni3 -0.00125 -0.00063 0.00342
Ni4 -0.00008 -0.00014 0.00368
Hg1 0.02498 0.00250 -0.01956
Hg2 -0.00377 -0.00525 -0.01024
Hg3 0.00001 0.00002 0.00170
Hg4 -0.00005 0.00001 0.00707

O7 moved by 0.00000 -0.00226 0.01483
O1 -0.00014 -0.00042 0.00168
O2 -0.01604 0.00055 0.01891
O3 -0.00136 0.00963 -0.00166
O4 0.00090 -0.00061 0.00250
O5 0.00016 -0.00131 0.00257
O6 -0.00467 -0.00316 -0.00204
O7 0.08293 0.01395 -0.16742
O8 0.00015 0.00154 0.00131
O9 0.00177 -0.00122 -0.00277
O10 -0.00087 -0.00165 -0.01462
O11 -0.00810 -0.00414 -0.01561
O12 -0.00299 -0.00649 0.01776
O13 -0.00111 0.00030 0.00233
O14 -0.00038 0.00031 0.00179
O15 0.00050 0.00008 0.00167
O16 -0.00061 -0.00137 0.00331
O17 0.00109 0.00094 0.00203
O18 -0.00219 -0.00005 0.00296
O19 0.00049 -0.00009 0.00216
O20 -0.00096 0.00058 0.00224
O21 -0.00010 -0.00122 0.00214
O22 -0.00015 0.00049 0.00215
O23 -0.00035 -0.00038 0.00219
O24 0.00099 0.00046 0.00213
Mn1 0.00466 -0.00036 -0.00359
Mn2 -0.01972 -0.03587 0.07073
Mn3 -0.00733 0.02144 0.07071
Mn4 -0.00318 0.00312 -0.00253
Mn5 0.00043 0.00055 -0.00259
Mn6 0.00008 0.00000 -0.00201
Mn7 -0.00002 -0.00003 -0.00266
Mn8 -0.00045 0.00015 -0.00184
Ni1 -0.00004 -0.00029 -0.00373
Ni2 -0.00269 0.00046 -0.00464
Ni3 0.00121 0.00064 -0.00281
Ni4 0.00008 0.00015 -0.00424
Hg1 -0.02585 -0.00243 0.01415
Hg2 0.00386 0.00578 0.01611
Hg3 -0.00001 -0.00002 -0.00706
Hg4 0.00005 -0.00001 -0.00174

Mn1 moved by 0.00000 0.00226 -0.01483
O1 -0.00117 -0.00016 0.00204
O2 -0.00047 -0.00002 0.00206
O3 0.00012 -0.00048 0.00206
O4 -0.02027 -0.01989 -0.05900
O5 -0.01410 0.04104 -0.06390
O6 0.00044 0.00029 0.00209
O7 -0.00104 -0.00002 0.00323
O8 -0.02184 0.04147 -0.07399
O9 -0.01167 -0.02441 -0.06448
O10 0.00053 -0.00104 0.00396
O11 0.00041 0.00068 0.00272
O12 0.03745 0.00592 -0.06914
O13 -0.00097 0.00057 0.00259
O14 0.00083 0.00161 0.00217
O15 0.00053 -0.00156 0.00195
O16 -0.00002 -0.00114 0.00259
O17 0.00100 0.00055 0.00260
O18 0.03401 -0.00157 -0.06160
O19 0.00053 0.00026 0.00242
O20 -0.00105 0.00068 0.00244
O21 -0.00006 -0.00125 0.00243
O22 -0.00032 0.00031 0.00222
O23 -0.00011 -0.00050 0.00232
O24 0.00111 0.00057 0.00241
Mn1 -0.00001 -0.05633 0.35476
Mn2 -0.00034 0.00010 -0.00305
Mn3 0.00017 0.00014 -0.00383
Mn4 -0.00034 0.01130 0.09643
Mn5 -0.00002 0.00001 -0.00287
Mn6 0.00000 -0.00002 -0.00628
Mn7 -0.00012 -0.00008 -0.00333
Mn8 0.00001 0.00000 -0.00189
Ni1 0.00124 0.00146 -0.01041
Ni2 0.00000 -0.00002 -0.00457
Ni3 -0.00001 0.00001 -0.00400
Ni4 -0.00181 0.00120 -0.00813
Hg1 -0.00010 -0.00145 -0.03455
Hg2 -0.00248 0.00171 -0.01093
Hg3 -0.00004 0.00002 -0.00744
Hg4 0.00000 -0.00002 -0.00210

Mn1 moved by 0.00000 -0.00226 0.01483
O1 0.00106 0.00074 -0.00276
O2 0.00093 -0.00044 -0.00276
O3 0.00004 0.00112 -0.00274
O4 0.02147 0.02142 0.06015
O5 0.01602 -0.04467 0.06629
O6 -0.00106 -0.00048 -0.00278
O7 0.00149 -0.00075 -0.00329
O8 0.02038 -0.03693 0.07009
O9 0.00998 0.02269 0.06238
O10 -0.00008 0.00180 -0.00397
O11 -0.00131 -0.00070 -0.00275
O12 -0.03434 -0.00666 0.06650
O13 0.00051 -0.00012 -0.00186
O14 -0.00028 -0.00178 -0.00292
O15 -0.00093 0.00118 -0.00268
O16 -0.00014 0.00049 -0.00187
O17 -0.00037 -0.00037 -0.00188
O18 -0.03702 0.00186 0.06341
O19 -0.00100 -0.00102 -0.00245
O20 0.00055 0.00008 -0.00233
O21 -0.00036 0.00044 -0.00236
O22 0.00121 -0.00032 -0.00225
O23 -0.00032 0.00130 -0.00239
O24 -0.00019 -0.00051 -0.00233
Mn1 -0.00003 0.05601 -0.34957
Mn2 0.00034 -0.00010 0.00364
Mn3 -0.00017 -0.00014 0.00281
Mn4 0.00037 -0.01120 -0.09476
Mn5 0.00001 0.00000 0.00219
Mn6 0.00000 0.00002 0.00705
Mn7 0.00013 0.00007 0.00241
Mn8 -0.00001 0.00000 0.00283
Ni1 -0.00125 -0.00154 0.01086
Ni2 0.00001 0.00002 0.00399
Ni3 0.00000 -0.00001 0.00452
Ni4 0.00180 -0.00124 0.00746
Hg1 0.00010 0.00138 0.02846
Hg2 0.00242 -0.00165 0.01619
Hg3 0.00004 -0.00002 0.00206
Hg4 0.00000 0.00002 0.00741

Mn3 moved by 0.00000 0.00226 -0.01483
O1 -0.00013 -0.00046 0.00175
O2 0.02649 0.03361 -0.06851
O3 -0.03479 0.01350 -0.06497
O4 0.00084 0.00064 0.00253
O5 0.00003 -0.00108 0.00262
O6 0.00570 -0.02389 -0.05994
O7 0.02246 -0.03228 -0.07288
O8 0.00145 0.00001 0.00343
O9 -0.00088 0.00067 0.00320
O10 0.03208 0.05387 -0.08168
O11 -0.05292 0.00533 -0.07899
O12 -0.00025 -0.00048 0.00233
O13 -0.00113 0.00045 0.00260
O14 -0.00034 0.00036 0.00172
O15 0.00048 0.00012 0.00176
O16 0.00075 -0.00134 0.00255
O17 0.00034 0.00083 0.00283
O18 -0.00079 0.00052 0.00255
O19 0.00050 -0.00010 0.00220
O20 -0.00106 0.00061 0.00242
O21 0.00004 -0.00112 0.00230
O22 -0.00017 0.00049 0.00222
O23 -0.00033 -0.00039 0.00219
O24 0.00111 0.00062 0.00244
Mn1 -0.00017 0.00015 -0.00364
Mn2 -0.00037 0.01128 0.09576
Mn3 0.00002 -0.06331 0.42049
Mn4 0.00017 -0.00030 -0.00404
Mn5 -0.00012 -0.00007 -0.00323
Mn6 -0.00001 -0.00001 -0.00204
Mn7 0.00000 0.00000 -0.00270
Mn8 0.00000 -0.00009 -0.00164
Ni1 0.00002 0.00002 -0.00371
Ni2 0.00168 0.00160 -0.01223
Ni3 0.00047 -0.00309 -0.06418
Ni4 -0.00002 0.00000 -0.00424
Hg1 -0.00216 0.00233 -0.01607
Hg2 0.00102 0.00101 -0.00630
Hg3 -0.00001 0.00000 -0.00718
Hg4 0.00000 -0.00002 -0.00172

Mn3 moved by 0.00000 -0.00226 0.01483
O1 -0.00002 0.00109 -0.00245
O2 -0.02362 -0.03086 0.06431
O3 0.03228 -0.01231 0.06174
O4 -0.00039 -0.00019 -0.00181
O5 0.00010 0.00042 -0.00189
O6 -0.00599 0.02200 0.05746
O7 -0.02265 0.03243 0.07357
O8 -0.00096 0.00078 -0.00339
O9 -0.00004 -0.00065 -0.00316
O10 -0.03404 -0.05631 0.08413
O11 0.05491 -0.00544 0.08074
O12 0.00068 -0.00034 -0.00223
O13 0.00056 0.00000 -0.00183
O14 0.00094 -0.00052 -0.00245
O15 -0.00091 -0.00056 -0.00244
O16 -0.00083 0.00060 -0.00178
O17 0.00033 -0.00054 -0.00208
O18 0.00017 -0.00035 -0.00179
O19 -0.00098 -0.00065 -0.00224
O20 0.00055 0.00016 -0.00232
O21 -0.00046 0.00030 -0.00222
O22 0.00106 -0.00052 -0.00225
O23 -0.00008 0.00118 -0.00226
O24 -0.00019 -0.00056 -0.00236
Mn1 0.00018 -0.00014 0.00300
Mn2 0.00034 -0.01123 -0.09543
Mn3 0.00004 0.06380 -0.41657
Mn4 -0.00017 0.00031 0.00504
Mn5 0.00012 0.00007 0.00252
Mn6 0.00001 0.00000 0.00268
Mn7 -0.00001 0.00000 0.00174
Mn8 0.00000 0.00009 0.00252
Ni1 -0.00002 -0.00003 0.00422
Ni2 -0.00165 -0.00154 0.01163
Ni3 -0.00048 0.00295 0.06273
Ni4 0.00002 0.00001 0.00366
Hg1 0.00222 -0.00242 0.01077
Hg2 -0.00103 -0.00104 0.01167
Hg3 0.00001 -0.00001 0.00179
Hg4 0.00000 0.00002 0.00703

Ni1 moved by 0.00000 0.00226 -0.01483
O1 -0.00546 -0.00055 -0.01596
O2 -0.00101 0.00040 0.00333
O3 0.00016 -0.00105 0.00333
O4 -0.02694 0.00305 -0.02832
O5 0.01666 0.02998 -0.03113
O6 0.00085 0.00066 0.00333
O7 -0.00110 0.00005 0.00398
O8 -0.00024 0.00060 0.00449
O9 -0.00130 -0.00100 0.00490
O10 0.00051 -0.00101 0.00406
O11 0.00061 0.00096 0.00406
O12 0.00129 -0.00048 0.00416
O13 -0.00146 0.00081 0.00405
O14 0.00040 0.00792 -0.01619
O15 0.00415 -0.00161 -0.01602
O16 0.00002 -0.00168 0.00404
O17 0.00144 0.00086 0.00405
O18 0.00972 -0.01591 -0.02474
O19 -0.00017 0.00089 0.00340
O20 -0.00162 0.00086 0.00410
O21 0.00006 -0.00182 0.00406
O22 -0.00080 -0.00045 0.00311
O23 0.00006 -0.00004 0.00328
O24 0.00154 0.00096 0.00404
Mn1 -0.00124 0.00154 -0.01096
Mn2 0.00000 -0.00002 -0.00395
Mn3 -0.00002 0.00003 -0.00444
Mn4 0.00167 0.00160 -0.01151
Mn5 -0.00001 0.00001 -0.00459
Mn6 0.00180 0.00120 -0.00742
Mn7 0.00047 -0.00296 -0.06284
Mn8 0.00002 0.00000 -0.00348
Ni1 -0.00005 -0.02797 0.18815
Ni2 0.00001 0.00000 -0.00718
Ni3 0.00000 0.00000 -0.00665
Ni4 0.00000 0.00435 0.03444
Hg1 0.00007 0.00001 -0.01111
Hg2 0.00000 -0.00024 -0.00940
Hg3 -0.00007 0.00010 -0.01107
Hg4 -0.00003 -0.00001 -0.00540

Ni1 moved by 0.00000 -0.00226 0.01483
O1 0.00678 0.00115 0.01649
O2 0.00147 -0.00085 -0.00404
O3 -0.00001 0.00170 -0.00403
O4 0.02619 -0.00262 0.02899
O5 -0.01534 -0.02891 0.03143
O6 -0.00148 -0.00085 -0.00404
O7 0.00159 -0.00081 -0.00405
O8 0.00068 0.00018 -0.00446
O9 0.00042 0.00098 -0.00487
O10 -0.00009 0.00181 -0.00409
O11 -0.00152 -0.00101 -0.00410
O12 -0.00086 -0.00029 -0.00410
O13 0.00099 -0.00035 -0.00331
O14 -0.00074 -0.00970 0.01706
O15 -0.00512 0.00205 0.01616
O16 -0.00017 0.00103 -0.00332
O17 -0.00081 -0.00067 -0.00332
O18 -0.01020 0.01573 0.02577
O19 -0.00029 -0.00170 -0.00342
O20 0.00112 -0.00010 -0.00401
O21 -0.00049 0.00102 -0.00400
O22 0.00172 0.00048 -0.00311
O23 -0.00054 0.00084 -0.00332
O24 -0.00063 -0.00090 -0.00398
Mn1 0.00125 -0.00146 0.01032
Mn2 0.00001 0.00002 0.00460
Mn3 0.00002 -0.00002 0.00348
Mn4 -0.00167 -0.00154 0.01235
Mn5 0.00000 -0.00001 0.00393
Mn6 -0.00181 -0.00124 0.00817
Mn7 -0.00048 0.00308 0.06407
Mn8 -0.00002 0.00000 0.00442
Ni1 -0.00005 0.02724 -0.19326
Ni2 0.00000 0.00000 0.00662
Ni3 0.00000 0.00000 0.00719
Ni4 0.00000 -0.00441 -0.03501
Hg1 -0.00007 -0.00001 0.00575
Hg2 0.00000 0.00024 0.01464
Hg3 0.00007 -0.00010 0.00570
Hg4 0.00003 0.00001 0.01072

Hg1 moved by 0.00000 0.00226 -0.01483
O1 -0.00020 -0.00123 0.00390
O2 0.00119 0.00022 0.00563
O3 -0.00155 0.00035 0.00548
O4 0.00075 0.00112 0.00437
O5 0.00027 -0.00107 0.00421
O6 0.00062 -0.00186 0.00580
O7 0.03628 -0.00235 -0.01738
O8 0.00218 -0.00245 -0.01242
O9 0.00208 0.00434 -0.01426
O10 -0.02104 0.03823 -0.02007
O11 -0.01400 -0.02425 -0.01306
O12 -0.00447 -0.00130 -0.01320
O13 -0.00162 0.00084 0.00455
O14 -0.00098 0.00080 0.00391
O15 0.00119 0.00046 0.00395
O16 0.00005 -0.00181 0.00459
O17 0.00158 0.00093 0.00464
O18 -0.00137 0.00017 0.00436
O19 0.00126 0.00019 0.00444
O20 -0.00177 0.00095 0.00453
O21 0.00006 -0.00201 0.00452
O22 -0.00079 0.00101 0.00445
O23 -0.00047 -0.00118 0.00442
O24 0.00172 0.00106 0.00451
Mn1 0.00010 -0.00137 -0.03134
Mn2 -0.00246 0.00173 -0.01322
Mn3 0.00221 0.00243 -0.01385
Mn4 0.00101 0.00100 -0.00843
Mn5 -0.00004 0.00002 -0.00508
Mn6 0.00000 -0.00002 -0.00443
Mn7 -0.00001 0.00000 -0.00495
Mn8 0.00000 -0.00002 -0.00390
Ni1 -0.00007 0.00001 -0.00815
Ni2 0.00000 -0.00024 -0.01233
Ni3 -0.00007 0.00010 -0.00811
Ni4 0.00003 -0.00001 -0.00833
Hg1 0.00007 -0.01870 0.11044
Hg2 -0.00172 0.00393 0.03774
Hg3 0.00000 0.00000 -0.01164
Hg4 0.00000 0.00001 -0.00628

Hg1 moved by 0.00000 -0.00226 0.01483
O1 0.00007 0.00189 -0.00464
O2 -0.00067 -0.00069 -0.00638
O3 0.00168 0.00034 -0.00624
O4 -0.00026 -0.00075 -0.00362
O5 -0.00021 0.00042 -0.00343
O6 -0.00127 0.00162 -0.00655
O7 -0.03503 0.00150 0.01766
O8 -0.00193 0.00388 0.01323
O9 -0.00361 -0.00500 0.01541
O10 0.02056 -0.03623 0.02015
O11 0.01313 0.02402 0.01348
O12 0.00572 0.00040 0.01421
O13 0.00115 -0.00038 -0.00382
O14 0.00160 -0.00097 -0.00467
O15 -0.00165 -0.00091 -0.00467
O16 -0.00020 0.00116 -0.00387
O17 -0.00095 -0.00074 -0.00391
O18 0.00080 0.00006 -0.00357
O19 -0.00174 -0.00094 -0.00449
O20 0.00127 -0.00019 -0.00445
O21 -0.00048 0.00121 -0.00448
O22 0.00168 -0.00104 -0.00449
O23 0.00006 0.00198 -0.00451
O24 -0.00081 -0.00101 -0.00446
Mn1 -0.00010 0.00146 0.03167
Mn2 0.00243 -0.00164 0.01389
Mn3 -0.00217 -0.00232 0.01299
Mn4 -0.00104 -0.00105 0.00953
Mn5 0.00003 -0.00002 0.00442
Mn6 0.00000 0.00001 0.00508
Mn7 0.00001 -0.00001 0.00402
Mn8 0.00000 0.00002 0.00484
Ni1 0.00007 -0.00002 0.00871
Ni2 0.00001 0.00024 0.01171
Ni3 0.00007 -0.00010 0.00866
Ni4 -0.00003 0.00002 0.00778
Hg1 0.00006 0.01787 -0.12033
Hg2 0.00177 -0.00411 -0.03281
Hg3 0.00000 0.00000 0.00630
Hg4 0.00000 -0.00001 0.01162
```

### The stretched cell

Its vectors, as rows in Å, are:

```
 -2.5615    4.4367    0.0000
  2.5615    4.4367    0.0000
  0.0000    2.9578  -19.4624
```

It returned this stress in GPa, positive in tension:

```
1.7680  0.0000  0.0000
0.0000  1.7680  0.0000
0.0000  0.0000  1.7577
```

So its pressure is -1.7619 GPa from the relaxed cell's -0.0027, at a volume +1.20% from it. The largest force left on an atom is 2.6 meV/Å. Its displaced cells returned these forces in eV/Å, with the shifts in Å:

```
at rest
O1 -0.00007 0.00038 -0.00049
O2 0.00029 -0.00025 -0.00048
O3 0.00007 0.00038 -0.00049
O4 0.00029 0.00025 0.00048
O5 0.00007 -0.00038 0.00049
O6 -0.00035 -0.00013 -0.00049
O7 0.00020 -0.00034 0.00008
O8 0.00020 0.00034 -0.00008
O9 -0.00040 0.00000 -0.00008
O10 0.00019 0.00035 0.00008
O11 -0.00040 0.00000 0.00008
O12 0.00019 -0.00035 -0.00008
O13 -0.00029 0.00025 0.00048
O14 0.00035 -0.00013 -0.00049
O15 -0.00029 -0.00025 -0.00048
O16 -0.00007 -0.00038 0.00049
O17 0.00035 0.00013 0.00049
O18 -0.00035 0.00013 0.00049
O19 -0.00020 -0.00034 0.00008
O20 -0.00020 0.00034 -0.00008
O21 -0.00019 -0.00035 -0.00008
O22 0.00040 0.00000 0.00008
O23 -0.00019 0.00035 0.00008
O24 0.00040 0.00000 -0.00008
Mn1 0.00000 0.00000 -0.00025
Mn2 0.00000 0.00000 0.00025
Mn3 0.00000 0.00000 -0.00046
Mn4 0.00000 0.00000 0.00046
Mn5 0.00000 0.00000 -0.00025
Mn6 0.00000 0.00000 0.00025
Mn7 0.00000 0.00000 -0.00046
Mn8 0.00000 0.00000 0.00046
Ni1 0.00000 0.00000 0.00031
Ni2 0.00000 0.00000 -0.00031
Ni3 0.00000 0.00000 0.00031
Ni4 0.00000 0.00000 -0.00031
Hg1 0.00000 0.00000 -0.00257
Hg2 0.00000 0.00000 0.00257
Hg3 0.00000 0.00000 -0.00257
Hg4 0.00000 0.00000 0.00257

O1 moved by -0.00750 0.01299 0.00000
O1 0.08556 -0.14052 0.03199
O2 0.00048 -0.00032 -0.00101
O3 0.00005 0.00058 -0.00103
O4 -0.00157 -0.00356 0.00268
O5 -0.00142 0.00594 -0.00887
O6 -0.00056 -0.00023 -0.00106
O7 0.00036 -0.00041 -0.00048
O8 -0.00019 0.00185 -0.00095
O9 0.00024 -0.00007 -0.00089
O10 0.00017 0.00057 -0.00055
O11 -0.00055 -0.00014 -0.00049
O12 0.00063 -0.00023 -0.00044
O13 -0.00016 0.00036 0.00001
O14 0.00093 0.00958 0.00101
O15 -0.02146 0.01136 0.00144
O16 0.00000 -0.00016 -0.00002
O17 0.00012 0.00012 -0.00008
O18 0.00386 0.00070 0.00438
O19 -0.00657 -0.00175 0.00853
O20 -0.00011 0.00010 -0.00091
O21 -0.00031 -0.00004 -0.00183
O22 0.00074 0.00114 0.00378
O23 -0.00366 0.00782 -0.00968
O24 0.00054 0.00019 0.00033
Mn1 0.00096 -0.00214 -0.00082
Mn2 0.00006 0.00000 0.00082
Mn3 0.00000 -0.00002 0.00008
Mn4 -0.00221 -0.00063 0.00068
Mn5 0.00077 -0.00012 0.00031
Mn6 -0.02217 0.04871 -0.03094
Mn7 -0.03525 0.02186 0.00836
Mn8 -0.00068 -0.00028 0.00095
Ni1 -0.00416 0.01072 0.00045
Ni2 0.00002 -0.00005 0.00074
Ni3 0.00001 0.00007 0.00138
Ni4 0.00152 0.02910 -0.01150
Hg1 -0.00004 0.00004 -0.00137
Hg2 0.00017 0.00011 0.00372
Hg3 0.00377 -0.00152 -0.00203
Hg4 0.00010 0.00130 0.00334

O1 moved by 0.00750 -0.01299 0.00000
O1 -0.08727 0.14456 -0.03663
O2 0.00009 -0.00018 0.00007
O3 0.00008 0.00018 0.00006
O4 0.00209 0.00403 -0.00168
O5 0.00162 -0.00676 0.00979
O6 -0.00014 -0.00004 0.00012
O7 0.00002 -0.00026 0.00065
O8 0.00060 -0.00113 0.00079
O9 -0.00105 0.00007 0.00075
O10 0.00022 0.00012 0.00074
O11 -0.00023 0.00014 0.00068
O12 -0.00028 -0.00047 0.00031
O13 -0.00043 0.00014 0.00098
O14 0.00012 -0.00981 -0.00220
O15 0.02011 -0.01171 -0.00245
O16 -0.00013 -0.00061 0.00104
O17 0.00060 0.00016 0.00108
O18 -0.00454 -0.00035 -0.00334
O19 0.00640 0.00055 -0.00768
O20 -0.00030 0.00058 0.00080
O21 -0.00008 -0.00067 0.00172
O22 -0.00019 -0.00125 -0.00365
O23 0.00348 -0.00706 0.00978
O24 0.00025 -0.00019 -0.00047
Mn1 -0.00097 0.00215 0.00030
Mn2 -0.00006 0.00000 -0.00035
Mn3 0.00001 0.00002 -0.00102
Mn4 0.00221 0.00065 0.00017
Mn5 -0.00079 0.00013 -0.00083
Mn6 0.02524 -0.05277 0.03451
Mn7 0.03398 -0.02170 -0.00807
Mn8 0.00068 0.00028 -0.00007
Ni1 0.00347 -0.01058 -0.00025
Ni2 -0.00002 0.00004 -0.00140
Ni3 -0.00001 -0.00007 -0.00082
Ni4 -0.00067 -0.02826 0.01043
Hg1 0.00004 -0.00004 -0.00383
Hg2 -0.00017 -0.00011 0.00136
Hg3 -0.00388 0.00153 -0.00312
Hg4 -0.00010 -0.00133 0.00170

O1 moved by 0.00750 0.01299 0.00000
O1 -0.09689 -0.14951 0.07223
O2 0.00049 -0.00036 -0.00108
O3 0.00004 0.00060 -0.00109
O4 0.00328 -0.00339 -0.00403
O5 -0.00369 0.00288 -0.00589
O6 -0.00054 -0.00026 -0.00108
O7 0.00039 -0.00041 -0.00054
O8 0.00009 0.00203 -0.00039
O9 -0.00058 -0.00032 -0.00110
O10 0.00018 0.00055 -0.00054
O11 -0.00057 -0.00015 -0.00058
O12 0.00048 -0.00027 -0.00085
O13 -0.00011 0.00020 -0.00007
O14 0.02088 0.01170 -0.00310
O15 -0.00031 0.00912 -0.00116
O16 -0.00009 -0.00018 -0.00006
O17 0.00022 0.00005 -0.00007
O18 0.00143 0.00462 0.00683
O19 -0.00733 0.00178 0.00950
O20 0.00013 0.00029 -0.00082
O21 -0.00004 -0.00022 -0.00087
O22 0.00569 -0.00505 0.00462
O23 0.00239 0.00566 -0.01596
O24 0.00010 -0.00018 -0.00074
Mn1 0.00167 0.00005 0.00061
Mn2 0.00000 0.00002 0.00087
Mn3 0.00002 -0.00001 0.00012
Mn4 -0.00092 -0.00220 0.00113
Mn5 0.00002 -0.00001 0.00036
Mn6 0.00798 0.03910 -0.02065
Mn7 0.02885 0.03059 -0.02133
Mn8 0.00003 -0.00024 0.00099
Ni1 0.00921 0.00985 0.00449
Ni2 0.00001 0.00000 0.00083
Ni3 -0.00001 0.00000 0.00145
Ni4 0.02773 0.04419 -0.02422
Hg1 -0.00003 -0.00004 -0.00126
Hg2 -0.00011 0.00011 0.00382
Hg3 -0.00040 -0.00064 -0.00345
Hg4 0.00032 0.00006 0.00306

O1 moved by -0.00750 -0.01299 0.00000
O1 0.09475 0.14643 -0.07152
O2 0.00008 -0.00014 0.00014
O3 0.00009 0.00015 0.00012
O4 -0.00270 0.00387 0.00502
O5 0.00385 -0.00371 0.00693
O6 -0.00016 -0.00001 0.00013
O7 -0.00001 -0.00026 0.00071
O8 0.00032 -0.00129 0.00023
O9 -0.00024 0.00031 0.00095
O10 0.00021 0.00014 0.00073
O11 -0.00021 0.00016 0.00077
O12 -0.00010 -0.00044 0.00071
O13 -0.00047 0.00030 0.00105
O14 -0.02068 -0.01211 0.00196
O15 -0.00016 -0.00989 0.00001
O16 -0.00003 -0.00059 0.00107
O17 0.00049 0.00023 0.00106
O18 -0.00223 -0.00440 -0.00580
O19 0.00713 -0.00268 -0.00902
O20 -0.00053 0.00038 0.00070
O21 -0.00035 -0.00048 0.00072
O22 -0.00516 0.00511 -0.00418
O23 -0.00271 -0.00488 0.01645
O24 0.00069 0.00019 0.00060
Mn1 -0.00167 -0.00006 -0.00115
Mn2 0.00001 -0.00002 -0.00040
Mn3 -0.00001 0.00000 -0.00106
Mn4 0.00092 0.00220 -0.00028
Mn5 -0.00003 0.00002 -0.00087
Mn6 -0.00728 -0.03957 0.02149
Mn7 -0.02967 -0.03040 0.02119
Mn8 -0.00004 0.00024 -0.00009
Ni1 -0.00957 -0.00970 -0.00417
Ni2 0.00000 -0.00001 -0.00149
Ni3 0.00001 0.00000 -0.00089
Ni4 -0.02470 -0.03959 0.02057
Hg1 0.00003 0.00004 -0.00393
Hg2 0.00011 -0.00011 0.00126
Hg3 0.00037 0.00062 -0.00171
Hg4 -0.00032 -0.00006 0.00202

O1 moved by 0.00000 0.00225 -0.01483
O1 -0.03718 -0.08473 0.17501
O2 0.00092 -0.00053 -0.00234
O3 0.00001 0.00107 -0.00232
O4 0.00674 0.00040 -0.00582
O5 -0.00332 0.00952 -0.00897
O6 -0.00097 -0.00051 -0.00235
O7 0.00082 -0.00060 -0.00188
O8 -0.00127 -0.00058 -0.00316
O9 -0.00013 -0.00035 -0.00169
O10 0.00007 0.00111 -0.00201
O11 -0.00091 -0.00046 -0.00185
O12 0.00066 0.00021 -0.00189
O13 0.00028 0.00002 -0.00132
O14 0.00046 -0.00004 0.00913
O15 -0.00467 0.00484 0.00938
O16 -0.00009 0.00028 -0.00133
O17 -0.00025 -0.00018 -0.00136
O18 -0.00201 -0.00583 -0.00475
O19 0.00516 -0.00167 0.00281
O20 0.00040 -0.00012 -0.00226
O21 -0.00049 0.00078 -0.00272
O22 -0.00245 0.00547 0.00241
O23 0.00643 0.01738 -0.02097
O24 -0.00006 -0.00043 -0.00206
Mn1 0.00112 -0.00014 0.00189
Mn2 0.00007 0.00002 0.00222
Mn3 -0.00004 -0.00005 0.00137
Mn4 0.00057 0.00049 0.00240
Mn5 0.00017 0.00011 0.00192
Mn6 -0.00962 0.02130 -0.06152
Mn7 0.02498 0.00812 -0.05902
Mn8 -0.00006 -0.00042 0.00237
Ni1 -0.00015 0.00133 -0.01423
Ni2 0.00001 0.00000 0.00328
Ni3 -0.00001 0.00002 0.00389
Ni4 0.01356 0.02244 -0.03019
Hg1 -0.00007 0.00015 0.00162
Hg2 0.00040 0.00002 0.00668
Hg3 0.00098 0.00078 0.00328
Hg4 -0.00008 0.00080 0.00636

O1 moved by 0.00000 -0.00225 0.01483
O1 0.03877 0.08681 -0.17842
O2 -0.00035 0.00004 0.00140
O3 0.00012 -0.00032 0.00136
O4 -0.00594 0.00007 0.00682
O5 0.00338 -0.01012 0.00973
O6 0.00027 0.00024 0.00141
O7 -0.00044 -0.00007 0.00206
O8 0.00165 0.00129 0.00296
O9 -0.00070 0.00034 0.00157
O10 0.00033 -0.00043 0.00221
O11 0.00013 0.00047 0.00205
O12 -0.00027 -0.00092 0.00176
O13 -0.00088 0.00048 0.00233
O14 0.00064 -0.00024 -0.01055
O15 0.00394 -0.00536 -0.01069
O16 -0.00003 -0.00105 0.00236
O17 0.00096 0.00047 0.00236
O18 0.00126 0.00611 0.00572
O19 -0.00541 0.00053 -0.00233
O20 -0.00080 0.00080 0.00215
O21 0.00010 -0.00150 0.00259
O22 0.00288 -0.00560 -0.00200
O23 -0.00711 -0.01736 0.02204
O24 0.00086 0.00043 0.00193
Mn1 -0.00112 0.00010 -0.00245
Mn2 -0.00006 -0.00002 -0.00176
Mn3 0.00005 0.00004 -0.00231
Mn4 -0.00056 -0.00046 -0.00161
Mn5 -0.00019 -0.00011 -0.00244
Mn6 0.01101 -0.02329 0.06371
Mn7 -0.02757 -0.00814 0.06048
Mn8 0.00005 0.00042 -0.00149
Ni1 -0.00119 -0.00112 0.01367
Ni2 -0.00001 -0.00001 -0.00395
Ni3 0.00001 -0.00001 -0.00334
Ni4 -0.01250 -0.02076 0.02888
Hg1 0.00007 -0.00014 -0.00683
Hg2 -0.00039 -0.00002 -0.00162
Hg3 -0.00103 -0.00081 -0.00845
Hg4 0.00008 -0.00080 -0.00129

O7 moved by -0.00750 0.01299 0.00000
O1 -0.00009 0.00020 0.00002
O2 -0.00305 0.00732 0.01029
O3 -0.00236 -0.00287 -0.00277
O4 0.00059 -0.00009 0.00092
O5 0.00013 -0.00064 0.00114
O6 0.00030 0.00554 -0.00407
O7 0.07998 -0.17420 -0.04775
O8 -0.00070 0.00148 0.00093
O9 0.00067 0.00075 -0.00241
O10 -0.00551 0.01397 -0.00753
O11 -0.00937 0.03060 -0.00145
O12 0.00046 -0.00386 0.00368
O13 -0.00022 0.00015 0.00075
O14 0.00018 -0.00004 0.00007
O15 -0.00011 -0.00017 0.00001
O16 -0.00035 0.00104 0.00225
O17 0.00099 -0.00043 0.00072
O18 -0.00056 0.00023 0.00129
O19 -0.00001 -0.00028 0.00066
O20 -0.00022 0.00027 0.00040
O21 -0.00018 -0.00056 0.00041
O22 0.00025 0.00013 0.00064
O23 -0.00022 0.00015 0.00064
O24 0.00056 0.00005 0.00054
Mn1 0.00076 -0.00010 -0.00111
Mn2 0.00617 0.04978 -0.01434
Mn3 -0.03647 0.07753 0.04587
Mn4 -0.00216 0.00059 0.00036
Mn5 0.00026 0.00063 -0.00099
Mn6 0.00003 0.00002 -0.00032
Mn7 -0.00001 -0.00003 -0.00098
Mn8 -0.00064 0.00013 -0.00003
Ni1 0.00002 -0.00012 -0.00069
Ni2 -0.00104 -0.00354 -0.00068
Ni3 -0.00273 0.00118 -0.00048
Ni4 0.00003 0.00005 -0.00134
Hg1 -0.02857 -0.00681 0.01451
Hg2 0.00323 0.00193 0.00322
Hg3 0.00000 0.00001 -0.00374
Hg4 -0.00001 -0.00004 0.00137

O7 moved by 0.00750 -0.01299 0.00000
O1 -0.00007 0.00056 -0.00102
O2 0.00353 -0.00788 -0.01126
O3 0.00277 0.00398 0.00168
O4 0.00000 0.00060 0.00001
O5 0.00003 -0.00010 -0.00019
O6 -0.00063 -0.00646 0.00236
O7 -0.08173 0.17822 0.05403
O8 0.00105 -0.00075 -0.00111
O9 -0.00150 -0.00071 0.00228
O10 0.00576 -0.01373 0.00789
O11 0.00898 -0.02978 0.00169
O12 -0.00008 0.00325 -0.00404
O13 -0.00037 0.00035 0.00019
O14 0.00054 -0.00023 -0.00108
O15 -0.00048 -0.00032 -0.00099
O16 0.00022 -0.00181 -0.00129
O17 -0.00029 0.00071 0.00022
O18 -0.00014 0.00003 -0.00034
O19 -0.00040 -0.00044 -0.00050
O20 -0.00016 0.00040 -0.00057
O21 -0.00021 -0.00013 -0.00060
O22 0.00058 -0.00012 -0.00050
O23 -0.00014 0.00056 -0.00051
O24 0.00021 -0.00005 -0.00074
Mn1 -0.00083 0.00010 0.00067
Mn2 -0.00566 -0.04810 0.01317
Mn3 0.03830 -0.08371 -0.05119
Mn4 0.00221 -0.00064 0.00058
Mn5 -0.00026 -0.00061 0.00053
Mn6 -0.00003 -0.00002 0.00084
Mn7 0.00000 0.00002 0.00008
Mn8 0.00063 -0.00012 0.00096
Ni1 -0.00002 0.00012 0.00135
Ni2 0.00106 0.00357 0.00014
Ni3 0.00275 -0.00118 0.00123
Ni4 -0.00003 -0.00005 0.00077
Hg1 0.02746 0.00623 -0.01924
Hg2 -0.00308 -0.00178 0.00202
Hg3 -0.00001 -0.00001 -0.00135
Hg4 0.00001 0.00003 0.00382

O7 moved by 0.00750 0.01299 0.00000
O1 -0.00006 0.00041 -0.00058
O2 0.00276 0.00542 -0.00736
O3 -0.00309 0.00507 0.00352
O4 0.00028 0.00036 0.00032
O5 0.00036 -0.00040 0.00057
O6 0.00108 -0.00301 0.00299
O7 -0.07433 -0.17367 0.02986
O8 0.00089 0.00155 0.00108
O9 0.00076 -0.00111 -0.00020
O10 0.01716 0.02621 -0.00440
O11 0.00520 0.02267 0.00011
O12 -0.00383 -0.00295 -0.00335
O13 -0.00001 -0.00011 0.00006
O14 0.00039 -0.00013 -0.00063
O15 -0.00034 -0.00027 -0.00062
O16 -0.00007 0.00135 0.00083
O17 0.00062 -0.00043 0.00032
O18 -0.00024 0.00038 0.00018
O19 -0.00024 -0.00037 -0.00002
O20 -0.00004 0.00033 -0.00024
O21 -0.00026 -0.00036 -0.00018
O22 0.00044 -0.00004 -0.00005
O23 -0.00018 0.00040 -0.00007
O24 0.00037 -0.00009 -0.00018
Mn1 -0.00050 -0.00034 -0.00001
Mn2 0.03815 0.05851 -0.03392
Mn3 -0.00365 0.06297 0.02341
Mn4 -0.00038 -0.00223 0.00104
Mn5 -0.00001 0.00029 -0.00036
Mn6 -0.00001 0.00002 0.00037
Mn7 0.00002 -0.00001 -0.00035
Mn8 -0.00027 0.00003 0.00066
Ni1 0.00009 0.00003 0.00061
Ni2 -0.00076 -0.00348 -0.00111
Ni3 -0.00285 0.00186 -0.00032
Ni4 -0.00005 0.00000 -0.00005
Hg1 0.02158 -0.00432 -0.01785
Hg2 0.00106 0.00541 0.00543
Hg3 0.00001 0.00001 -0.00231
Hg4 -0.00002 -0.00001 0.00283

O7 moved by -0.00750 -0.01299 0.00000
O1 -0.00010 0.00035 -0.00042
O2 -0.00234 -0.00576 0.00651
O3 0.00354 -0.00394 -0.00512
O4 0.00031 0.00014 0.00062
O5 -0.00020 -0.00035 0.00038
O6 -0.00145 0.00235 -0.00409
O7 0.07246 0.17011 -0.02453
O8 -0.00050 -0.00088 -0.00129
O9 -0.00159 0.00107 0.00012
O10 -0.01598 -0.02564 0.00450
O11 -0.00608 -0.02209 0.00012
O12 0.00420 0.00231 0.00304
O13 -0.00058 0.00060 0.00088
O14 0.00034 -0.00013 -0.00037
O15 -0.00025 -0.00022 -0.00035
O16 -0.00006 -0.00209 0.00015
O17 0.00010 0.00070 0.00062
O18 -0.00047 -0.00011 0.00078
O19 -0.00017 -0.00034 0.00019
O20 -0.00034 0.00033 0.00007
O21 -0.00013 -0.00033 -0.00001
O22 0.00039 0.00004 0.00019
O23 -0.00019 0.00030 0.00021
O24 0.00041 0.00008 -0.00001
Mn1 0.00045 0.00034 -0.00044
Mn2 -0.03663 -0.05449 0.03069
Mn3 0.00439 -0.06544 -0.02595
Mn4 0.00045 0.00220 -0.00009
Mn5 0.00001 -0.00028 -0.00010
Mn6 0.00002 -0.00003 0.00014
Mn7 -0.00003 0.00001 -0.00056
Mn8 0.00025 -0.00003 0.00026
Ni1 -0.00009 -0.00003 0.00004
Ni2 0.00078 0.00343 0.00058
Ni3 0.00279 -0.00181 0.00106
Ni4 0.00005 -0.00001 -0.00053
Hg1 -0.02267 0.00476 0.01323
Hg2 -0.00106 -0.00512 -0.00006
Hg3 -0.00001 -0.00001 -0.00279
Hg4 0.00002 0.00000 0.00235

O7 moved by 0.00000 0.00225 -0.01483
O1 -0.00002 0.00104 -0.00232
O2 0.01659 -0.00100 -0.01978
O3 0.00079 -0.00930 0.00062
O4 -0.00034 0.00106 -0.00146
O5 0.00002 0.00051 -0.00150
O6 0.00352 0.00298 0.00093
O7 -0.07735 -0.01831 0.15860
O8 0.00035 -0.00067 -0.00120
O9 -0.00252 0.00110 0.00263
O10 0.00103 0.00185 0.01400
O11 0.00692 0.00391 0.01490
O12 0.00298 0.00528 -0.01615
O13 0.00050 0.00023 -0.00125
O14 0.00099 -0.00048 -0.00245
O15 -0.00095 -0.00052 -0.00229
O16 0.00047 0.00057 -0.00227
O17 -0.00038 -0.00066 -0.00097
O18 0.00137 0.00027 -0.00188
O19 -0.00086 -0.00062 -0.00188
O20 0.00045 0.00014 -0.00207
O21 -0.00028 0.00041 -0.00199
O22 0.00096 -0.00045 -0.00189
O23 -0.00005 0.00107 -0.00194
O24 -0.00009 -0.00039 -0.00198
Mn1 -0.00431 0.00031 0.00267
Mn2 0.02039 0.03610 -0.06819
Mn3 0.00683 -0.01905 -0.06798
Mn4 0.00296 -0.00296 0.00312
Mn5 -0.00044 -0.00056 0.00168
Mn6 -0.00008 -0.00001 0.00223
Mn7 0.00002 0.00003 0.00136
Mn8 0.00046 -0.00016 0.00240
Ni1 0.00005 0.00030 0.00405
Ni2 0.00290 -0.00042 0.00401
Ni3 -0.00126 -0.00061 0.00331
Ni4 -0.00009 -0.00015 0.00340
Hg1 0.02160 0.00247 -0.01873
Hg2 -0.00307 -0.00335 -0.00792
Hg3 0.00001 0.00002 0.00153
Hg4 -0.00005 0.00001 0.00669

O7 moved by 0.00000 -0.00225 0.01483
O1 -0.00014 -0.00029 0.00134
O2 -0.01533 0.00044 0.01806
O3 -0.00046 0.01033 -0.00188
O4 0.00094 -0.00058 0.00244
O5 0.00015 -0.00128 0.00250
O6 -0.00412 -0.00341 -0.00214
O7 0.07564 0.01509 -0.15420
O8 0.00005 0.00144 0.00107
O9 0.00173 -0.00116 -0.00277
O10 -0.00084 -0.00146 -0.01359
O11 -0.00772 -0.00385 -0.01453
O12 -0.00268 -0.00610 0.01636
O13 -0.00110 0.00027 0.00222
O14 -0.00027 0.00022 0.00147
O15 0.00036 0.00003 0.00133
O16 -0.00059 -0.00132 0.00328
O17 0.00109 0.00093 0.00195
O18 -0.00213 0.00000 0.00289
O19 0.00046 -0.00009 0.00208
O20 -0.00084 0.00053 0.00192
O21 -0.00010 -0.00111 0.00183
O22 -0.00015 0.00046 0.00206
O23 -0.00032 -0.00038 0.00211
O24 0.00088 0.00038 0.00182
Mn1 0.00432 -0.00030 -0.00317
Mn2 -0.01878 -0.03248 0.06523
Mn3 -0.00630 0.01777 0.06612
Mn4 -0.00294 0.00296 -0.00221
Mn5 0.00043 0.00057 -0.00217
Mn6 0.00009 0.00000 -0.00175
Mn7 -0.00002 -0.00003 -0.00228
Mn8 -0.00047 0.00016 -0.00150
Ni1 -0.00005 -0.00030 -0.00345
Ni2 -0.00284 0.00039 -0.00462
Ni3 0.00122 0.00063 -0.00263
Ni4 0.00009 0.00015 -0.00404
Hg1 -0.02245 -0.00241 0.01358
Hg2 0.00314 0.00380 0.01352
Hg3 -0.00001 -0.00002 -0.00668
Hg4 0.00005 -0.00001 -0.00157

Mn1 moved by 0.00000 0.00225 -0.01483
O1 -0.00116 -0.00002 0.00164
O2 -0.00032 -0.00008 0.00160
O3 0.00010 -0.00031 0.00157
O4 -0.01821 -0.01771 -0.05495
O5 -0.01230 0.03675 -0.05885
O6 0.00030 0.00019 0.00163
O7 -0.00096 0.00001 0.00302
O8 -0.02016 0.03753 -0.06848
O9 -0.00991 -0.02185 -0.05981
O10 0.00046 -0.00096 0.00369
O11 0.00040 0.00062 0.00253
O12 0.03397 0.00614 -0.06426
O13 -0.00092 0.00055 0.00237
O14 0.00092 0.00147 0.00177
O15 0.00038 -0.00157 0.00153
O16 -0.00001 -0.00108 0.00239
O17 0.00094 0.00053 0.00239
O18 0.03012 -0.00107 -0.05700
O19 0.00048 0.00023 0.00220
O20 -0.00089 0.00060 0.00197
O21 -0.00007 -0.00108 0.00197
O22 -0.00026 0.00027 0.00198
O23 -0.00009 -0.00044 0.00211
O24 0.00096 0.00046 0.00195
Mn1 -0.00001 -0.05260 0.33008
Mn2 -0.00031 0.00010 -0.00260
Mn3 0.00016 0.00013 -0.00325
Mn4 -0.00032 0.01058 0.08900
Mn5 -0.00002 0.00001 -0.00228
Mn6 0.00000 -0.00001 -0.00562
Mn7 -0.00011 -0.00008 -0.00274
Mn8 0.00000 0.00000 -0.00141
Ni1 0.00113 0.00136 -0.01001
Ni2 0.00000 -0.00002 -0.00410
Ni3 0.00000 0.00002 -0.00347
Ni4 -0.00174 0.00109 -0.00760
Hg1 -0.00011 -0.00135 -0.03200
Hg2 -0.00237 0.00158 -0.01056
Hg3 -0.00004 0.00003 -0.00677
Hg4 0.00000 -0.00002 -0.00163

Mn1 moved by 0.00000 -0.00225 0.01483
O1 0.00103 0.00071 -0.00262
O2 0.00090 -0.00042 -0.00255
O3 0.00003 0.00107 -0.00255
O4 0.01953 0.01923 0.05639
O5 0.01410 -0.04027 0.06144
O6 -0.00100 -0.00047 -0.00258
O7 0.00131 -0.00069 -0.00284
O8 0.01874 -0.03335 0.06459
O9 0.00839 0.02023 0.05762
O10 -0.00004 0.00162 -0.00347
O11 -0.00118 -0.00058 -0.00234
O12 -0.03111 -0.00673 0.06150
O13 0.00034 -0.00004 -0.00139
O14 -0.00026 -0.00174 -0.00276
O15 -0.00094 0.00114 -0.00252
O16 -0.00011 0.00031 -0.00138
O17 -0.00023 -0.00025 -0.00140
O18 -0.03307 0.00145 0.05904
O19 -0.00087 -0.00095 -0.00200
O20 0.00049 0.00007 -0.00210
O21 -0.00032 0.00038 -0.00212
O22 0.00108 -0.00025 -0.00180
O23 -0.00030 0.00114 -0.00192
O24 -0.00017 -0.00046 -0.00210
Mn1 -0.00003 0.05226 -0.32517
Mn2 0.00032 -0.00010 0.00303
Mn3 -0.00015 -0.00013 0.00228
Mn4 0.00036 -0.01048 -0.08738
Mn5 0.00001 -0.00001 0.00177
Mn6 0.00000 0.00001 0.00622
Mn7 0.00012 0.00007 0.00184
Mn8 -0.00001 0.00000 0.00230
Ni1 -0.00115 -0.00142 0.01055
Ni2 0.00000 0.00002 0.00345
Ni3 0.00000 -0.00001 0.00405
Ni4 0.00173 -0.00114 0.00686
Hg1 0.00011 0.00129 0.02614
Hg2 0.00232 -0.00152 0.01558
Hg3 0.00004 -0.00002 0.00160
Hg4 0.00000 0.00002 0.00674

Mn3 moved by 0.00000 0.00225 -0.01483
O1 -0.00012 -0.00028 0.00126
O2 0.02398 0.03074 -0.06402
O3 -0.03165 0.01264 -0.06089
O4 0.00081 0.00060 0.00230
O5 0.00005 -0.00102 0.00239
O6 0.00505 -0.02120 -0.05617
O7 0.02094 -0.02910 -0.06823
O8 0.00130 -0.00003 0.00295
O9 -0.00077 0.00058 0.00274
O10 0.02886 0.04963 -0.07581
O11 -0.04818 0.00476 -0.07346
O12 -0.00025 -0.00036 0.00191
O13 -0.00100 0.00044 0.00239
O14 -0.00018 0.00024 0.00124
O15 0.00029 0.00004 0.00127
O16 0.00066 -0.00123 0.00235
O17 0.00029 0.00072 0.00260
O18 -0.00075 0.00051 0.00231
O19 0.00042 -0.00012 0.00196
O20 -0.00090 0.00052 0.00194
O21 0.00003 -0.00095 0.00181
O22 -0.00012 0.00043 0.00196
O23 -0.00029 -0.00032 0.00195
O24 0.00096 0.00052 0.00196
Mn1 -0.00015 0.00014 -0.00300
Mn2 -0.00036 0.01055 0.08828
Mn3 0.00002 -0.05972 0.39505
Mn4 0.00016 -0.00027 -0.00338
Mn5 -0.00011 -0.00007 -0.00256
Mn6 -0.00001 0.00000 -0.00162
Mn7 0.00000 0.00000 -0.00218
Mn8 -0.00001 -0.00007 -0.00105
Ni1 0.00003 0.00003 -0.00313
Ni2 0.00161 0.00151 -0.01194
Ni3 0.00048 -0.00293 -0.06081
Ni4 -0.00002 0.00000 -0.00373
Hg1 -0.00207 0.00216 -0.01546
Hg2 0.00101 0.00095 -0.00551
Hg3 -0.00001 0.00001 -0.00647
Hg4 0.00000 -0.00003 -0.00121

Mn3 moved by 0.00000 -0.00225 0.01483
O1 -0.00004 0.00103 -0.00223
O2 -0.02113 -0.02827 0.05972
O3 0.02928 -0.01133 0.05744
O4 -0.00021 -0.00011 -0.00132
O5 0.00010 0.00026 -0.00140
O6 -0.00546 0.01933 0.05347
O7 -0.02121 0.02927 0.06915
O8 -0.00089 0.00077 -0.00316
O9 -0.00008 -0.00061 -0.00292
O10 -0.03063 -0.05195 0.07836
O11 0.05006 -0.00478 0.07536
O12 0.00065 -0.00036 -0.00207
O13 0.00031 0.00006 -0.00135
O14 0.00090 -0.00050 -0.00221
O15 -0.00088 -0.00053 -0.00222
O16 -0.00071 0.00036 -0.00128
O17 0.00046 -0.00034 -0.00158
O18 0.00003 -0.00024 -0.00131
O19 -0.00082 -0.00059 -0.00175
O20 0.00050 0.00016 -0.00206
O21 -0.00043 0.00024 -0.00197
O22 0.00093 -0.00042 -0.00177
O23 -0.00009 0.00100 -0.00177
O24 -0.00016 -0.00052 -0.00211
Mn1 0.00015 -0.00013 0.00253
Mn2 0.00032 -0.01050 -0.08809
Mn3 0.00003 0.06014 -0.39129
Mn4 -0.00015 0.00029 0.00436
Mn5 0.00012 0.00008 0.00202
Mn6 0.00001 0.00000 0.00209
Mn7 -0.00001 -0.00001 0.00124
Mn8 -0.00001 0.00008 0.00189
Ni1 -0.00003 -0.00003 0.00371
Ni2 -0.00158 -0.00145 0.01124
Ni3 -0.00049 0.00280 0.05951
Ni4 0.00002 0.00000 0.00308
Hg1 0.00212 -0.00225 0.01040
Hg2 -0.00102 -0.00098 0.01068
Hg3 0.00001 0.00000 0.00128
Hg4 0.00000 0.00002 0.00630

Ni1 moved by 0.00000 0.00225 -0.01483
O1 -0.00347 -0.00055 -0.01417
O2 -0.00086 0.00034 0.00293
O3 0.00014 -0.00091 0.00292
O4 -0.02262 0.00296 -0.02641
O5 0.01386 0.02555 -0.02871
O6 0.00074 0.00056 0.00293
O7 -0.00108 0.00008 0.00385
O8 -0.00027 0.00048 0.00429
O9 -0.00121 -0.00095 0.00475
O10 0.00047 -0.00099 0.00393
O11 0.00062 0.00093 0.00394
O12 0.00120 -0.00037 0.00394
O13 -0.00144 0.00080 0.00391
O14 -0.00072 0.00596 -0.01413
O15 0.00325 -0.00013 -0.01448
O16 0.00002 -0.00166 0.00393
O17 0.00141 0.00086 0.00392
O18 0.00825 -0.01305 -0.02345
O19 -0.00012 0.00076 0.00335
O20 -0.00149 0.00081 0.00374
O21 0.00005 -0.00170 0.00370
O22 -0.00069 -0.00038 0.00304
O23 -0.00004 -0.00001 0.00325
O24 0.00143 0.00087 0.00368
Mn1 -0.00114 0.00143 -0.01052
Mn2 0.00000 -0.00002 -0.00354
Mn3 -0.00002 0.00002 -0.00387
Mn4 0.00159 0.00151 -0.01119
Mn5 -0.00001 0.00001 -0.00401
Mn6 0.00173 0.00110 -0.00694
Mn7 0.00048 -0.00281 -0.05960
Mn8 0.00002 0.00000 -0.00296
Ni1 -0.00005 -0.02545 0.17408
Ni2 0.00001 0.00000 -0.00697
Ni3 0.00000 0.00000 -0.00638
Ni4 0.00000 0.00409 0.03318
Hg1 0.00008 0.00002 -0.01077
Hg2 0.00000 -0.00026 -0.00916
Hg3 -0.00007 0.00011 -0.01072
Hg4 -0.00004 -0.00002 -0.00527

Ni1 moved by 0.00000 -0.00225 0.01483
O1 0.00467 0.00126 0.01437
O2 0.00145 -0.00085 -0.00391
O3 -0.00002 0.00168 -0.00392
O4 0.02212 -0.00247 0.02732
O5 -0.01262 -0.02474 0.02928
O6 -0.00145 -0.00084 -0.00391
O7 0.00146 -0.00075 -0.00369
O8 0.00062 0.00026 -0.00450
O9 0.00041 0.00088 -0.00493
O10 -0.00008 0.00168 -0.00374
O11 -0.00141 -0.00092 -0.00375
O12 -0.00080 -0.00029 -0.00414
O13 0.00085 -0.00030 -0.00292
O14 0.00057 -0.00772 0.01466
O15 -0.00434 0.00046 0.01432
O16 -0.00015 0.00089 -0.00291
O17 -0.00070 -0.00057 -0.00292
O18 -0.00884 0.01299 0.02468
O19 -0.00025 -0.00152 -0.00313
O20 0.00110 -0.00013 -0.00389
O21 -0.00044 0.00100 -0.00388
O22 0.00154 0.00045 -0.00283
O23 -0.00040 0.00070 -0.00303
O24 -0.00064 -0.00087 -0.00385
Mn1 0.00114 -0.00135 0.01004
Mn2 0.00001 0.00002 0.00402
Mn3 0.00003 -0.00003 0.00296
Mn4 -0.00159 -0.00145 0.01200
Mn5 0.00000 -0.00001 0.00351
Mn6 -0.00173 -0.00114 0.00753
Mn7 -0.00049 0.00292 0.06073
Mn8 -0.00002 0.00000 0.00385
Ni1 -0.00004 0.02480 -0.17871
Ni2 0.00000 0.00000 0.00635
Ni3 0.00000 0.00001 0.00699
Ni4 0.00000 -0.00416 -0.03382
Hg1 -0.00007 -0.00001 0.00562
Hg2 0.00001 0.00025 0.01420
Hg3 0.00007 -0.00011 0.00558
Hg4 0.00003 0.00001 0.01039

Hg1 moved by 0.00000 0.00225 -0.01483
O1 -0.00020 -0.00108 0.00348
O2 0.00118 0.00016 0.00537
O3 -0.00149 0.00041 0.00522
O4 0.00080 0.00098 0.00428
O5 0.00015 -0.00103 0.00413
O6 0.00055 -0.00181 0.00556
O7 0.03291 -0.00210 -0.01656
O8 0.00170 -0.00064 -0.01013
O9 0.00047 0.00279 -0.01139
O10 -0.01882 0.03456 -0.01885
O11 -0.01293 -0.02216 -0.01276
O12 -0.00243 -0.00173 -0.01055
O13 -0.00159 0.00084 0.00438
O14 -0.00084 0.00068 0.00350
O15 0.00102 0.00040 0.00353
O16 0.00004 -0.00177 0.00445
O17 0.00155 0.00091 0.00449
O18 -0.00127 0.00028 0.00426
O19 0.00122 0.00019 0.00428
O20 -0.00163 0.00089 0.00413
O21 0.00004 -0.00188 0.00413
O22 -0.00077 0.00096 0.00427
O23 -0.00042 -0.00115 0.00427
O24 0.00160 0.00096 0.00412
Mn1 0.00011 -0.00128 -0.02885
Mn2 -0.00236 0.00159 -0.01283
Mn3 0.00212 0.00226 -0.01335
Mn4 0.00100 0.00094 -0.00756
Mn5 -0.00004 0.00003 -0.00442
Mn6 0.00000 -0.00002 -0.00394
Mn7 -0.00002 0.00000 -0.00433
Mn8 -0.00001 -0.00002 -0.00330
Ni1 -0.00007 0.00002 -0.00788
Ni2 0.00000 -0.00026 -0.01202
Ni3 -0.00007 0.00012 -0.00785
Ni4 0.00003 -0.00002 -0.00813
Hg1 0.00006 -0.01658 0.09808
Hg2 -0.00161 0.00358 0.03614
Hg3 0.00000 0.00000 -0.01126
Hg4 0.00000 0.00000 -0.00611

Hg1 moved by 0.00000 -0.00225 0.01483
O1 0.00004 0.00185 -0.00448
O2 -0.00053 -0.00067 -0.00638
O3 0.00158 0.00041 -0.00627
O4 -0.00016 -0.00054 -0.00326
O5 -0.00006 0.00027 -0.00308
O6 -0.00129 0.00147 -0.00656
O7 -0.03178 0.00134 0.01701
O8 -0.00152 0.00194 0.01062
O9 -0.00182 -0.00339 0.01219
O10 0.01836 -0.03273 0.01911
O11 0.01216 0.02195 0.01334
O12 0.00352 0.00096 0.01120
O13 0.00099 -0.00033 -0.00339
O14 0.00158 -0.00095 -0.00451
O15 -0.00163 -0.00089 -0.00452
O16 -0.00016 0.00100 -0.00343
O17 -0.00084 -0.00062 -0.00349
O18 0.00058 0.00004 -0.00322
O19 -0.00161 -0.00090 -0.00408
O20 0.00124 -0.00022 -0.00429
O21 -0.00043 0.00119 -0.00431
O22 0.00159 -0.00095 -0.00410
O23 0.00005 0.00185 -0.00410
O24 -0.00082 -0.00097 -0.00430
Mn1 -0.00012 0.00136 0.02929
Mn2 0.00233 -0.00151 0.01331
Mn3 -0.00207 -0.00215 0.01251
Mn4 -0.00103 -0.00099 0.00863
Mn5 0.00003 -0.00002 0.00393
Mn6 0.00000 0.00002 0.00443
Mn7 0.00001 -0.00001 0.00342
Mn8 0.00000 0.00003 0.00420
Ni1 0.00007 -0.00001 0.00851
Ni2 0.00001 0.00025 0.01134
Ni3 0.00007 -0.00011 0.00846
Ni4 -0.00003 0.00002 0.00751
Hg1 0.00006 0.01581 -0.10721
Hg2 0.00165 -0.00374 -0.03139
Hg3 -0.00001 0.00000 0.00613
Hg4 0.00000 -0.00001 0.01124
```

### The modes' shifts

Each relaxed mode's eigenvector was applied to the two cells' dynamical matrices, which gives its frequency in each to first order and keeps the modes paired. The bulk modulus from the two cells is 3.6450/0.02400 = 151.9 GPa. For the highest mode the slope is (646.18 − 621.07)/3.6450 = 6.89 cm⁻¹ per GPa, and its Grüneisen parameter, the modulus times the slope over the frequency, is 151.9 × 6.89/633.5 = 1.65. An error bar is half the difference between the slopes from squeezing and from stretching, so it holds both the noise and the curvature.

| cm⁻¹ | Symmetry | Squeezed | Stretched | Slope (cm⁻¹ per GPa) | Grüneisen parameter | Kinetic energy and motion |
| --- | --- | --- | --- | --- | --- | --- |
| 27.32 | Eu | 29.35 | 25.49 | 1.06 ± 0.02 | 5.89 | Mn 32%, O 28%, Hg 21% |
| 47.69 | Eg | 48.58 | 46.82 | 0.48 ± 0.01 | 1.54 | Hg 78% |
| 58.13 | A1u | 58.83 | 57.46 | 0.38 ± 0.01 | 0.98 | Hg 92% |
| 59.07 | A1g | 60.27 | 57.92 | 0.64 ± 0.01 | 1.66 | Hg 96% |
| 71.65 | Eg | 73.59 | 69.77 | 1.05 ± 0.02 | 2.22 | Hg 61%, Mn 21%, O 16% |
| 82.53 | A2g | 84.13 | 80.95 | 0.87 ± 0.03 | 1.60 | Hg 84% |
| 90.34 | Eu | 92.26 | 88.46 | 1.04 ± 0.03 | 1.75 | Hg 53%, Ni 20% |
| 105.86 | A1u | 108.84 | 102.93 | 1.62 ± 0.04 | 2.33 | Mn 34%, O 31%, Ni 30% |
| 106.61 | Eu | 108.94 | 104.34 | 1.26 ± 0.03 | 1.80 | Hg 73% |
| 123.82 | A2u | 127.36 | 120.35 | 1.93 ± 0.05 | 2.36 | Hg 55%, O 23% |
| 128.72 | Eg | 131.72 | 125.78 | 1.63 ± 0.04 | 1.92 | Mn 41%, Hg 27%, O 26% |
| 134.27 | Eg | 137.61 | 131.01 | 1.81 ± 0.05 | 2.05 | Mn 40%, Hg 29%, O 25% |
| 182.46 | A2g | 184.92 | 180.05 | 1.34 ± 0.04 | 1.11 | Ni 52%, O 23%, Mn 19% |
| 183.08 | A1g | 185.68 | 180.53 | 1.41 ± 0.04 | 1.17 | Ni 51%, O 24%, Mn 23% |
| 195.89 | Eu | 199.70 | 192.18 | 2.06 ± 0.05 | 1.60 | Ni 47%, O 29%, Mn 20% |
| 200.46 | Eu | 204.63 | 196.41 | 2.26 ± 0.05 | 1.71 | Ni 46%, O 27%, Mn 24% |
| 206.42 | A1g | 210.70 | 202.21 | 2.33 ± 0.06 | 1.71 | Mn 38%, Ni 35%, O 25% |
| 207.59 | A2g | 211.71 | 203.52 | 2.25 ± 0.07 | 1.64 | Ni 35%, Mn 32%, O 25% |
| 233.60 | A2u | 237.12 | 230.10 | 1.92 ± 0.06 | 1.25 | Ni 42%, Mn 36%, O 22% |
| 237.65 | Eg | 241.86 | 233.52 | 2.29 ± 0.06 | 1.46 | Ni 70%, O 27% |
| 238.79 | Eg | 243.05 | 234.63 | 2.31 ± 0.06 | 1.47 | Ni 71%, O 25% |
| 249.73 | A1u | 252.74 | 246.73 | 1.65 ± 0.06 | 1.00 | Mn 69%, Ni 16%, O 15% |
| 270.62 | Eg | 273.88 | 267.42 | 1.77 ± 0.05 | 0.99 | O 69%, Ni 19% |
| 271.37 | Eg | 274.85 | 267.97 | 1.89 ± 0.05 | 1.06 | O 70%, Ni 19% |
| 273.26 | A2u | 276.36 | 270.20 | 1.69 ± 0.05 | 0.94 | Mn 53%, O 24%, Ni 23% |
| 275.53 | A2g | 278.23 | 272.84 | 1.48 ± 0.05 | 0.81 | Mn 80% |
| 277.49 | A1g | 280.23 | 274.76 | 1.50 ± 0.05 | 0.82 | Mn 80% |
| 280.14 | Eu | 284.24 | 276.12 | 2.23 ± 0.06 | 1.21 | O 75% |
| 281.62 | Eu | 285.47 | 277.84 | 2.09 ± 0.06 | 1.13 | O 72% |
| 285.15 | A1u | 288.94 | 281.43 | 2.06 ± 0.05 | 1.10 | O 41%, Ni 34%, Mn 24% |
| 333.02 | Eg | 336.98 | 329.07 | 2.17 ± 0.08 | 0.99 | O 96% |
| 340.62 | Eg | 344.41 | 336.83 | 2.08 ± 0.07 | 0.93 | O 92% |
| 344.57 | Eu | 349.67 | 339.51 | 2.79 ± 0.09 | 1.23 | O 94% |
| 344.58 | A1g | 349.96 | 339.29 | 2.93 ± 0.08 | 1.29 | O 80%, Mn 18% |
| 347.35 | A2g | 352.93 | 341.88 | 3.03 ± 0.08 | 1.33 | O 79%, Mn 19% |
| 351.09 | Eu | 356.13 | 346.08 | 2.76 ± 0.09 | 1.19 | O 93% |
| 355.51 | A2u | 361.53 | 349.58 | 3.28 ± 0.09 | 1.40 | O 71%, Mn 17% |
| 356.94 | A1u | 362.57 | 351.37 | 3.07 ± 0.09 | 1.31 | O 59%, Mn 24%, Ni 16% |
| 366.82 | A2u | 371.10 | 362.60 | 2.33 ± 0.07 | 0.97 | O 91% |
| 367.85 | A1u | 372.14 | 363.63 | 2.33 ± 0.07 | 0.96 | O 92% |
| 370.22 | Eg | 376.04 | 364.48 | 3.17 ± 0.09 | 1.30 | Mn 76%, O 22% |
| 370.64 | Eu | 376.28 | 365.09 | 3.07 ± 0.08 | 1.26 | Mn 77%, O 22% |
| 372.10 | Eu | 377.90 | 366.39 | 3.16 ± 0.09 | 1.29 | Mn 78%, O 21% |
| 372.56 | Eg | 378.55 | 366.65 | 3.26 ± 0.09 | 1.33 | Mn 76%, O 22% |
| 376.90 | A2g | 381.76 | 372.08 | 2.65 ± 0.08 | 1.07 | O 96%; stretches Ni–O |
| 377.76 | A1g | 382.63 | 372.94 | 2.66 ± 0.08 | 1.07 | O 96%; stretches Ni–O |
| 457.92 | Eg | 467.41 | 448.57 | 5.17 ± 0.14 | 1.71 | O 92%; stretches Mn–O |
| 459.30 | Eg | 468.81 | 449.94 | 5.18 ± 0.14 | 1.71 | O 91%; stretches Mn–O |
| 459.78 | Eu | 469.35 | 450.36 | 5.21 ± 0.14 | 1.72 | O 92%; stretches Mn–O |
| 461.50 | Eu | 471.07 | 452.07 | 5.21 ± 0.14 | 1.72 | O 91%; stretches Mn–O |
| 474.14 | A2u | 484.62 | 463.99 | 5.66 ± 0.11 | 1.81 | O 95%; stretches Mn–O and Ni–O |
| 476.86 | A1u | 487.48 | 466.56 | 5.74 ± 0.11 | 1.83 | O 97%; stretches Mn–O and Ni–O |
| 482.31 | A1g | 493.16 | 471.79 | 5.86 ± 0.11 | 1.85 | O 99%; stretches Mn–O |
| 482.56 | A2g | 493.32 | 472.12 | 5.82 ± 0.11 | 1.83 | O 99%; stretches Mn–O |
| 495.75 | Eg | 504.15 | 487.46 | 4.58 ± 0.13 | 1.40 | O 73%, Mn 26%; stretches Mn–O |
| 497.61 | Eu | 506.12 | 489.20 | 4.64 ± 0.13 | 1.42 | O 74%, Mn 25%; stretches Mn–O |
| 507.05 | Eg | 515.55 | 498.68 | 4.63 ± 0.12 | 1.39 | O 76%, Mn 24%; stretches Mn–O |
| 509.13 | Eu | 517.68 | 500.70 | 4.66 ± 0.13 | 1.39 | O 79%, Mn 21%; stretches Mn–O |
| 515.28 | Eu | 526.57 | 504.14 | 6.15 ± 0.17 | 1.81 | O 90%; stretches Mn–O |
| 520.72 | Eg | 532.16 | 509.45 | 6.23 ± 0.17 | 1.82 | O 90%; stretches Mn–O |
| 526.56 | Eu | 538.19 | 515.08 | 6.34 ± 0.17 | 1.83 | O 92%; stretches Mn–O and Ni–O |
| 536.47 | Eg | 548.41 | 524.70 | 6.51 ± 0.18 | 1.84 | O 94%; stretches Mn–O and Ni–O |
| 536.77 | A2u | 546.66 | 527.09 | 5.37 ± 0.13 | 1.52 | O 86%; stretches Mn–O |
| 540.07 | A1g | 549.47 | 530.89 | 5.10 ± 0.11 | 1.43 | O 92%; stretches Mn–O |
| 541.19 | A1u | 550.98 | 531.63 | 5.31 ± 0.12 | 1.49 | O 91%; stretches Mn–O |
| 541.22 | A2g | 550.59 | 532.07 | 5.08 ± 0.12 | 1.43 | O 92%; stretches Mn–O |
| 567.69 | A2u | 578.35 | 557.21 | 5.80 ± 0.15 | 1.55 | O 84%, Mn 15%; stretches Mn–O and Ni–O |
| 571.29 | Eu | 582.39 | 560.35 | 6.05 ± 0.16 | 1.61 | O 90%; stretches Mn–O |
| 576.93 | A1u | 589.50 | 564.60 | 6.83 ± 0.17 | 1.80 | O 96%; stretches Mn–O and Ni–O |
| 580.09 | A2g | 592.68 | 567.78 | 6.83 ± 0.16 | 1.79 | O 98%; stretches Mn–O |
| 582.51 | Eg | 593.76 | 571.44 | 6.12 ± 0.16 | 1.60 | O 93%; stretches Mn–O and Ni–O |
| 582.68 | A2u | 594.82 | 570.77 | 6.60 ± 0.16 | 1.72 | O 84%; stretches Mn–O |
| 583.08 | A1g | 595.69 | 570.76 | 6.84 ± 0.15 | 1.78 | O 98%; stretches Mn–O and Ni–O |
| 591.15 | Eu | 602.72 | 579.76 | 6.30 ± 0.17 | 1.62 | O 90%; stretches Mn–O |
| 597.77 | Eg | 609.34 | 586.39 | 6.30 ± 0.17 | 1.60 | O 92%; stretches Mn–O |
| 624.36 | A2g | 637.00 | 611.90 | 6.89 ± 0.19 | 1.68 | O 70%, Mn 29%; stretches Mn–O |
| 629.05 | A1u | 641.77 | 616.52 | 6.93 ± 0.18 | 1.67 | O 73%, Mn 27%; stretches Mn–O |
| 633.54 | A1g | 646.18 | 621.07 | 6.89 ± 0.19 | 1.65 | O 72%, Mn 28%; stretches Mn–O |

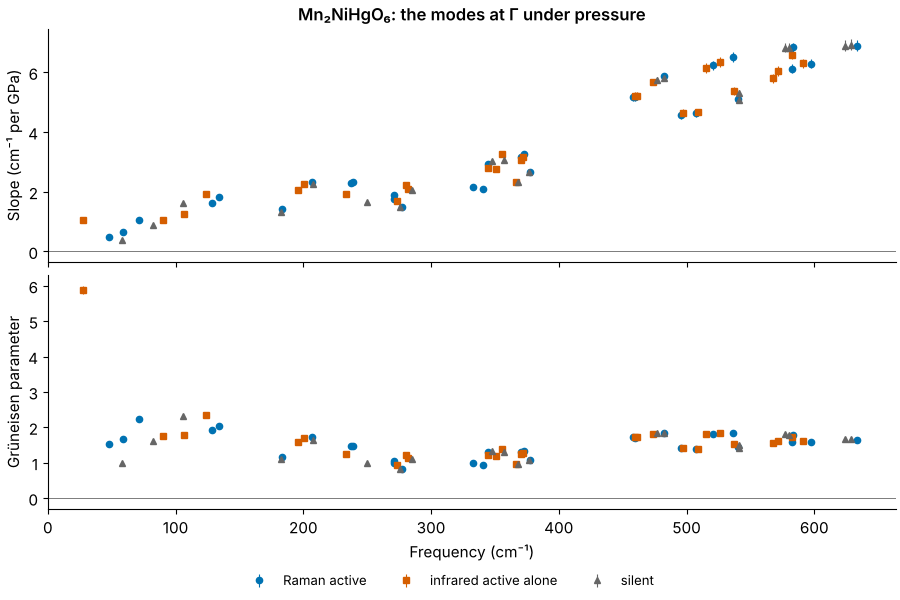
The slope with pressure (top) and the Grüneisen parameter (bottom) of each mode at Γ of polymorph S2 of Mn2NiHgO6. An error bar is half the difference between the slopes from squeezing and from stretching.

The error bars are numerical, and rounded up. They leave out the functional's own error, which is usually the larger, and all effects of temperature.


```
Our DFT code, r²SCAN+rVV10+U with spin, the forces in the squeezed cell: 40 atoms (R-3c at rest), 7×7×2 k-points, 500 eV, 10 s (median of 21 runs) on one NVIDIA H100 GPU
Our DFT code, r²SCAN+rVV10+U with spin, the forces in the stretched cell: 40 atoms (R-3c at rest), 7×7×2 k-points, 500 eV, 10 s (median of 21 runs) on one NVIDIA H100 GPU
```

## Thermal expansion and heat capacity of polymorph S2

The phonons here are calculated in the learned interatomic potential that was used for the structure search.

A harmonic crystal doesn't expand. A real one does because its frequencies change with strain, so that straining it can lower the phonons' free energy at the cost of some elastic energy. Two routes are taken. The first expands to first order about the static structure, which gives every direction. The second finds the least of the free energy over several volumes, which also gives the bulk modulus against temperature, but it keeps the static shape of the cell at each volume. Neither includes the change of frequency that the phonons' own amplitudes bring.

### Polymorph S2

The structure (R-3c, 40 atoms) was taken from DFT and relaxed again in the learned potential, since phonons need a structure at rest in the forces that are used. Its volume went from 10.504 to 10.443 Å³ per atom, a change of −0.6%, and the furthest that an atom moved within the cell was 0.037 Å. The conventional cell is then a = 5.000, b = 5.000 and c = 57.884 Å, with α = 90.0°, β = 90.0° and γ = 120.0°.

The force constants come from moving each of the 40 atoms of the primitive cell by ±0.02 Å along three axes, in a supercell of 3360 atoms whose shortest repeat is 34.6 Å. On a mesh of 12×12×2 wave vectors, which avoids Γ, the frequencies reach 20.80 THz and average 11.26 THz. The lowest is 0.37 THz, so none is imaginary.

The mesh's modes are spread as follows, per atom of the crystal. Each mode is divided among the elements by their shares of its kinetic energy.

| Frequency (THz) | All | O | Mn | Ni | Hg |
| --- | --- | --- | --- | --- | --- |
| 0.00 to 0.69 | 0.0012 | 0.0002 | 0.0003 | 0.0001 | 0.0005 |
| 0.69 to 1.39 | 0.0113 | 0.0021 | 0.0024 | 0.0012 | 0.0056 |
| 1.39 to 2.08 | 0.1490 | 0.0080 | 0.0069 | 0.0021 | 0.1319 |
| 2.08 to 2.77 | 0.1061 | 0.0077 | 0.0089 | 0.0027 | 0.0868 |
| 2.77 to 3.47 | 0.0472 | 0.0039 | 0.0040 | 0.0040 | 0.0353 |
| 3.47 to 4.16 | 0.0670 | 0.0173 | 0.0170 | 0.0168 | 0.0159 |
| 4.16 to 4.85 | 0.0964 | 0.0275 | 0.0312 | 0.0301 | 0.0075 |
| 4.85 to 5.55 | 0.0932 | 0.0228 | 0.0309 | 0.0366 | 0.0029 |
| 5.55 to 6.24 | 0.1359 | 0.0332 | 0.0448 | 0.0551 | 0.0028 |
| 6.24 to 6.93 | 0.1033 | 0.0263 | 0.0320 | 0.0439 | 0.0011 |
| 6.93 to 7.63 | 0.1102 | 0.0279 | 0.0307 | 0.0506 | 0.0010 |
| 7.63 to 8.32 | 0.0811 | 0.0312 | 0.0326 | 0.0164 | 0.0009 |
| 8.32 to 9.01 | 0.1231 | 0.0904 | 0.0240 | 0.0077 | 0.0010 |
| 9.01 to 9.71 | 0.0750 | 0.0407 | 0.0279 | 0.0056 | 0.0008 |
| 9.71 to 10.40 | 0.1153 | 0.0838 | 0.0249 | 0.0048 | 0.0017 |
| 10.40 to 11.09 | 0.1595 | 0.1042 | 0.0475 | 0.0064 | 0.0015 |
| 11.09 to 11.79 | 0.1929 | 0.1258 | 0.0598 | 0.0064 | 0.0009 |
| 11.79 to 12.48 | 0.1323 | 0.0768 | 0.0522 | 0.0029 | 0.0004 |
| 13.17 to 13.87 | 0.0139 | 0.0120 | 0.0018 | 0.0000 | 0.0000 |
| 13.87 to 14.56 | 0.0894 | 0.0773 | 0.0115 | 0.0005 | 0.0000 |
| 14.56 to 15.25 | 0.1222 | 0.1120 | 0.0094 | 0.0008 | 0.0001 |
| 15.25 to 15.95 | 0.1804 | 0.1651 | 0.0147 | 0.0005 | 0.0001 |
| 15.95 to 16.64 | 0.0965 | 0.0829 | 0.0127 | 0.0008 | 0.0002 |
| 16.64 to 17.33 | 0.1663 | 0.1449 | 0.0200 | 0.0012 | 0.0002 |
| 17.33 to 18.03 | 0.0977 | 0.0841 | 0.0129 | 0.0006 | 0.0001 |
| 18.03 to 18.72 | 0.0936 | 0.0835 | 0.0096 | 0.0004 | 0.0001 |
| 18.72 to 19.41 | 0.1613 | 0.1489 | 0.0113 | 0.0008 | 0.0002 |
| 19.41 to 20.11 | 0.1337 | 0.1214 | 0.0113 | 0.0008 | 0.0002 |
| 20.11 to 20.80 | 0.0450 | 0.0380 | 0.0069 | 0.0001 | 0.0000 |

#### Heat capacity and entropy

With x = hν/kT, a mode adds k·x²eˣ/(eˣ − 1)² to the heat capacity, k[x/(eˣ − 1) − ln(1 − e⁻ˣ)] to the entropy, and hν/2 + kT ln(1 − e⁻ˣ) to the free energy. These are averaged over the mesh, and given per atom. The mean square frequency is 157.97 THz², which corresponds to a Debye temperature of (h/k)·√(5⟨ν²⟩/3) = 779 K.

| T (K) | Free energy (meV) | Energy (meV) | Entropy (k) | Cv (k) | Cv (J/(g K)) |
| --- | --- | --- | --- | --- | --- |
| 0 | 69.87 | 69.87 | 0.0000 | 0.0000 | 0.0000 |
| 30 | 69.83 | 69.98 | 0.0586 | 0.1437 | 0.0257 |
| 40 | 69.76 | 70.14 | 0.1118 | 0.2306 | 0.0412 |
| 50 | 69.63 | 70.38 | 0.1728 | 0.3206 | 0.0573 |
| 75 | 69.08 | 71.33 | 0.3476 | 0.5611 | 0.1003 |
| 100 | 68.12 | 72.81 | 0.5436 | 0.8145 | 0.1456 |
| 125 | 66.73 | 74.83 | 0.7526 | 1.0670 | 0.1907 |
| 150 | 64.87 | 77.39 | 0.9686 | 1.3063 | 0.2335 |
| 200 | 59.76 | 83.94 | 1.4029 | 1.7154 | 0.3066 |
| 250 | 52.81 | 92.03 | 1.8204 | 2.0222 | 0.3615 |
| 300 | 44.12 | 101.24 | 2.2098 | 2.2441 | 0.4011 |
| 350 | 33.81 | 111.28 | 2.5684 | 2.4043 | 0.4298 |
| 400 | 22.03 | 121.90 | 2.8975 | 2.5215 | 0.4507 |
| 450 | 8.88 | 132.96 | 3.1998 | 2.6088 | 0.4663 |
| 500 | −5.51 | 144.35 | 3.4783 | 2.6751 | 0.4782 |
| 600 | −37.68 | 167.83 | 3.9748 | 2.7667 | 0.4945 |
| 700 | −73.83 | 191.94 | 4.4059 | 2.8250 | 0.5050 |
| 800 | −113.47 | 216.47 | 4.7859 | 2.8642 | 0.5120 |
| 900 | −156.20 | 241.27 | 5.1249 | 2.8917 | 0.5169 |
| 1000 | −201.70 | 266.28 | 5.4307 | 2.9117 | 0.5204 |

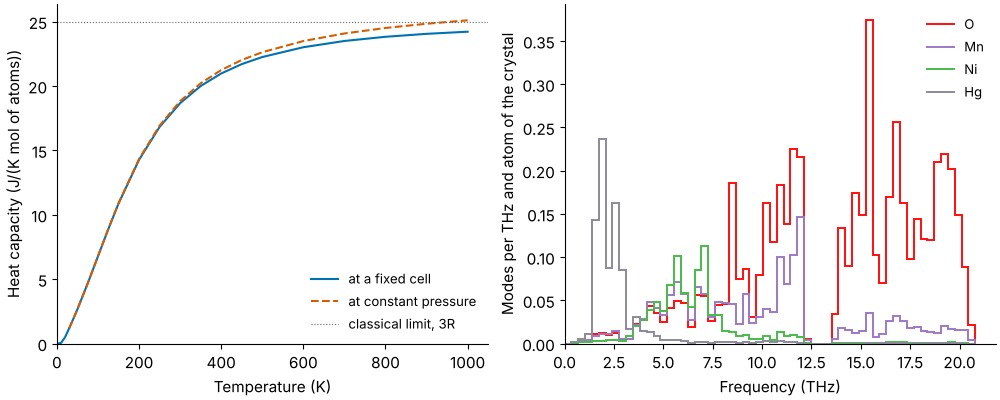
The lattice's heat capacity in S2 (left), and the density of the phonons from which it comes, divided among the elements by their shares of each mode's kinetic energy (right).

#### Stiffness

The cell was strained by ±0.6% in each of the six Voigt directions, with shears as engineering strains, and its atoms were relaxed each time. x, y and z are the Cartesian axes in which the conventional cell's unit vectors are a = (1.000, 0.000, 0.000), b = (−0.500, 0.866, 0.000), c = (0.000, 0.000, 1.000). Stresses are in GPa, and positive in tension.

| Strain | xx | yy | zz | yz | xz | xy | Energy (meV/atom) | Largest shift (Å) |
| --- | --- | --- | --- | --- | --- | --- | --- | --- |
| +xx | 1.859 | 0.841 | 0.733 | 0.059 | 0.000 | 0.000 | 0.364 | 0.009 |
| −xx | −1.899 | −0.879 | −0.768 | −0.059 | 0.000 | 0.000 | 0.369 | 0.009 |
| +yy | 0.842 | 1.858 | 0.733 | −0.059 | 0.000 | 0.000 | 0.364 | 0.009 |
| −yy | −0.878 | −1.901 | −0.769 | 0.058 | 0.000 | 0.000 | 0.369 | 0.009 |
| +zz | 0.734 | 0.734 | 1.494 | 0.000 | 0.000 | 0.000 | 0.292 | 0.007 |
| −zz | −0.768 | −0.768 | −1.524 | 0.000 | 0.000 | 0.000 | 0.296 | 0.007 |
| +yz | 0.051 | −0.066 | −0.008 | 0.169 | 0.000 | 0.000 | 0.032 | 0.015 |
| −yz | −0.067 | 0.051 | −0.008 | −0.166 | 0.000 | 0.000 | 0.032 | 0.015 |
| +xz | −0.008 | −0.008 | −0.008 | −0.001 | 0.168 | 0.059 | 0.032 | 0.015 |
| −xz | −0.008 | −0.008 | −0.008 | −0.001 | −0.168 | −0.059 | 0.032 | 0.015 |
| +xy | 0.000 | 0.000 | 0.000 | 0.001 | 0.059 | 0.509 | 0.099 | 0.007 |
| −xy | 0.000 | 0.000 | 0.000 | 0.001 | −0.059 | −0.509 | 0.099 | 0.007 |

Each column of the stiffness is the difference between two such stresses over 0.012. So C₁₁ = (1.859 − (−1.899))/0.012 = 313.1 GPa. Making the matrix symmetric and giving it the relaxed structure's symmetry changes no entry by more than 0.2 GPa.

| C (GPa) | xx | yy | zz | yz | xz | xy |
| --- | --- | --- | --- | --- | --- | --- |
| xx | 313.1 | 143.4 | 125.1 | 9.8 | 0.0 | 0.0 |
| yy | 143.4 | 313.1 | 125.1 | −9.8 | 0.0 | 0.0 |
| zz | 125.1 | 125.1 | 251.5 | 0.0 | 0.0 | 0.0 |
| yz | 9.8 | −9.8 | 0.0 | 27.9 | 0.0 | 0.0 |
| xz | 0.0 | 0.0 | 0.0 | 0.0 | 27.9 | 9.8 |
| xy | 0.0 | 0.0 | 0.0 | 0.0 | 9.8 | 84.9 |

Its least eigenvalue is 26.3 GPa, so it resists every strain. Its inverse is the compliance S, and one over the sum of S's upper left nine entries is the static bulk modulus under even pressure, 181.9 GPa.

#### Grüneisen parameters

The force constants were calculated again in each of the twelve strained cells. A mode with eigenvector e and angular frequency ω then has γᵢ = −⟨e|∂D/∂εᵢ|e⟩/(2ω²) = −∂ln ω/∂εᵢ, where D is the dynamical matrix, and its volume parameter is the mean of γ along x, y and z. The optical modes at Γ are these. Each tensor is given the relaxed structure's symmetry, since a supercell can have less. Modes within 0.005 THz share their mean. No separate long-range electric term is added to the phonons, so the splitting of longitudinal from transverse optical modes is missing at Γ and rough near it.

| Mode | THz | Mostly | γ xx | γ yy | γ zz | γ volume |
| --- | --- | --- | --- | --- | --- | --- |
| 4 | 0.84 | Mn 32% | 8.52 | 8.52 | 7.43 | 8.16 |
| 5 | 0.85 | Mn 32% | 8.45 | 8.45 | 7.54 | 8.15 |
| 6 | 1.49 | Hg 76% | 1.65 | 1.65 | 1.96 | 1.75 |
| 7 | 1.49 | Hg 76% | 1.65 | 1.65 | 1.96 | 1.75 |
| 8 | 2.02 | Hg 94% | 1.87 | 1.87 | 0.74 | 1.49 |
| 9 | 2.03 | Hg 96% | 2.19 | 2.19 | 1.74 | 2.04 |
| 10 | 2.21 | Hg 58% | 3.90 | 3.90 | 2.38 | 3.39 |
| 11 | 2.21 | Hg 58% | 3.90 | 3.90 | 2.38 | 3.39 |
| 12 | 2.53 | Hg 85% | 1.84 | 1.84 | 1.44 | 1.71 |
| 13 | 2.92 | Hg 53% | 1.38 | 1.38 | 2.08 | 1.62 |
| 14 | 2.92 | Hg 53% | 1.38 | 1.38 | 2.08 | 1.62 |
| 15 | 3.24 | Mn 35% | 2.09 | 2.09 | 3.19 | 2.45 |
| 16 | 3.38 | Hg 73% | 2.17 | 2.17 | 1.74 | 2.03 |
| 17 | 3.38 | Hg 73% | 2.17 | 2.17 | 1.74 | 2.03 |
| 18 | 3.82 | Hg 55% | 3.02 | 3.02 | 2.30 | 2.78 |
| 19 | 4.00 | Mn 39% | 1.87 | 1.87 | 2.59 | 2.11 |
| 20 | 4.00 | Mn 39% | 1.87 | 1.87 | 2.59 | 2.11 |
| 21 | 4.18 | Mn 37% | 1.93 | 1.93 | 2.81 | 2.22 |
| 22 | 4.18 | Mn 37% | 1.93 | 1.93 | 2.81 | 2.22 |
| 23 | 5.57 | Ni 52% | 1.27 | 1.27 | 1.28 | 1.27 |
| 24 | 5.62 | Ni 60% | 1.16 | 1.16 | 1.36 | 1.23 |
| 25 | 6.07 | Ni 38% | 1.82 | 1.82 | 2.25 | 1.96 |
| 26 | 6.12 | Mn 41% | 1.74 | 1.74 | 2.68 | 2.05 |
| 27 | 6.14 | Ni 49% | 1.37 | 1.37 | 1.73 | 1.49 |
| 28 | 6.14 | Ni 49% | 1.37 | 1.37 | 1.73 | 1.49 |
| 29 | 6.28 | Ni 48% | 1.48 | 1.48 | 1.88 | 1.62 |
| 30 | 6.28 | Ni 48% | 1.48 | 1.48 | 1.88 | 1.62 |
| 31 | 7.07 | Mn 42% | 1.30 | 1.30 | 1.18 | 1.26 |
| 32 | 7.30 | Ni 77% | 1.62 | 1.62 | 1.58 | 1.60 |
| 33 | 7.30 | Ni 77% | 1.62 | 1.62 | 1.58 | 1.60 |
| 34 | 7.33 | Ni 77% | 1.62 | 1.62 | 1.61 | 1.61 |
| 35 | 7.33 | Ni 77% | 1.62 | 1.62 | 1.61 | 1.61 |
| 36 | 7.47 | Mn 69% | 0.91 | 0.91 | 0.95 | 0.93 |
| 37 | 8.10 | Mn 87% | 0.54 | 0.54 | 0.91 | 0.67 |
| 38 | 8.15 | Mn 87% | 0.53 | 0.53 | 0.98 | 0.68 |
| 39 | 8.35 | Mn 56% | 0.77 | 0.77 | 1.26 | 0.94 |
| 40 | 8.42 | O 78% | 0.49 | 0.49 | 1.01 | 0.66 |
| 41 | 8.43 | O 78% | 0.49 | 0.49 | 1.01 | 0.66 |
| 42 | 8.50 | O 81% | 0.46 | 0.46 | 1.23 | 0.72 |
| 43 | 8.51 | O 81% | 0.46 | 0.46 | 1.23 | 0.72 |
| 44 | 8.68 | Ni 42% | 0.83 | 0.83 | 1.30 | 0.99 |
| 45 | 8.77 | O 74% | 0.72 | 0.72 | 1.28 | 0.90 |
| 46 | 8.77 | O 74% | 0.72 | 0.72 | 1.28 | 0.90 |
| 47 | 8.80 | O 78% | 0.66 | 0.66 | 1.43 | 0.92 |
| 48 | 8.80 | O 78% | 0.66 | 0.66 | 1.43 | 0.92 |
| 49 | 10.64 | O 94% | 0.73 | 0.73 | 0.81 | 0.76 |
| 50 | 10.64 | O 94% | 0.73 | 0.73 | 0.81 | 0.76 |
| 51 | 10.82 | O 89% | 0.64 | 0.64 | 0.81 | 0.70 |
| 52 | 10.82 | O 89% | 0.64 | 0.64 | 0.81 | 0.70 |
| 53 | 10.98 | O 82% | 0.79 | 0.79 | 1.45 | 1.01 |
| 54 | 11.03 | O 95% | 0.97 | 0.97 | 1.07 | 1.00 |
| 55 | 11.03 | O 95% | 0.97 | 0.97 | 1.07 | 1.00 |
| 56 | 11.16 | O 81% | 0.77 | 0.77 | 1.54 | 1.02 |
| 57 | 11.21 | O 78% | 0.88 | 0.88 | 1.18 | 0.98 |
| 58 | 11.21 | O 90% | 0.88 | 0.88 | 1.18 | 0.98 |
| 59 | 11.22 | O 92% | 0.88 | 0.88 | 1.18 | 0.98 |
| 60 | 11.37 | O 80% | 0.73 | 0.73 | 1.41 | 0.95 |
| 61 | 11.70 | O 90% | 0.99 | 0.99 | 0.61 | 0.86 |
| 62 | 11.70 | O 92% | 0.99 | 0.99 | 0.61 | 0.86 |
| 63 | 11.75 | Mn 86% | 1.11 | 1.11 | 0.79 | 1.00 |
| 64 | 11.75 | Mn 86% | 1.11 | 1.11 | 0.79 | 1.00 |
| 65 | 11.79 | Mn 85% | 1.03 | 1.03 | 0.80 | 0.96 |
| 66 | 11.79 | Mn 85% | 1.03 | 1.03 | 0.80 | 0.96 |
| 67 | 11.82 | Mn 84% | 1.00 | 1.00 | 0.77 | 0.92 |
| 68 | 11.82 | Mn 84% | 1.00 | 1.00 | 0.77 | 0.92 |
| 69 | 11.88 | O 65% | 1.01 | 1.01 | 0.85 | 0.96 |
| 70 | 11.88 | Mn 65% | 1.01 | 1.01 | 0.85 | 0.96 |
| 71 | 11.88 | Mn 64% | 1.01 | 1.01 | 0.85 | 0.96 |
| 72 | 11.91 | O 96% | 1.12 | 1.12 | 0.93 | 1.06 |
| 73 | 14.22 | O 78% | 1.95 | 1.95 | 1.04 | 1.64 |
| 74 | 14.22 | O 78% | 1.95 | 1.95 | 1.04 | 1.64 |
| 75 | 14.34 | O 77% | 1.93 | 1.93 | 1.00 | 1.62 |
| 76 | 14.34 | O 77% | 1.93 | 1.93 | 1.00 | 1.62 |
| 77 | 14.35 | O 82% | 1.91 | 1.91 | 1.02 | 1.61 |
| 78 | 14.36 | O 83% | 1.91 | 1.91 | 1.02 | 1.61 |
| 79 | 14.48 | O 83% | 1.93 | 1.93 | 0.99 | 1.62 |
| 80 | 14.48 | O 83% | 1.93 | 1.93 | 0.99 | 1.62 |
| 81 | 15.14 | O 89% | 1.33 | 1.33 | 1.00 | 1.22 |
| 82 | 15.15 | O 89% | 1.33 | 1.33 | 1.00 | 1.22 |
| 83 | 15.16 | O 90% | 1.38 | 1.38 | 0.98 | 1.25 |
| 84 | 15.16 | O 90% | 1.38 | 1.38 | 0.98 | 1.25 |
| 85 | 15.37 | O 86% | 1.46 | 1.46 | 1.04 | 1.32 |
| 86 | 15.37 | O 86% | 1.46 | 1.46 | 1.04 | 1.32 |
| 87 | 15.38 | O 86% | 1.48 | 1.48 | 1.03 | 1.33 |
| 88 | 15.38 | O 86% | 1.48 | 1.48 | 1.03 | 1.33 |
| 89 | 15.44 | O 91% | 1.97 | 1.97 | 0.76 | 1.57 |
| 90 | 15.59 | O 95% | 1.92 | 1.92 | 0.77 | 1.54 |
| 91 | 15.67 | O 96% | 1.88 | 1.88 | 0.69 | 1.48 |
| 92 | 15.69 | O 96% | 1.87 | 1.87 | 0.71 | 1.48 |
| 93 | 16.59 | O 98% | 1.68 | 1.68 | 1.07 | 1.48 |
| 94 | 16.59 | O 98% | 1.68 | 1.68 | 1.07 | 1.48 |
| 95 | 16.69 | O 98% | 1.67 | 1.67 | 1.11 | 1.49 |
| 96 | 16.69 | O 98% | 1.67 | 1.67 | 1.11 | 1.49 |
| 97 | 16.95 | O 97% | 1.74 | 1.74 | 1.18 | 1.55 |
| 98 | 16.95 | O 97% | 1.74 | 1.74 | 1.18 | 1.55 |
| 99 | 17.19 | O 98% | 1.76 | 1.76 | 1.27 | 1.60 |
| 100 | 17.19 | O 98% | 1.76 | 1.76 | 1.27 | 1.60 |
| 101 | 17.56 | O 69% | 1.64 | 1.64 | 0.89 | 1.39 |
| 102 | 17.88 | O 93% | 1.47 | 1.47 | 1.47 | 1.47 |
| 103 | 17.88 | O 93% | 1.47 | 1.47 | 1.47 | 1.47 |
| 104 | 18.15 | O 95% | 1.50 | 1.50 | 1.55 | 1.52 |
| 105 | 18.16 | O 95% | 1.50 | 1.50 | 1.55 | 1.52 |
| 106 | 18.53 | O 93% | 1.45 | 1.45 | 1.56 | 1.49 |
| 107 | 18.53 | O 93% | 1.45 | 1.45 | 1.56 | 1.49 |
| 108 | 18.64 | O 96% | 1.51 | 1.51 | 1.00 | 1.34 |
| 109 | 18.67 | O 94% | 1.45 | 1.45 | 1.60 | 1.50 |
| 110 | 18.67 | O 94% | 1.45 | 1.45 | 1.60 | 1.50 |
| 111 | 18.80 | O 97% | 1.35 | 1.35 | 0.76 | 1.15 |
| 112 | 18.86 | O 96% | 1.29 | 1.29 | 0.71 | 1.10 |
| 113 | 18.88 | O 98% | 1.40 | 1.40 | 0.77 | 1.19 |
| 114 | 19.15 | O 86% | 1.27 | 1.27 | 0.78 | 1.11 |
| 115 | 19.75 | O 78% | 1.50 | 1.50 | 0.82 | 1.27 |
| 116 | 19.83 | O 91% | 1.32 | 1.32 | 1.05 | 1.23 |
| 117 | 19.89 | O 97% | 1.43 | 1.43 | 1.13 | 1.33 |
| 118 | 19.94 | O 93% | 1.49 | 1.49 | 1.12 | 1.37 |
| 119 | 20.73 | O 84% | 1.43 | 1.43 | 1.14 | 1.33 |
| 120 | 20.82 | O 79% | 1.47 | 1.47 | 1.02 | 1.32 |

Over the whole mesh, with the branches numbered by frequency at each wave vector:

| Branch | Range (THz) | Mean γ | Its standard deviation | Heat capacity at 300 K (k) | Mostly |
| --- | --- | --- | --- | --- | --- |
| 1 | 0.37 to 1.69 | 1.70 | 0.43 | 0.995 | Hg 83% |
| 2 | 0.49 to 1.70 | 1.53 | 0.60 | 0.995 | Hg 85% |
| 3 | 0.78 to 1.90 | 1.79 | 0.72 | 0.994 | Hg 84% |
| 4 | 0.84 to 1.92 | 1.55 | 0.66 | 0.993 | Hg 86% |
| 5 | 0.93 to 1.98 | 2.33 | 0.47 | 0.993 | Hg 89% |
| 6 | 1.60 to 2.00 | 2.32 | 0.48 | 0.992 | Hg 89% |
| 7 | 1.64 to 2.62 | 1.65 | 0.32 | 0.989 | Hg 83% |
| 8 | 1.93 to 2.63 | 1.69 | 0.26 | 0.988 | Hg 86% |
| 9 | 1.97 to 2.66 | 1.92 | 0.27 | 0.987 | Hg 82% |
| 10 | 2.10 to 2.67 | 2.04 | 0.38 | 0.986 | Hg 81% |
| 11 | 2.12 to 3.00 | 2.16 | 0.27 | 0.984 | Hg 81% |
| 12 | 2.17 to 3.02 | 2.23 | 0.17 | 0.983 | Hg 86% |
| 13 | 3.00 to 4.36 | 1.38 | 0.21 | 0.971 | O 28% |
| 14 | 3.03 to 4.44 | 1.38 | 0.21 | 0.969 | O 26% |
| 15 | 3.30 to 4.56 | 1.26 | 0.37 | 0.966 | Ni 30% |
| 16 | 3.34 to 4.60 | 1.42 | 0.43 | 0.965 | Ni 31% |
| 17 | 3.49 to 4.74 | 1.27 | 0.38 | 0.960 | Ni 37% |
| 18 | 3.68 to 4.83 | 1.29 | 0.39 | 0.958 | Ni 39% |
| 19 | 4.04 to 5.25 | 1.16 | 0.40 | 0.953 | Mn 38% |
| 20 | 4.08 to 5.31 | 1.21 | 0.40 | 0.951 | Mn 38% |
| 21 | 4.17 to 5.43 | 1.28 | 0.39 | 0.945 | Ni 37% |
| 22 | 4.19 to 5.48 | 1.29 | 0.34 | 0.944 | Ni 37% |
| 23 | 5.25 to 5.77 | 1.24 | 0.21 | 0.937 | Ni 41% |
| 24 | 5.43 to 5.83 | 1.28 | 0.19 | 0.935 | Ni 49% |
| 25 | 5.53 to 5.96 | 1.37 | 0.19 | 0.933 | Ni 51% |
| 26 | 5.60 to 6.00 | 1.40 | 0.23 | 0.931 | Ni 40% |
| 27 | 5.78 to 6.18 | 1.13 | 0.28 | 0.927 | Mn 36% |
| 28 | 5.79 to 6.32 | 1.20 | 0.28 | 0.924 | Mn 39% |
| 29 | 5.95 to 6.78 | 1.36 | 0.24 | 0.917 | Ni 51% |
| 30 | 5.98 to 6.79 | 1.38 | 0.21 | 0.915 | Ni 48% |
| 31 | 6.62 to 7.13 | 1.26 | 0.15 | 0.907 | Ni 38% |
| 32 | 6.70 to 7.26 | 1.18 | 0.16 | 0.905 | Mn 36% |
| 33 | 6.84 to 7.29 | 1.44 | 0.14 | 0.902 | Ni 51% |
| 34 | 6.85 to 7.32 | 1.47 | 0.15 | 0.901 | Ni 50% |
| 35 | 6.87 to 7.37 | 1.40 | 0.18 | 0.898 | Ni 53% |
| 36 | 6.89 to 7.48 | 1.37 | 0.15 | 0.896 | Ni 48% |
| 37 | 7.33 to 8.14 | 0.98 | 0.20 | 0.883 | Mn 46% |
| 38 | 7.38 to 8.21 | 0.98 | 0.20 | 0.881 | Mn 48% |
| 39 | 7.67 to 8.35 | 1.30 | 0.27 | 0.876 | O 37% |
| 40 | 7.72 to 8.44 | 1.30 | 0.26 | 0.874 | O 39% |
| 41 | 8.26 to 8.56 | 0.97 | 0.18 | 0.861 | O 77% |
| 42 | 8.32 to 8.61 | 1.01 | 0.15 | 0.859 | O 77% |
| 43 | 8.39 to 8.70 | 1.06 | 0.15 | 0.857 | O 74% |
| 44 | 8.46 to 8.73 | 1.09 | 0.13 | 0.855 | O 73% |
| 45 | 8.76 to 9.30 | 0.97 | 0.12 | 0.842 | O 57% |
| 46 | 8.78 to 9.36 | 1.00 | 0.12 | 0.840 | O 58% |
| 47 | 8.80 to 9.51 | 1.05 | 0.16 | 0.836 | O 56% |
| 48 | 8.80 to 9.55 | 1.07 | 0.15 | 0.834 | O 57% |
| 49 | 9.75 to 10.65 | 1.02 | 0.14 | 0.808 | O 74% |
| 50 | 9.79 to 10.66 | 1.02 | 0.15 | 0.807 | O 73% |
| 51 | 9.87 to 10.77 | 1.06 | 0.13 | 0.803 | O 71% |
| 52 | 9.90 to 10.78 | 1.08 | 0.16 | 0.802 | O 67% |
| 53 | 10.16 to 10.96 | 0.98 | 0.08 | 0.796 | O 72% |
| 54 | 10.19 to 11.06 | 0.97 | 0.06 | 0.795 | O 73% |
| 55 | 10.33 to 11.09 | 1.03 | 0.06 | 0.791 | O 76% |
| 56 | 10.35 to 11.11 | 1.05 | 0.05 | 0.790 | O 75% |
| 57 | 10.90 to 11.19 | 1.22 | 0.10 | 0.778 | O 64% |
| 58 | 10.92 to 11.21 | 1.23 | 0.10 | 0.777 | O 64% |
| 59 | 10.97 to 11.26 | 1.27 | 0.13 | 0.775 | O 58% |
| 60 | 10.97 to 11.34 | 1.28 | 0.13 | 0.774 | O 56% |
| 61 | 11.14 to 11.68 | 0.94 | 0.13 | 0.766 | O 60% |
| 62 | 11.21 to 11.69 | 0.94 | 0.12 | 0.764 | O 59% |
| 63 | 11.30 to 11.74 | 0.98 | 0.05 | 0.760 | O 60% |
| 64 | 11.38 to 11.76 | 0.97 | 0.06 | 0.758 | O 61% |
| 65 | 11.59 to 11.78 | 0.91 | 0.04 | 0.754 | O 71% |
| 66 | 11.61 to 11.80 | 0.92 | 0.04 | 0.753 | O 72% |
| 67 | 11.70 to 11.91 | 0.88 | 0.04 | 0.750 | O 68% |
| 68 | 11.76 to 11.93 | 0.86 | 0.03 | 0.748 | O 63% |
| 69 | 11.85 to 11.97 | 0.86 | 0.04 | 0.746 | O 57% |
| 70 | 11.88 to 11.99 | 0.84 | 0.05 | 0.744 | O 52% |
| 71 | 11.92 to 12.14 | 0.93 | 0.07 | 0.741 | O 62% |
| 72 | 11.92 to 12.16 | 0.91 | 0.08 | 0.739 | O 54% |
| 73 | 13.66 to 14.29 | 1.63 | 0.03 | 0.668 | O 86% |
| 74 | 13.66 to 14.29 | 1.63 | 0.03 | 0.667 | O 86% |
| 75 | 13.72 to 14.38 | 1.57 | 0.03 | 0.664 | O 86% |
| 76 | 13.72 to 14.42 | 1.57 | 0.03 | 0.663 | O 87% |
| 77 | 14.41 to 14.98 | 1.47 | 0.04 | 0.642 | O 93% |
| 78 | 14.43 to 14.99 | 1.46 | 0.04 | 0.641 | O 93% |
| 79 | 14.53 to 15.14 | 1.46 | 0.03 | 0.635 | O 91% |
| 80 | 14.57 to 15.15 | 1.45 | 0.04 | 0.635 | O 92% |
| 81 | 15.12 to 15.37 | 1.42 | 0.04 | 0.624 | O 90% |
| 82 | 15.16 to 15.40 | 1.39 | 0.04 | 0.622 | O 91% |
| 83 | 15.17 to 15.48 | 1.43 | 0.05 | 0.618 | O 92% |
| 84 | 15.22 to 15.52 | 1.38 | 0.04 | 0.616 | O 91% |
| 85 | 15.35 to 15.59 | 1.40 | 0.04 | 0.614 | O 90% |
| 86 | 15.36 to 15.59 | 1.40 | 0.04 | 0.613 | O 90% |
| 87 | 15.42 to 15.68 | 1.40 | 0.03 | 0.610 | O 93% |
| 88 | 15.43 to 15.70 | 1.42 | 0.03 | 0.609 | O 94% |
| 89 | 15.52 to 16.38 | 1.34 | 0.07 | 0.588 | O 87% |
| 90 | 15.62 to 16.43 | 1.33 | 0.06 | 0.586 | O 86% |
| 91 | 15.67 to 16.52 | 1.39 | 0.07 | 0.580 | O 85% |
| 92 | 15.69 to 16.69 | 1.43 | 0.07 | 0.576 | O 84% |
| 93 | 16.59 to 16.89 | 1.52 | 0.02 | 0.569 | O 89% |
| 94 | 16.61 to 16.92 | 1.52 | 0.03 | 0.567 | O 89% |
| 95 | 16.65 to 16.96 | 1.46 | 0.05 | 0.565 | O 89% |
| 96 | 16.67 to 17.00 | 1.47 | 0.05 | 0.563 | O 89% |
| 97 | 16.94 to 17.16 | 1.46 | 0.05 | 0.557 | O 84% |
| 98 | 17.00 to 17.26 | 1.46 | 0.06 | 0.554 | O 85% |
| 99 | 17.13 to 17.46 | 1.41 | 0.07 | 0.547 | O 85% |
| 100 | 17.17 to 17.72 | 1.42 | 0.08 | 0.542 | O 85% |
| 101 | 17.50 to 17.91 | 1.44 | 0.03 | 0.532 | O 86% |
| 102 | 17.57 to 18.02 | 1.45 | 0.04 | 0.527 | O 86% |
| 103 | 17.87 to 18.13 | 1.46 | 0.03 | 0.523 | O 90% |
| 104 | 18.02 to 18.28 | 1.45 | 0.04 | 0.518 | O 89% |
| 105 | 18.12 to 18.65 | 1.40 | 0.04 | 0.509 | O 88% |
| 106 | 18.27 to 18.81 | 1.40 | 0.03 | 0.503 | O 90% |
| 107 | 18.49 to 19.03 | 1.35 | 0.06 | 0.496 | O 91% |
| 108 | 18.56 to 19.07 | 1.31 | 0.07 | 0.492 | O 94% |
| 109 | 18.63 to 19.22 | 1.25 | 0.06 | 0.487 | O 94% |
| 110 | 18.66 to 19.24 | 1.24 | 0.06 | 0.486 | O 93% |
| 111 | 18.82 to 19.28 | 1.23 | 0.03 | 0.484 | O 92% |
| 112 | 18.86 to 19.30 | 1.25 | 0.05 | 0.482 | O 91% |
| 113 | 18.89 to 19.61 | 1.29 | 0.04 | 0.476 | O 91% |
| 114 | 19.03 to 19.62 | 1.27 | 0.04 | 0.472 | O 91% |
| 115 | 19.56 to 19.76 | 1.27 | 0.01 | 0.466 | O 92% |
| 116 | 19.60 to 19.81 | 1.27 | 0.02 | 0.464 | O 92% |
| 117 | 19.74 to 19.95 | 1.29 | 0.01 | 0.460 | O 91% |
| 118 | 19.82 to 20.00 | 1.31 | 0.02 | 0.457 | O 89% |
| 119 | 20.05 to 20.74 | 1.35 | 0.02 | 0.446 | O 85% |
| 120 | 20.08 to 20.80 | 1.35 | 0.03 | 0.444 | O 83% |

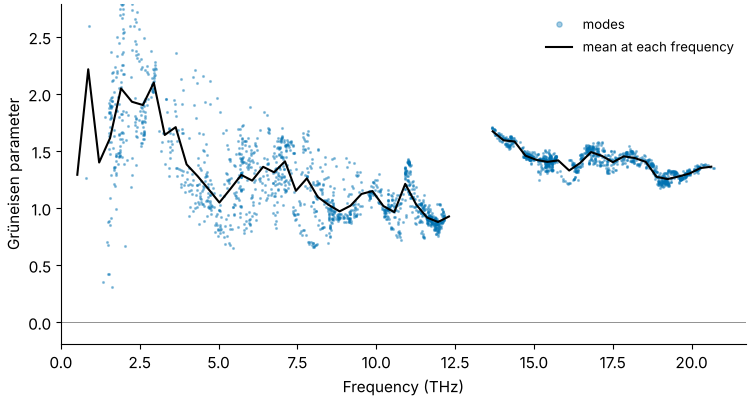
The volume Grüneisen parameters of 2,500 modes of S2 picked at random from the mesh, of which 13 lie outside the plot. A positive one softens as the crystal swells. Modes with a negative one hold 0.0% of the heat capacity at 300 K.

#### Expansion to first order

Warming at a fixed cell builds up a thermal pressure, positive in compression, whose slope with temperature is Σ c·γᵢ/V over the modes, where c is a mode's heat capacity. Letting the cell yield turns that into α = S·Σ c·γ/V. At 300 K, Cv = 2.2441 k per atom and V = 10.443 Å³ per atom, so Cv/V = 2.9670 MPa/K.

| Direction | γ, weighted by heat capacity | Thermal pressure's slope (MPa/K) | α (10⁻⁶/K) |
| --- | --- | --- | --- |
| xx | 1.356 | 4.023 | 6.44 |
| yy | 1.356 | 4.023 | 6.44 |
| zz | 1.276 | 3.787 | 8.65 |
| yz | 0.000 | 0.000 | 0.00 |
| xz | 0.000 | 0.000 | 0.00 |
| xy | 0.000 | 0.000 | 0.00 |

The first three add up to a volume coefficient of 21.5×10⁻⁶/K, and the shears are engineering strains. The tensor's principal values are 6.4, 6.4, 8.7×10⁻⁶/K. Zero-point motion alone swells the static cell by 0.75% in volume. The heat capacity at constant pressure adds T·V·α·C·α, which is 0.0192 k per atom at 300 K.

| T (K) | γ = αBV/Cv | α along a (10⁻⁶/K) | along b | along c | α volume | Volume over the static one (%) | Cp (J/(K mol of atoms)) |
| --- | --- | --- | --- | --- | --- | --- | --- |
| 30 | 1.822 | 0.53 | 0.53 | 0.85 | 1.90 | 0.748 | 1.195 |
| 40 | 1.766 | 0.84 | 0.84 | 1.28 | 2.96 | 0.750 | 1.917 |
| 50 | 1.700 | 1.12 | 1.12 | 1.73 | 3.96 | 0.754 | 2.666 |
| 75 | 1.560 | 1.71 | 1.71 | 2.95 | 6.36 | 0.767 | 4.669 |
| 100 | 1.467 | 2.29 | 2.29 | 4.11 | 8.68 | 0.785 | 6.781 |
| 125 | 1.410 | 2.91 | 2.91 | 5.12 | 10.93 | 0.810 | 8.889 |
| 150 | 1.376 | 3.55 | 3.55 | 5.96 | 13.06 | 0.840 | 10.891 |
| 200 | 1.342 | 4.76 | 4.76 | 7.22 | 16.73 | 0.915 | 14.327 |
| 250 | 1.327 | 5.72 | 5.72 | 8.07 | 19.51 | 1.006 | 16.922 |
| 300 | 1.320 | 6.44 | 6.44 | 8.65 | 21.53 | 1.109 | 18.818 |
| 350 | 1.316 | 6.97 | 6.97 | 9.06 | 23.00 | 1.220 | 20.203 |
| 400 | 1.314 | 7.36 | 7.36 | 9.36 | 24.08 | 1.338 | 21.232 |
| 450 | 1.312 | 7.65 | 7.65 | 9.57 | 24.88 | 1.461 | 22.011 |
| 500 | 1.311 | 7.88 | 7.88 | 9.74 | 25.49 | 1.587 | 22.616 |
| 600 | 1.310 | 8.18 | 8.18 | 9.96 | 26.33 | 1.846 | 23.483 |
| 700 | 1.309 | 8.38 | 8.38 | 10.11 | 26.87 | 2.112 | 24.071 |
| 800 | 1.308 | 8.52 | 8.52 | 10.20 | 27.23 | 2.383 | 24.498 |
| 900 | 1.308 | 8.61 | 8.61 | 10.27 | 27.49 | 2.656 | 24.826 |
| 1000 | 1.308 | 8.68 | 8.68 | 10.32 | 27.67 | 2.932 | 25.091 |

Under 30 K the mesh is too coarse for the few modes that count.

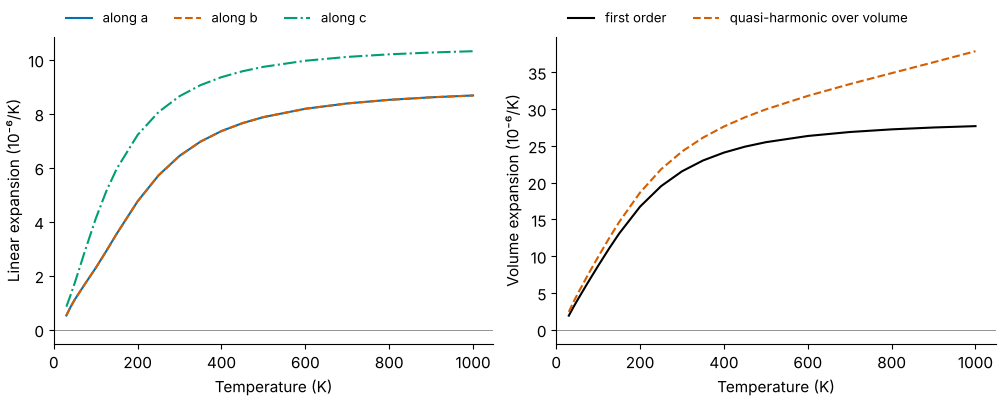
The coefficients of thermal expansion of S2, along the conventional cell's axes to first order (left) and of its volume (right). The quasi-harmonic curve ends where its least free energy leaves the volumes in the fit, or at 1,000 K.

#### The quasi-harmonic approximation over volume

At each of these volumes the cell's shape and the atoms were relaxed in the static potential, and the phonons were calculated again. Energies are in meV per atom, the static one being measured from the static minimum.

| Change (%) | Volume (Å³/atom) | Static energy | Static pressure (GPa) | Lowest mode (THz) | Mean (THz) | Phonons' free energy at 0 K | 300 K | 600 K | 900 K | In the fit |
| --- | --- | --- | --- | --- | --- | --- | --- | --- | --- | --- |
| −3.5 | 10.077 | 7.78 | 7.055 | 0.42 | 11.781 | 73.08 | 48.72 | −30.11 | −145.35 | yes |
| −2.0 | 10.234 | 2.47 | 3.857 | 0.40 | 11.555 | 71.68 | 46.76 | −33.31 | −149.92 | yes |
| −1.0 | 10.338 | 0.60 | 1.871 | 0.39 | 11.407 | 70.76 | 45.42 | −35.51 | −153.08 | yes |
| 0.0 | 10.443 | 0.00 | 0.000 | 0.37 | 11.263 | 69.87 | 44.12 | −37.68 | −156.20 | yes |
| 1.0 | 10.547 | 0.58 | −1.766 | 0.36 | 11.122 | 69.00 | 42.81 | −39.87 | −159.35 | yes |
| 2.0 | 10.651 | 2.28 | −3.425 | 0.34 | 10.984 | 68.14 | 41.48 | −42.11 | −162.59 | yes |
| 3.5 | 10.808 | 6.77 | −5.713 | 0.31 | 10.782 | 66.89 | 39.46 | −45.56 | −167.58 | yes |
| 5.0 | 10.965 | 13.37 | −7.757 | 0.26 | 10.592 | 65.70 | 37.44 | −49.04 | −172.64 | yes |
| 7.0 | 11.173 | 25.04 | −10.052 | 0.04i | 10.360 | 64.27 | 34.77 | −53.76 | −179.52 | no |
| 9.5 | 11.435 | 36.65 | −2.677 | 0.35i | 11.042 | 68.50 | 41.44 | −42.40 | −163.06 | no |

Modes that are imaginary or under 0.1 THz are left out of the sums, and take their entropy with them. So the fit uses the longest run of volumes round the static one in which a real lowest mode keeps a third of its frequency, the share that is left out changes by under 0.05%, the cell relaxed, and the results lie on smooth curves.

The static energy is fitted by a third-order Birch–Murnaghan curve, which gives the calculated pressures within 0.04 GPa, and the phonons' free energy by a parabola, which misses it at 300 K by at most 0.017 meV per atom. Their sum F is least at the equilibrium volume. There B = V·∂²F/∂V², α = (∂s/∂V)/B with s the entropy, and Cp = Cv + T·V·B·α².

| T (K) | Volume (Å³/atom) | B (GPa) | α volume (10⁻⁶/K) | The same to first order | Cp (J/(K mol of atoms)) |
| --- | --- | --- | --- | --- | --- |
| 0 | 10.5208 | 177.5 | 0.0 | 0.0 | 0.000 |
| 50 | 10.5217 | 177.1 | 4.8 | 4.0 | 2.711 |
| 75 | 10.5233 | 176.7 | 7.4 | 6.4 | 4.734 |
| 100 | 10.5257 | 176.1 | 9.9 | 8.7 | 6.867 |
| 125 | 10.5286 | 175.4 | 12.3 | 10.9 | 8.997 |
| 150 | 10.5321 | 174.7 | 14.6 | 13.1 | 11.018 |
| 200 | 10.5410 | 173.2 | 18.6 | 16.7 | 14.477 |
| 250 | 10.5517 | 171.5 | 21.8 | 19.5 | 17.083 |
| 300 | 10.5639 | 169.8 | 24.2 | 21.5 | 18.983 |
| 350 | 10.5772 | 168.0 | 26.1 | 23.0 | 20.372 |
| 400 | 10.5914 | 166.2 | 27.6 | 24.1 | 21.406 |
| 450 | 10.6063 | 164.3 | 28.9 | 24.9 | 22.194 |
| 500 | 10.6220 | 162.5 | 30.0 | 25.5 | 22.810 |
| 600 | 10.6548 | 158.6 | 31.8 | 26.3 | 23.710 |
| 700 | 10.6897 | 154.7 | 33.4 | 26.9 | 24.344 |
| 800 | 10.7261 | 150.8 | 34.9 | 27.2 | 24.833 |
| 900 | 10.7645 | 146.8 | 36.4 | 27.5 | 25.238 |
| 1000 | 10.8044 | 142.7 | 37.9 | 27.7 | 25.598 |

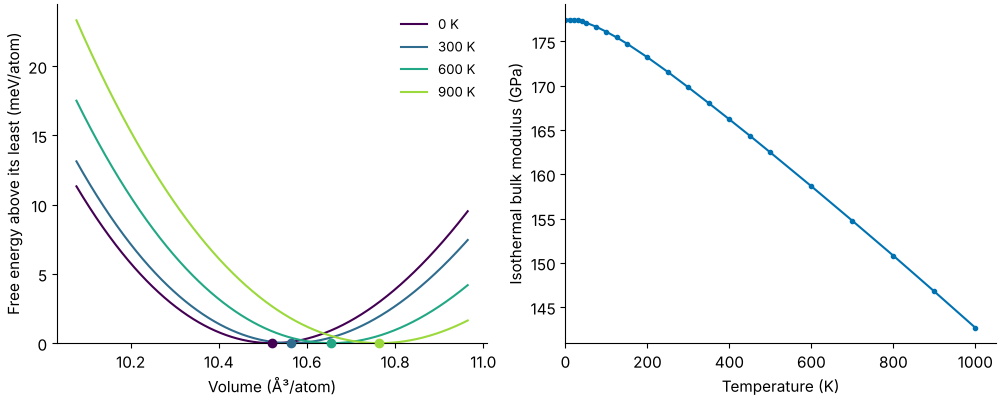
The fitted quasi-harmonic free energy of S2 against volume, each curve measured from its own lowest value, with a dot on each minimum that lies inside the range (left). The bulk modulus is the curvature at the minimum (right).

#### Error bars

The first-order calculation was repeated with a supercell of 1600 atoms, a mesh of 10×10×2 and strains of ±1.0%. Its lowest mode is 0.43 THz. At 300 K the two runs give the following.

| Run | α along a (10⁻⁶/K) | along b | along c | α volume | γ = αBV/Cv | Static B (GPa) | Cp (J/(K mol of atoms)) | Entropy (J/(K mol of atoms)) |
| --- | --- | --- | --- | --- | --- | --- | --- | --- |
| Main | 6.44 | 6.44 | 8.65 | 21.53 | 1.32 | 181.91 | 18.82 | 18.37 |
| Repeated | 6.56 | 6.56 | 8.41 | 21.53 | 1.32 | 181.88 | 18.82 | 18.37 |

The fit over volume was repeated without an outer volume.

| Fit | B (GPa) | α volume (10⁻⁶/K) |
| --- | --- | --- |
| All volumes | 169.80 | 24.22 |
| Without the smallest | 169.90 | 24.16 |
| Without the largest | 170.47 | 24.06 |

The potential was tested against r²SCAN+rVV10 (with parallel spins, and U = 1.80 eV on Mn and 3.20 eV on Ni, from the calculation of U) in a cell of 40 atoms of S2, at rest and with every atom moved at random by about 0.06 Å along each axis, one way and then the opposite way. The part of the forces that changes sign is harmonic, and the part that keeps its sign is anharmonic.

| Part | DFT's rms force (eV/Å) | The potential's over DFT's, by least squares | Rms miss |
| --- | --- | --- | --- |
| Harmonic | 1.1310 | 0.95 | 6% |
| Anharmonic | 0.2431 | 0.97 | 6% |

Scaling each set of constants to match DFT gives a further row. The expansion goes as the cubic constants over the square of the harmonic ones, γ as their plain ratio, B as the harmonic ones, and the entropy as −1.5R times their logarithm.

| Value | Source | Arithmetic | Change |
| --- | --- | --- | --- |
| Volume expansion, first order (10⁻⁶/K) | supercell, mesh and strain | 21.53 − 21.53 | 0.00 |
| Volume expansion, first order (10⁻⁶/K) | the two theories | 24.22 − 21.53 | 2.69 |
| Volume expansion, first order (10⁻⁶/K) | the overall force ratio to DFT | 21.53 × (0.95²/0.97 − 1) | −1.50 |
| Volume expansion, quasi-harmonic over volume (10⁻⁶/K) | the two theories | 21.53 − 24.22 | −2.69 |
| Volume expansion, quasi-harmonic over volume (10⁻⁶/K) | the fit's range | 24.06 − 24.22 | −0.16 |
| Volume expansion, quasi-harmonic over volume (10⁻⁶/K) | the overall force ratio to DFT | 24.22 × (0.95²/0.97 − 1) | −1.69 |
| Grüneisen parameter, αBV/Cv | supercell, mesh and strain | 1.32 − 1.32 | 0.00 |
| Grüneisen parameter, αBV/Cv | the two theories | 2.69 × 0.0613, which is BV/Cv in 10⁶ K | 0.16 |
| Grüneisen parameter, αBV/Cv | the overall force ratio to DFT | 1.32 × (0.95/0.97 − 1) | −0.03 |
| Cp (J/(K mol of atoms)) | supercell, mesh and strain | 18.82 − 18.82 | 0.00 |
| Cp (J/(K mol of atoms)) | the expansion's bar | 2 × 3.08/21.53 × 0.16, which is Cp − Cv | 0.05 |
| Vibrational entropy (J/(K mol of atoms)) | supercell, mesh and strain | 18.37 − 18.37 | 0.00 |
| Vibrational entropy (J/(K mol of atoms)) | the overall force ratio to DFT | 1.5R × ln 0.95 | −0.64 |
| Static bulk modulus (GPa) | supercell, mesh and strain | 181.88 − 181.91 | −0.03 |
| Static bulk modulus (GPa) | the overall force ratio to DFT | 181.91 × (1/0.95 − 1) | 9.57 |
| Bulk modulus, quasi-harmonic over volume (GPa) | the fit's range | 170.47 − 169.80 | 0.67 |
| Bulk modulus, quasi-harmonic over volume (GPa) | the overall force ratio to DFT | 169.80 × (1/0.95 − 1) | 8.94 |

A value's bar is the root of the sum of the squares of its changes, and at least one in the last place that is printed.

### The polymorph's values

| At 300 K | Value | Error bar | The bar covers |
| --- | --- | --- | --- |
| Volume expansion, first order (10⁻⁶/K) | 21.5 | ±3.1 | supercell, mesh and strain; the two theories; the overall force ratio to DFT |
| Volume expansion, quasi-harmonic over volume (10⁻⁶/K) | 24.2 | ±3.2 | the two theories; the fit's range; the overall force ratio to DFT |
| Grüneisen parameter, αBV/Cv | 1.32 | ±0.16 | supercell, mesh and strain; the two theories; the overall force ratio to DFT |
| Cp (J/(K mol of atoms)) | 18.82 | ±0.05 | supercell, mesh and strain; the expansion's bar |
| Vibrational entropy (J/(K mol of atoms)) | 18.37 | ±0.64 | supercell, mesh and strain; the overall force ratio to DFT |
| Static bulk modulus (GPa) | 181.9 | ±9.6 | supercell, mesh and strain; the overall force ratio to DFT |
| Bulk modulus, quasi-harmonic over volume (GPa) | 169.8 | ±9.0 | the fit's range; the overall force ratio to DFT |
| Cp (J/(g K)) | 0.405 | ±0.001 | supercell, mesh and strain; the expansion's bar |
| Debye temperature of the hot limit, from the mean square frequency (K) | 779 | not calculated | nothing |

The linear expansion of S2 at 300 K, to first order and in 10⁻⁶/K, is:

| Run | Along a | Along b | Along c | Least principal value | Middle | Greatest |
| --- | --- | --- | --- | --- | --- | --- |
| Main | 6.4 | 6.4 | 8.7 | 6.4 | 6.4 | 8.7 |
| Repeated with other settings | 6.6 | 6.6 | 8.4 | 6.6 | 6.6 | 8.4 |

No bar covers anharmonicity beyond the quasi-harmonic level or the functional's error. The test against DFT enters only as overall ratios of the forces in a fixed cell, and strains nothing, so the potential's error can be far over these bars, most of all in the bulk modulus. The potential has no spins, so magnetic order, its heat capacity and its coupling to the lattice are left out. No separate long-range electric term is added to the phonons, so the splitting of longitudinal from transverse optical modes is missing at Γ and rough near it. Values above room temperature assume that the phase survives.

## The gap against temperature of Mn2NiHgO6 in polymorph S2

Structure: S2 (R-3c), 40 atoms
Spins: parallel (Mn↑, Mn↑, Mn↑, Mn↑, Mn↑, Mn↑, Mn↑, Mn↑, Ni↑, Ni↑, Ni↑, Ni↑), held fully ordered at every temperature; U − J: Mn 1.8 eV, Ni 3.2 eV, from the calculation of the Hubbard U

Atoms move even at 0 K, and that moves the band edges. The shift is found here by freezing the motion. In a supercell every phonon is given its root mean square amplitude at a temperature, with a random sign, and DFT gives the levels of that one arrangement. Each pattern of signs is calculated forward and reversed, which cancels every term that is odd in the displacements, and several patterns show how much is left of the cross terms between modes. The same signs serve at every temperature. Freezing the atoms is sound between levels that lie far more than a phonon's energy apart, and is rough for closer ones.

The levels are from VASP with r²SCAN+rVV10+U at a cutoff of 500 eV. The density is summed at the one wave vector (¼, ¼, ¼) of the supercell, which can split degenerate levels a little, and the wave vectors of the band edges are added with no weight. The weighted point alone sets the Fermi level, so the occupations that VASP prints at the others mean nothing, and the edges are found by counting bands. Only differences from the same supercell at rest are used. A single edge's shift is measured from the cell's mean electrostatic potential, and only the gap's is free of that reference.

### The magnetic state

The crystal's own cell was first run in r²SCAN+rVV10+U with its moment free, at 600 eV and on a 6×5×2 mesh. VASP's last line, and its levels at the edges, were:

```
   1 F= -.55974002E+03 E0= -.55974002E+03  d E =-.862413E-20  mag=    32.0000
 spin component 1
 k-point    29 :       0.3333    0.4000    0.5000
  band No.  band energies     occupation
    223       5.2433      1.00000
    224       5.2598      1.00000
    225       6.9913      0.00000
    226       7.0586      0.00000
 spin component 1
 k-point     4 :       0.5000    0.0000    0.0000
  band No.  band energies     occupation
    223       5.1608      1.00000
    224       5.1656      1.00000
    225       6.9250      0.00000
    226       7.0668      0.00000
```

The moments within the atoms' spheres, in μB, are +2.67 on Mn, +2.67 on Mn, +2.60 on Mn, +2.60 on Mn, +2.67 on Mn, +2.67 on Mn, +2.60 on Mn, +2.60 on Mn, +1.70 on Ni, +1.70 on Ni, +1.70 on Ni and +1.70 on Ni, and the gap is 1.665 eV. Every supercell is held at this cell's net moment, 32 μB for each cell in it, and takes these edges' wave vectors. The supercells' energies can't be compared with this one, as their cutoff and wave vectors differ.

### The supercells and their phonons

A displaced supercell samples only the phonons whose waves fit it, so it should be wide in every direction. Among the multiples of the cell of its size, the roundest was taken. There is no smaller one to check it against.

| Supercell | Atoms | Rows, in the cell's vectors | Lengths (Å) | Volume (Å³) |
| --- | --- | --- | --- | --- |
| Main | 40 | −1 −1 0; −1 0 0; −1 0 −1 | 5.00, 5.00, 19.63 | 420 |

The phonons come from PET-MAD, a potential learned from r²SCAN, which is the one meant here unless another is named, by displacements of 0.02 Å at DFT's lattice. Its atoms were first relaxed, and moved by at most 0.233 Å. The modes are then laid on DFT's own positions. The main supercell has 117 modes besides the translations, of which 2 lie under 0.25 THz or are imaginary and are given no amplitude. Their frequencies in THz are:

```
0.35i 0.27i 1.30 1.31 1.57 1.76 1.77 2.10 2.12 2.15 2.18 2.19 2.52 2.54 3.18 3.53
3.54 3.58 3.59 5.32 5.33 5.36 5.41 5.43 5.46 6.22 6.29 6.40 6.49 6.53 6.55 6.60
6.61 6.82 6.86 6.93 6.97 7.29 7.71 7.84 8.20 8.21 8.32 8.32 8.34 8.36 8.58 8.61
8.71 8.73 8.74 9.01 9.05 9.07 9.10 9.99 10.02 10.90 10.94 10.96 10.99 11.29 11.35 11.39
11.46 11.54 11.55 11.69 11.92 11.97 12.00 12.15 12.17 12.45 12.47 12.88 12.94 13.04 13.08 13.18
13.20 13.38 13.39 13.48 13.51 13.68 13.71 13.78 13.80 14.11 14.70 14.90 15.22 15.74 15.78 15.83
15.87 17.04 17.07 17.09 17.12 17.14 17.16 17.24 17.29 18.34 18.36 18.48 18.50 18.57 18.58 18.69
18.70 19.57 19.61 20.07 20.11
```

A mode of angular frequency ω has the mean square amplitude σ² = (ħ/2ω) coth(ħω/2kT), in coordinates weighted by the square root of the mass. Summed over the modes, that gives each element's root mean square displacement along one axis, in pm:

| T (K) | O | Mn | Ni | Hg |
| --- | --- | --- | --- | --- |
| 0 | 5.6 | 3.7 | 3.5 | 3.2 |
| 75 | 5.9 | 4.1 | 3.9 | 4.5 |
| 150 | 6.6 | 4.9 | 4.7 | 6.1 |
| 300 | 8.3 | 6.5 | 6.2 | 8.5 |
| 600 | 11.2 | 9.1 | 8.5 | 12.0 |

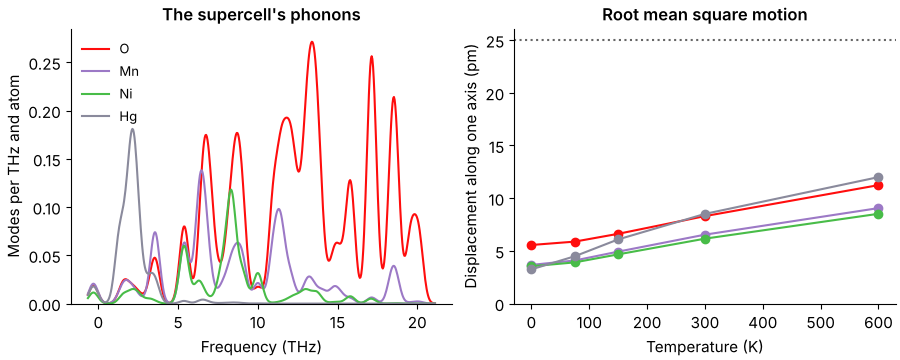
The phonons from which the supercell of 40 atoms is displaced, divided among the elements by their shares of each mode's kinetic energy (left), and each element's harmonic motion (right). Temperatures at which any element passes the dotted line aren't used.

Harmonic motion is taken as a guide only up to 25 pm, and the supercells are displaced as at 0, 300 and 600 K.

### The main supercell, of 40 atoms

At rest its 416 electrons fill 224 and 192 bands in the two spins. VASP's settings, its cycles and its levels round the gap were:

```
ENCUT = 500
EDIFF = 1.2e-05
NBANDS = 260
ISMEAR = 0
SIGMA = 0.02
ISPIN = 2
NUPDOWN = 32
LDAU = True
LDAUL = -1 2 2 -1
LDAUU = 0.0 1.8 3.2 0.0
METAGGA = R2SCAN
LUSE_VDW = True
BPARAM = 11.95
CPARAM = 0.0093
ISYM = -1
```

```
       N       E                     dE             d eps       ncg     rms          rms(c)
DAV:   1     0.130252147608E+05    0.13025E+05   -0.17082E+05  4810   0.327E+03
DAV:   2     0.329731117834E+04   -0.97279E+04   -0.89604E+04  4090   0.147E+03
DAV:   3     0.214666599453E+03   -0.30826E+04   -0.28666E+04  5590   0.868E+02
DAV:   4    -0.512500485579E+03   -0.72717E+03   -0.63314E+03  6210   0.520E+02
DAV:   5    -0.718228271934E+03   -0.20573E+03   -0.17430E+03  6120   0.341E+02
DAV:   6    -0.783848638885E+03   -0.65620E+02   -0.60448E+02  6220   0.205E+02    0.976E+01
DAV:   7    -0.552359192760E+03    0.23149E+03   -0.37895E+02  5490   0.273E+02    0.498E+01
DAV:   8    -0.555427324417E+03   -0.30681E+01   -0.13336E+02  6200   0.119E+02    0.349E+01
DAV:   9    -0.557098971754E+03   -0.16716E+01   -0.25562E+01  5020   0.836E+01    0.278E+01
DAV:  10    -0.558975561395E+03   -0.18766E+01   -0.25055E+01  5920   0.558E+01    0.147E+01
DAV:  11    -0.560357939845E+03   -0.13824E+01   -0.10895E+01  5880   0.323E+01    0.812E+00
DAV:  12    -0.560090057053E+03    0.26788E+00   -0.15893E+00  5680   0.166E+01    0.396E+00
DAV:  13    -0.559939421398E+03    0.15064E+00   -0.75722E-01  6170   0.698E+00    0.223E+00
DAV:  14    -0.559924274900E+03    0.15146E-01   -0.30630E-01  6170   0.472E+00    0.109E+00
DAV:  15    -0.559922816644E+03    0.14583E-02   -0.68678E-02  5790   0.305E+00    0.898E-01
DAV:  16    -0.559924652851E+03   -0.18362E-02   -0.16223E-02  6150   0.148E+00    0.258E-01
DAV:  17    -0.559924790254E+03   -0.13740E-03   -0.58849E-03  6170   0.902E-01    0.179E-01
DAV:  18    -0.559925190389E+03   -0.40014E-03   -0.14441E-03  6010   0.557E-01    0.881E-02
DAV:  19    -0.559925362996E+03   -0.17261E-03   -0.53684E-04  5370   0.272E-01    0.619E-02
DAV:  20    -0.559925560697E+03   -0.19770E-03   -0.18501E-04  3860   0.288E-01    0.411E-02
DAV:  21    -0.559925610287E+03   -0.49591E-04   -0.62645E-05  3370   0.142E-01    0.325E-02
DAV:  22    -0.559925656909E+03   -0.46622E-04   -0.45877E-05  3020   0.150E-01    0.287E-02
DAV:  23    -0.559925746669E+03   -0.89760E-04   -0.75733E-05  3100   0.245E-01    0.218E-02
DAV:  24    -0.559925794191E+03   -0.47522E-04   -0.93249E-05  3130   0.321E-01    0.183E-02
DAV:  25    -0.559925797558E+03   -0.33666E-05   -0.53970E-05  2310   0.126E-01
   1 F= -.55992580E+03 E0= -.55992580E+03  d E =-.672888E-15  mag=    31.9998
```

```
 spin component 1
 k-point     2 :       0.2667   -0.3333    0.1667
  band No.  band energies     occupation
    219       4.8308      1.00000
    220       4.8472      1.00000
    221       4.8876      1.00000
    222       4.9113      1.00000
    223       5.2410      1.00000
    224       5.2572      1.00000
    225       7.0082      0.00000
    226       7.0746      0.00000
    227       7.0877      0.00000
    228       7.1016      0.00000
    229       7.4185      0.00000
    230       7.4476      0.00000
 spin component 1
 k-point     3 :      -0.5000   -0.5000   -0.5000
  band No.  band energies     occupation
    219       4.7715      1.00000
    220       4.8655      1.00000
    221       4.9169      1.00000
    222       5.1370      1.00000
    223       5.1560      1.00000
    224       5.1597      1.00000
    225       6.9534      0.00000
    226       7.0961      0.00000
    227       7.2447      0.00000
    228       7.3415      0.00000
    229       7.3883      0.00000
    230       7.4266      0.00000
```

In the supercell's zone the valence edge lies at (0.267, −0.333, 0.167) in spin 1, and the conduction edge at (−0.5, −0.5, −0.5) in spin 1. The gap at rest is 6.9534 − 5.2572 = 1.6962 eV, the energy is −559.9258 eV, and the root mean square force 0.124 eV/Å.

Vibrations mix levels that are closer than a phonon's energy, which here reaches 83 meV. So each edge is followed as the mean of a group of levels, cut off at the widest spacing that starts within 83 meV of the edge and ends beyond 35 meV. That is the mean of 2 levels within 0.016 eV for the valence edge, at 5.2491 eV, and one level for the conduction edge, at 6.9534 eV. Their separation at rest is 1.7043 eV, and its change is taken as the gap's shift.

#### Main supercell at 0 K

Pattern 1, forward: 25 cycles, energy −558.3612 eV, root mean square force 0.789 eV/Å.

```
 spin component 1
 k-point     2 :       0.2667   -0.3333    0.1667
  band No.  band energies     occupation
    219       4.8550      1.00000
    220       4.8942      1.00000
    221       4.9346      1.00000
    222       5.0000      1.00000
    223       5.1976      1.00000
    224       5.3911      1.00000
    225       7.0155      0.00000
    226       7.0301      0.00000
    227       7.1049      0.00000
    228       7.1975      0.00000
    229       7.4623      0.00000
    230       7.5044      0.00000
 spin component 1
 k-point     3 :      -0.5000   -0.5000   -0.5000
  band No.  band energies     occupation
    219       4.9012      1.00000
    220       4.9380      1.00000
    221       5.0112      1.00000
    222       5.1112      1.00000
    223       5.1916      1.00000
    224       5.2261      1.00000
    225       6.9562      0.00000
    226       7.1163      0.00000
    227       7.3110      0.00000
    228       7.3846      0.00000
    229       7.4206      0.00000
    230       7.4701      0.00000
```

Pattern 1, reversed: 26 cycles, energy −558.3755 eV, root mean square force 0.764 eV/Å.

```
 spin component 1
 k-point     2 :       0.2667   -0.3333    0.1667
  band No.  band energies     occupation
    219       4.8427      1.00000
    220       4.8891      1.00000
    221       4.9443      1.00000
    222       4.9851      1.00000
    223       5.1882      1.00000
    224       5.3623      1.00000
    225       6.8529      0.00000
    226       7.0213      0.00000
    227       7.0905      0.00000
    228       7.1423      0.00000
    229       7.3431      0.00000
    230       7.3665      0.00000
 spin component 1
 k-point     3 :      -0.5000   -0.5000   -0.5000
  band No.  band energies     occupation
    219       4.8259      1.00000
    220       4.8678      1.00000
    221       4.9673      1.00000
    222       5.1422      1.00000
    223       5.1575      1.00000
    224       5.2745      1.00000
    225       6.9204      0.00000
    226       7.0853      0.00000
    227       7.1339      0.00000
    228       7.1894      0.00000
    229       7.3411      0.00000
    230       7.3918      0.00000
```

Pattern 2, forward: 27 cycles, energy −558.2931 eV, root mean square force 0.738 eV/Å.

```
 spin component 1
 k-point     2 :       0.2667   -0.3333    0.1667
  band No.  band energies     occupation
    219       4.8490      1.00000
    220       4.9169      1.00000
    221       5.0036      1.00000
    222       5.0624      1.00000
    223       5.2491      1.00000
    224       5.4000      1.00000
    225       6.7941      0.00000
    226       6.9152      0.00000
    227       7.0247      0.00000
    228       7.1081      0.00000
    229       7.2701      0.00000
    230       7.3466      0.00000
 spin component 1
 k-point     3 :      -0.5000   -0.5000   -0.5000
  band No.  band energies     occupation
    219       4.8514      1.00000
    220       4.9223      1.00000
    221       5.0449      1.00000
    222       5.1083      1.00000
    223       5.1965      1.00000
    224       5.2805      1.00000
    225       6.8216      0.00000
    226       6.9269      0.00000
    227       7.0837      0.00000
    228       7.1487      0.00000
    229       7.2892      0.00000
    230       7.3949      0.00000
```

Pattern 2, reversed: 26 cycles, energy −558.3613 eV, root mean square force 0.803 eV/Å.

```
 spin component 1
 k-point     2 :       0.2667   -0.3333    0.1667
  band No.  band energies     occupation
    219       4.8587      1.00000
    220       4.9128      1.00000
    221       4.9687      1.00000
    222       4.9922      1.00000
    223       5.2021      1.00000
    224       5.3446      1.00000
    225       6.9367      0.00000
    226       7.0244      0.00000
    227       7.0844      0.00000
    228       7.1749      0.00000
    229       7.3916      0.00000
    230       7.4679      0.00000
 spin component 1
 k-point     3 :      -0.5000   -0.5000   -0.5000
  band No.  band energies     occupation
    219       4.8617      1.00000
    220       4.8950      1.00000
    221       5.0251      1.00000
    222       5.1458      1.00000
    223       5.2166      1.00000
    224       5.2443      1.00000
    225       6.9194      0.00000
    226       7.1566      0.00000
    227       7.1603      0.00000
    228       7.2883      0.00000
    229       7.3874      0.00000
    230       7.5044      0.00000
```

Pattern 3, forward: 26 cycles, energy −558.3039 eV, root mean square force 0.797 eV/Å.

```
 spin component 1
 k-point     2 :       0.2667   -0.3333    0.1667
  band No.  band energies     occupation
    219       4.8780      1.00000
    220       4.9771      1.00000
    221       5.0336      1.00000
    222       5.0594      1.00000
    223       5.1426      1.00000
    224       5.5643      1.00000
    225       6.7412      0.00000
    226       6.9010      0.00000
    227       6.9607      0.00000
    228       7.1483      0.00000
    229       7.2990      0.00000
    230       7.3999      0.00000
 spin component 1
 k-point     3 :      -0.5000   -0.5000   -0.5000
  band No.  band energies     occupation
    219       4.8632      1.00000
    220       4.9327      1.00000
    221       5.0042      1.00000
    222       5.1129      1.00000
    223       5.2913      1.00000
    224       5.4136      1.00000
    225       6.7476      0.00000
    226       6.9694      0.00000
    227       7.0853      0.00000
    228       7.2071      0.00000
    229       7.2348      0.00000
    230       7.3847      0.00000
```

Pattern 3, reversed: 25 cycles, energy −558.3243 eV, root mean square force 0.784 eV/Å.

```
 spin component 1
 k-point     2 :       0.2667   -0.3333    0.1667
  band No.  band energies     occupation
    219       4.8716      1.00000
    220       5.0118      1.00000
    221       5.0431      1.00000
    222       5.1016      1.00000
    223       5.1732      1.00000
    224       5.5718      1.00000
    225       6.9251      0.00000
    226       7.0013      0.00000
    227       7.1028      0.00000
    228       7.1684      0.00000
    229       7.3210      0.00000
    230       7.5086      0.00000
 spin component 1
 k-point     3 :      -0.5000   -0.5000   -0.5000
  band No.  band energies     occupation
    219       4.8802      1.00000
    220       4.9760      1.00000
    221       5.0306      1.00000
    222       5.1571      1.00000
    223       5.3386      1.00000
    224       5.4874      1.00000
    225       6.9236      0.00000
    226       7.0404      0.00000
    227       7.2459      0.00000
    228       7.3187      0.00000
    229       7.4287      0.00000
    230       7.5267      0.00000
```

| Pattern | Separation, forward (eV) | Reversed (eV) | Their mean (eV) | Less that at rest (meV) | Valence edge's shift (meV) | Conduction edge's shift (meV) |
| --- | --- | --- | --- | --- | --- | --- |
| 1 | 1.6619 | 1.6452 | 1.6535 | −50.8 | +35.7 | −15.1 |
| 2 | 1.4970 | 1.6461 | 1.5716 | −132.7 | +49.8 | −82.9 |
| 3 | 1.3941 | 1.5511 | 1.4726 | −231.7 | +113.9 | −117.8 |

The mean shift of the gap is −138.4 meV, with a standard error of 52.3 meV over the 3 patterns.

#### Main supercell at 300 K

Pattern 1, forward: 27 cycles, energy −557.4945 eV, root mean square force 0.938 eV/Å.

```
 spin component 1
 k-point     2 :       0.2667   -0.3333    0.1667
  band No.  band energies     occupation
    219       4.8768      1.00000
    220       4.9319      1.00000
    221       5.0166      1.00000
    222       5.1023      1.00000
    223       5.1536      1.00000
    224       5.5271      0.99993
    225       6.9192      0.00000
    226       6.9806      0.00000
    227       7.0967      0.00000
    228       7.2762      0.00000
    229       7.4519      0.00000
    230       7.4887      0.00000
 spin component 1
 k-point     3 :      -0.5000   -0.5000   -0.5000
  band No.  band energies     occupation
    219       4.9016      1.00000
    220       5.0196      1.00000
    221       5.0446      1.00000
    222       5.1030      1.00000
    223       5.2638      1.00000
    224       5.3425      1.00000
    225       6.8477      0.00000
    226       7.1212      0.00000
    227       7.2774      0.00000
    228       7.3706      0.00000
    229       7.4184      0.00000
    230       7.4850      0.00000
```

Pattern 1, reversed: 28 cycles, energy −557.6144 eV, root mean square force 0.869 eV/Å.

```
 spin component 1
 k-point     2 :       0.2667   -0.3333    0.1667
  band No.  band energies     occupation
    219       4.8485      1.00000
    220       4.9135      1.00000
    221       5.0268      1.00000
    222       5.0796      1.00000
    223       5.1125      1.00000
    224       5.4375      0.99517
    225       6.7591      0.00000
    226       6.9845      0.00000
    227       7.0984      0.00000
    228       7.1851      0.00000
    229       7.3016      0.00000
    230       7.3488      0.00000
 spin component 1
 k-point     3 :      -0.5000   -0.5000   -0.5000
  band No.  band energies     occupation
    219       4.8299      1.00000
    220       4.9107      1.00000
    221       5.0233      1.00000
    222       5.0958      1.00000
    223       5.1762      1.00000
    224       5.3700      1.00000
    225       6.9316      0.00000
    226       7.0465      0.00000
    227       7.1099      0.00000
    228       7.2316      0.00000
    229       7.3266      0.00000
    230       7.3622      0.00000
```

Pattern 2, forward: 27 cycles, energy −557.2512 eV, root mean square force 0.881 eV/Å.

```
 spin component 1
 k-point     2 :       0.2667   -0.3333    0.1667
  band No.  band energies     occupation
    219       4.8875      1.00000
    220       4.9617      1.00000
    221       5.0243      1.00000
    222       5.0627      1.00000
    223       5.3491      0.99869
    224       5.3948      0.41057
    225       6.7067      0.00000
    226       6.8519      0.00000
    227       7.0233      0.00000
    228       7.0559      0.00000
    229       7.1927      0.00000
    230       7.3125      0.00000
 spin component 1
 k-point     3 :      -0.5000   -0.5000   -0.5000
  band No.  band energies     occupation
    219       4.8494      1.00000
    220       4.9427      1.00000
    221       5.1044      1.00000
    222       5.1421      1.00000
    223       5.2249      1.00000
    224       5.2928      1.00000
    225       6.7711      0.00000
    226       6.8500      0.00000
    227       7.0139      0.00000
    228       7.1109      0.00000
    229       7.1913      0.00000
    230       7.3434      0.00000
```

Pattern 2, reversed: 27 cycles, energy −557.3279 eV, root mean square force 0.964 eV/Å.

```
 spin component 1
 k-point     2 :       0.2667   -0.3333    0.1667
  band No.  band energies     occupation
    219       4.8770      1.00000
    220       4.9565      1.00000
    221       4.9861      1.00000
    222       5.0176      1.00000
    223       5.2514      1.00000
    224       5.3204      1.00000
    225       6.9204      0.00000
    226       6.9712      0.00000
    227       7.0988      0.00000
    228       7.1735      0.00000
    229       7.3846      0.00000
    230       7.4678      0.00000
 spin component 1
 k-point     3 :      -0.5000   -0.5000   -0.5000
  band No.  band energies     occupation
    219       4.8758      1.00000
    220       4.9287      1.00000
    221       5.0398      1.00000
    222       5.1613      1.00000
    223       5.2408      1.00000
    224       5.2840      1.00000
    225       6.9886      0.00000
    226       7.1080      0.00000
    227       7.1461      0.00000
    228       7.1871      0.00000
    229       7.3876      0.00000
    230       7.5103      0.00000
```

Pattern 3, forward: 27 cycles, energy −557.1551 eV, root mean square force 1.032 eV/Å.

```
 spin component 1
 k-point     2 :       0.2667   -0.3333    0.1667
  band No.  band energies     occupation
    219       4.9736      1.00000
    220       5.0341      1.00000
    221       5.1087      1.00000
    222       5.1826      1.00000
    223       5.2821      1.00000
    224       5.7055      1.00000
    225       6.4887      0.00000
    226       6.7400      0.00000
    227       6.8460      0.00000
    228       7.1860      0.00000
    229       7.2465      0.00000
    230       7.3687      0.00000
 spin component 1
 k-point     3 :      -0.5000   -0.5000   -0.5000
  band No.  band energies     occupation
    219       4.9563      1.00000
    220       4.9786      1.00000
    221       5.1114      1.00000
    222       5.2643      1.00000
    223       5.4238      1.00000
    224       5.5210      1.00000
    225       6.5594      0.00000
    226       6.7976      0.00000
    227       6.8850      0.00000
    228       7.0728      0.00000
    229       7.2568      0.00000
    230       7.4301      0.00000
```

Pattern 3, reversed: 26 cycles, energy −557.3127 eV, root mean square force 0.934 eV/Å.

```
 spin component 1
 k-point     2 :       0.2667   -0.3333    0.1667
  band No.  band energies     occupation
    219       4.9424      1.00000
    220       5.0176      1.00000
    221       5.1547      1.00000
    222       5.2994      1.00000
    223       5.3243      1.00000
    224       5.7143      1.00000
    225       6.7972      0.00000
    226       6.9202      0.00000
    227       7.0222      0.00000
    228       7.1381      0.00000
    229       7.3010      0.00000
    230       7.4924      0.00000
 spin component 1
 k-point     3 :      -0.5000   -0.5000   -0.5000
  band No.  band energies     occupation
    219       4.9038      1.00000
    220       4.9673      1.00000
    221       5.1707      1.00000
    222       5.3410      1.00000
    223       5.4937      1.00000
    224       5.6655      1.00000
    225       6.8199      0.00000
    226       6.9230      0.00000
    227       7.1849      0.00000
    228       7.2722      0.00000
    229       7.4137      0.00000
    230       7.4959      0.00000
```

| Pattern | Separation, forward (eV) | Reversed (eV) | Their mean (eV) | Less that at rest (meV) | Valence edge's shift (meV) | Conduction edge's shift (meV) |
| --- | --- | --- | --- | --- | --- | --- |
| 1 | 1.5073 | 1.6566 | 1.5820 | −122.3 | +58.6 | −63.8 |
| 2 | 1.3991 | 1.7027 | 1.5509 | −153.4 | +79.8 | −73.6 |
| 3 | 1.0656 | 1.3006 | 1.1831 | −521.2 | +257.4 | −263.7 |

The mean shift of the gap is −265.6 meV, with a standard error of 128.1 meV over the 3 patterns.

#### Main supercell at 600 K

Pattern 1, forward: 26 cycles, energy −555.6451 eV, root mean square force 1.257 eV/Å.

```
 spin component 1
 k-point     2 :       0.2667   -0.3333    0.1667
  band No.  band energies     occupation
    219       4.9186      1.00000
    220       4.9977      1.00000
    221       5.1005      1.00000
    222       5.1309      1.00000
    223       5.2288      1.00000
    224       5.6448      1.00000
    225       6.8468      0.00000
    226       6.9392      0.00000
    227       7.0917      0.00000
    228       7.3202      0.00000
    229       7.4387      0.00000
    230       7.4841      0.00000
 spin component 1
 k-point     3 :      -0.5000   -0.5000   -0.5000
  band No.  band energies     occupation
    219       4.9433      1.00000
    220       5.0784      1.00000
    221       5.1366      1.00000
    222       5.1714      1.00000
    223       5.3149      1.00000
    224       5.4816      1.00000
    225       6.7697      0.00000
    226       7.1338      0.00000
    227       7.2548      0.00000
    228       7.3545      0.00000
    229       7.3933      0.00000
    230       7.4974      0.00000
```

Pattern 1, reversed: 27 cycles, energy −556.0397 eV, root mean square force 1.110 eV/Å.

```
 spin component 1
 k-point     2 :       0.2667   -0.3333    0.1667
  band No.  band energies     occupation
    219       4.8887      1.00000
    220       4.9700      1.00000
    221       5.0837      1.00000
    222       5.1129      1.00000
    223       5.1878      1.00000
    224       5.5110      1.00000
    225       6.6569      0.00000
    226       6.8927      0.00000
    227       7.0837      0.00000
    228       7.1821      0.00000
    229       7.2762      0.00000
    230       7.3125      0.00000
 spin component 1
 k-point     3 :      -0.5000   -0.5000   -0.5000
  band No.  band energies     occupation
    219       4.8762      1.00000
    220       4.9852      1.00000
    221       5.0697      1.00000
    222       5.1099      1.00000
    223       5.2143      1.00000
    224       5.4512      1.00000
    225       6.8827      0.00000
    226       6.9759      0.00000
    227       7.0748      0.00000
    228       7.2255      0.00000
    229       7.3089      0.00000
    230       7.3500      0.00000
```

Pattern 2, forward: 26 cycles, energy −555.2911 eV, root mean square force 1.164 eV/Å.

```
 spin component 1
 k-point     2 :       0.2667   -0.3333    0.1667
  band No.  band energies     occupation
    219       4.9290      1.00000
    220       5.0207      1.00000
    221       5.0890      1.00000
    222       5.1280      1.00000
    223       5.4334      1.00000
    224       5.4620      1.00000
    225       6.5551      0.00000
    226       6.7604      0.00000
    227       6.9482      0.00000
    228       7.0423      0.00000
    229       7.0904      0.00000
    230       7.2830      0.00000
 spin component 1
 k-point     3 :      -0.5000   -0.5000   -0.5000
  band No.  band energies     occupation
    219       4.9020      1.00000
    220       5.0036      1.00000
    221       5.1435      1.00000
    222       5.1727      1.00000
    223       5.2962      1.00000
    224       5.4063      1.00000
    225       6.6594      0.00000
    226       6.6917      0.00000
    227       6.9748      0.00000
    228       7.0306      0.00000
    229       7.1169      0.00000
    230       7.2797      0.00000
```

Pattern 2, reversed: 26 cycles, energy −555.3136 eV, root mean square force 1.304 eV/Å.

```
 spin component 1
 k-point     2 :       0.2667   -0.3333    0.1667
  band No.  band energies     occupation
    219       4.9382      1.00000
    220       5.0271      1.00000
    221       5.0670      1.00000
    222       5.1025      1.00000
    223       5.2985      1.00000
    224       5.3585      1.00000
    225       6.8434      0.00000
    226       6.9269      0.00000
    227       7.0927      0.00000
    228       7.1634      0.00000
    229       7.3475      0.00000
    230       7.4643      0.00000
 spin component 1
 k-point     3 :      -0.5000   -0.5000   -0.5000
  band No.  band energies     occupation
    219       4.9324      1.00000
    220       4.9906      1.00000
    221       5.0859      1.00000
    222       5.2114      1.00000
    223       5.2810      1.00000
    224       5.3605      1.00000
    225       6.9839      0.00000
    226       6.9950      0.00000
    227       7.1290      0.00000
    228       7.1528      0.00000
    229       7.3765      0.00000
    230       7.4874      0.00000
```

Pattern 3, forward: 28 cycles, energy −555.0127 eV, root mean square force 1.427 eV/Å.

```
 spin component 1
 k-point     2 :       0.2667   -0.3333    0.1667
  band No.  band energies     occupation
    219       5.0762      1.00000
    220       5.1468      1.00000
    221       5.2399      1.00000
    222       5.3228      1.00000
    223       5.4420      1.00000
    224       5.8545      1.00000
    225       6.1828      0.00000
    226       6.5783      0.00000
    227       6.7019      0.00000
    228       7.0365      0.00000
    229       7.2238      0.00000
    230       7.3484      0.00000
 spin component 1
 k-point     3 :      -0.5000   -0.5000   -0.5000
  band No.  band energies     occupation
    219       5.0998      1.00000
    220       5.1465      1.00000
    221       5.2351      1.00000
    222       5.4025      1.00000
    223       5.5729      1.00000
    224       5.6418      1.00000
    225       6.3368      0.00000
    226       6.5082      0.00000
    227       6.7355      0.00000
    228       6.9218      0.00000
    229       7.2462      0.00000
    230       7.4483      0.00000
```

Pattern 3, reversed: 27 cycles, energy −555.4453 eV, root mean square force 1.214 eV/Å.

```
 spin component 1
 k-point     2 :       0.2667   -0.3333    0.1667
  band No.  band energies     occupation
    219       4.9515      1.00000
    220       5.1642      1.00000
    221       5.2987      1.00000
    222       5.4824      1.00000
    223       5.5233      1.00000
    224       5.8644      1.00000
    225       6.7027      0.00000
    226       6.8215      0.00000
    227       6.9759      0.00000
    228       7.0732      0.00000
    229       7.2963      0.00000
    230       7.4638      0.00000
 spin component 1
 k-point     3 :      -0.5000   -0.5000   -0.5000
  band No.  band energies     occupation
    219       4.9819      1.00000
    220       5.1421      1.00000
    221       5.3296      1.00000
    222       5.5156      1.00000
    223       5.6569      1.00000
    224       5.8539      1.00000
    225       6.6929      0.00000
    226       6.8500      0.00000
    227       7.1236      0.00000
    228       7.2422      0.00000
    229       7.3616      0.00000
    230       7.4914      0.00000
```

| Pattern | Separation, forward (eV) | Reversed (eV) | Their mean (eV) | Less that at rest (meV) | Valence edge's shift (meV) | Conduction edge's shift (meV) |
| --- | --- | --- | --- | --- | --- | --- |
| 1 | 1.3329 | 1.5333 | 1.4331 | −271.2 | +144.0 | −127.2 |
| 2 | 1.2117 | 1.6554 | 1.4336 | −270.7 | +139.0 | −131.8 |
| 3 | 0.6886 | 0.9991 | 0.8438 | −860.5 | +421.9 | −438.6 |

The mean shift of the gap is −467.5 meV, with a standard error of 196.5 meV over the 3 patterns.

### Wider groups of levels

Displacements also make the edge's levels repel those a little further out. That narrows the gap in the real crystal too, but a supercell holds only a few of those levels, and one that happens to lie close can push far too hard. In a flat band the outermost level is also just that of the site which the displacements favour most. The mean of a wider group, cut off at the widest spacing between 0.15 and 0.35 eV from the edge, has none of these effects among its own levels, real or not, though it keeps those with deeper ones, and may take in other bands that move differently. Its difference from the edge's own shift is counted as an error. In the main supercell the wide groups have 2 and 2 of the valence and conduction levels, whose means lie 1.7756 eV apart at rest.

| Supercell | T (K) | Pattern | Separation, forward (eV) | Reversed (eV) | Their mean less that at rest (meV) |
| --- | --- | --- | --- | --- | --- |
| Main | 0 | 1 | 1.7419 | 1.7276 | −40.9 |
| Main | 0 | 2 | 1.5497 | 1.7647 | −118.5 |
| Main | 0 | 3 | 1.5050 | 1.6095 | −218.4 |
| Main | 300 | 1 | 1.6441 | 1.7141 | −96.6 |
| Main | 300 | 2 | 1.4386 | 1.7624 | −175.2 |
| Main | 300 | 3 | 1.1847 | 1.3521 | −507.2 |
| Main | 600 | 1 | 1.5150 | 1.5799 | −228.2 |
| Main | 600 | 2 | 1.2279 | 1.6609 | −331.2 |
| Main | 600 | 3 | 0.7743 | 1.0776 | −849.7 |

### The amplitudes against DFT's forces

The displaced supercells also test the amplitudes. DFT's forces F do the work W = −F·u against the displacements u, which for harmonic motion is twice the energy E above rest. So 2E − W/2 is the quadratic part of DFT's energy, which should equal the potential's harmonic energy, and W/2 − E is the quartic part.

| T (K) | Pattern | Potential's harmonic energy (eV) | E, mean of the pair (eV) | W, mean of the pair (eV) | Quadratic part (eV) | Quartic part (eV) |
| --- | --- | --- | --- | --- | --- | --- |
| 0 | 1 | 1.249 | 1.557 | 3.128 | 1.551 | 0.007 |
| 0 | 2 | 1.249 | 1.599 | 3.208 | 1.593 | 0.005 |
| 0 | 3 | 1.249 | 1.612 | 3.242 | 1.602 | 0.009 |
| 300 | 1 | 1.885 | 2.371 | 4.772 | 2.357 | 0.015 |
| 300 | 2 | 1.885 | 2.636 | 5.318 | 2.613 | 0.023 |
| 300 | 3 | 1.885 | 2.692 | 5.418 | 2.675 | 0.017 |
| 600 | 1 | 3.185 | 4.083 | 8.255 | 4.040 | 0.044 |
| 600 | 2 | 3.185 | 4.623 | 9.393 | 4.550 | 0.073 |
| 600 | 3 | 3.185 | 4.697 | 9.488 | 4.650 | 0.047 |

The mean work over twice the potential's mean harmonic energy is r = 1.278 at 0 K, r = 1.371 at 300 K and r = 1.420 at 600 K. A ratio above 1, from either part, means that DFT's own amplitudes would be smaller. Their squares, and with them the shift, go as 1/√r at 0 K and nearer to 1/r when warm.

### Along molecular dynamics at 300 K

Harmonic displacements can strain bonds that real motion would keep, both because they run in straight lines and because the potential's modes are laid on DFT's positions, which aren't quite its own. As a check, the main supercell was also run by classical Langevin dynamics in PET-MAD at the static lattice, in steps of 3 fs. Every atom was given a mass of 30 u, which leaves classical averages over positions unchanged. This has the potential's full anharmonicity, and no zero-point motion. The shifts are measured from the potential's own structure at rest, which cancels part of its error in the structure. In DFT that structure lies +4.879 eV from the one used above, with a root mean square force of 1.406 eV/Å, and its levels were:

```
 spin component 1
 k-point     2 :       0.2667   -0.3333    0.1667
  band No.  band energies     occupation
    219       5.3435      1.00000
    220       5.3933      1.00000
    221       5.5533      1.00000
    222       5.5727      1.00000
    223       5.9493      0.02956
    224       5.9601      0.00399
    225       6.6297      0.00000
    226       6.7044      0.00000
    227       6.7941      0.00000
    228       6.8232      0.00000
    229       7.4946      0.00000
    230       7.5485      0.00000
 spin component 2
 k-point     1 :       0.2500    0.2500    0.2500
  band No.  band energies     occupation
    187       4.7021      1.00000
    188       4.7508      1.00000
    189       4.7972      1.00000
    190       4.8059      1.00000
    191       4.8787      1.00000
    192       4.9808      1.00000
    193       5.9290      0.00000
    194       5.9975      0.00000
    195       7.7574      0.00000
    196       7.7750      0.00000
    197       8.3325      0.00000
    198       8.3557      0.00000
```

Its gap is −0.0311 eV, −1727.3 meV from that of DFT's structure. As above, the valence edge is the mean of 2 and the conduction edge of 1 of its levels, and their separation is 5.9290 − 5.9547 = −0.0257 eV.

Snapshot 1, at 3 ps:

```
 spin component 1
 k-point     2 :       0.2667   -0.3333    0.1667
  band No.  band energies     occupation
    219       5.3455      1.00000
    220       5.4248      1.00000
    221       5.5305      1.00000
    222       5.6165      1.00000
    223       5.9495      1.00000
    224       6.0037      1.00000
    225       6.4960      0.00000
    226       6.6154      0.00000
    227       6.6853      0.00000
    228       6.9013      0.00000
    229       7.3101      0.00000
    230       7.4022      0.00000
 spin component 2
 k-point     1 :       0.2500    0.2500    0.2500
  band No.  band energies     occupation
    187       4.6957      1.00000
    188       4.7680      1.00000
    189       4.7941      1.00000
    190       4.8688      1.00000
    191       4.9365      1.00000
    192       5.0186      1.00000
    193       5.8051      0.00000
    194       6.1269      0.00000
    195       7.5828      0.00000
    196       7.8099      0.00000
    197       8.1216      0.00000
    198       8.2469      0.00000
```

Snapshot 2, at 4.2 ps:

```
 spin component 1
 k-point     2 :       0.2667   -0.3333    0.1667
  band No.  band energies     occupation
    219       5.1900      1.00000
    220       5.3120      1.00000
    221       5.4484      1.00000
    222       5.4706      1.00000
    223       5.7048      1.00000
    224       5.8333      0.01511
    225       6.7392      0.00000
    226       6.8156      0.00000
    227       6.8840      0.00000
    228       7.1052      0.00000
    229       7.3181      0.00000
    230       7.5339      0.00000
 spin component 2
 k-point     1 :       0.2500    0.2500    0.2500
  band No.  band energies     occupation
    187       4.5841      1.00000
    188       4.6276      1.00000
    189       4.7134      1.00000
    190       4.7712      1.00000
    191       4.8128      1.00000
    192       4.8733      1.00000
    193       6.1772      0.00000
    194       6.2537      0.00000
    195       7.8960      0.00000
    196       8.0826      0.00000
    197       8.3707      0.00000
    198       8.3941      0.00000
```

Snapshot 3, at 5.4 ps:

```
 spin component 1
 k-point     2 :       0.2667   -0.3333    0.1667
  band No.  band energies     occupation
    219       5.4411      1.00000
    220       5.4914      1.00000
    221       5.6180      1.00000
    222       5.6884      1.00000
    223       5.9490      1.00000
    224       6.1029      1.00000
    225       6.4802      0.00000
    226       6.5739      0.00000
    227       6.9348      0.00000
    228       7.0223      0.00000
    229       7.2479      0.00000
    230       7.3133      0.00000
 spin component 2
 k-point     1 :       0.2500    0.2500    0.2500
  band No.  band energies     occupation
    187       4.6511      1.00000
    188       4.6675      1.00000
    189       4.7564      1.00000
    190       4.7870      1.00000
    191       4.8267      1.00000
    192       5.0067      1.00000
    193       5.9732      0.00000
    194       6.0507      0.00000
    195       7.7144      0.00000
    196       7.8979      0.00000
    197       8.2510      0.00000
    198       8.3362      0.00000
```

Snapshot 4, at 6.6 ps:

```
 spin component 1
 k-point     2 :       0.2667   -0.3333    0.1667
  band No.  band energies     occupation
    219       5.2925      1.00000
    220       5.4027      1.00000
    221       5.4910      1.00000
    222       5.6148      1.00000
    223       5.7689      1.00000
    224       5.9690      0.99999
    225       6.3855      0.00000
    226       6.6173      0.00000
    227       7.0452      0.00000
    228       7.2000      0.00000
    229       7.5034      0.00000
    230       7.5944      0.00000
 spin component 2
 k-point     1 :       0.2500    0.2500    0.2500
  band No.  band energies     occupation
    187       4.6339      1.00000
    188       4.6569      1.00000
    189       4.7022      1.00000
    190       4.7663      1.00000
    191       4.8159      1.00000
    192       4.9564      1.00000
    193       5.6345      0.00000
    194       6.6644      0.00000
    195       7.6181      0.00000
    196       8.1728      0.00000
    197       8.1934      0.00000
    198       8.2997      0.00000
```

Snapshot 5, at 7.8 ps:

```
 spin component 1
 k-point     2 :       0.2667   -0.3333    0.1667
  band No.  band energies     occupation
    219       5.3304      1.00000
    220       5.4117      1.00000
    221       5.4655      1.00000
    222       5.6204      1.00000
    223       5.9024      1.00000
    224       6.1218      1.00000
    225       6.3892      0.00000
    226       6.6339      0.00000
    227       6.9328      0.00000
    228       7.0406      0.00000
    229       7.2543      0.00000
    230       7.3974      0.00000
 spin component 2
 k-point     1 :       0.2500    0.2500    0.2500
  band No.  band energies     occupation
    187       4.6879      1.00000
    188       4.7469      1.00000
    189       4.7975      1.00000
    190       4.8430      1.00000
    191       4.9165      1.00000
    192       5.0027      1.00000
    193       5.8097      0.00000
    194       6.4769      0.00000
    195       7.4995      0.00000
    196       8.0305      0.00000
    197       8.2375      0.00000
    198       8.2975      0.00000
```

Snapshot 6, at 9 ps:

```
 spin component 1
 k-point     2 :       0.2667   -0.3333    0.1667
  band No.  band energies     occupation
    219       5.3241      1.00000
    220       5.4275      1.00000
    221       5.5350      1.00000
    222       5.7073      1.00000
    223       5.9647      1.00000
    224       6.0091      1.00000
    225       6.5741      0.00000
    226       6.7000      0.00000
    227       6.9066      0.00000
    228       7.0514      0.00000
    229       7.2536      0.00000
    230       7.4463      0.00000
 spin component 2
 k-point     1 :       0.2500    0.2500    0.2500
  band No.  band energies     occupation
    187       4.6573      1.00000
    188       4.7353      1.00000
    189       4.8588      1.00000
    190       4.9309      1.00000
    191       5.0256      1.00000
    192       5.0435      1.00000
    193       5.9305      0.00000
    194       6.1266      0.00000
    195       7.8113      0.00000
    196       7.9391      0.00000
    197       8.2063      0.00000
    198       8.3333      0.00000
```

Snapshot 7, at 10.2 ps:

```
 spin component 1
 k-point     2 :       0.2667   -0.3333    0.1667
  band No.  band energies     occupation
    219       5.3128      1.00000
    220       5.3775      1.00000
    221       5.5177      1.00000
    222       5.5664      1.00000
    223       5.9169      1.00000
    224       5.9288      1.00000
    225       6.2499      0.00000
    226       6.6671      0.00000
    227       6.8212      0.00000
    228       7.1469      0.00000
    229       7.3976      0.00000
    230       7.4952      0.00000
 spin component 2
 k-point     1 :       0.2500    0.2500    0.2500
  band No.  band energies     occupation
    187       4.6441      1.00000
    188       4.6747      1.00000
    189       4.7253      1.00000
    190       4.8394      1.00000
    191       4.9300      1.00000
    192       5.0262      1.00000
    193       5.6067      0.00000
    194       6.6246      0.00000
    195       7.4933      0.00000
    196       8.1400      0.00000
    197       8.2132      0.00000
    198       8.3236      0.00000
```

Snapshot 8, at 11.4 ps:

```
 spin component 1
 k-point     2 :       0.2667   -0.3333    0.1667
  band No.  band energies     occupation
    219       5.2387      1.00000
    220       5.2992      1.00000
    221       5.4629      1.00000
    222       5.5364      1.00000
    223       5.8241      1.00000
    224       5.8349      1.00000
    225       6.5283      0.00000
    226       6.6335      0.00000
    227       7.0524      0.00000
    228       7.2078      0.00000
    229       7.4032      0.00000
    230       7.5401      0.00000
 spin component 2
 k-point     1 :       0.2500    0.2500    0.2500
  band No.  band energies     occupation
    187       4.6364      1.00000
    188       4.7061      1.00000
    189       4.7504      1.00000
    190       4.8263      1.00000
    191       4.8727      1.00000
    192       4.9252      1.00000
    193       5.9436      0.00000
    194       6.0870      0.00000
    195       7.7745      0.00000
    196       8.1430      0.00000
    197       8.3302      0.00000
    198       8.3574      0.00000
```

| Snapshot | Potential's energy above rest (eV) | DFT's (eV) | Valence edge (eV) | Conduction edge (eV) | Shift of their separation (meV) | The same by the wide groups (meV) |
| --- | --- | --- | --- | --- | --- | --- |
| 1 | 1.444 | 2.245 | 5.9766 | 5.8051 | −145.8 | −19.1 |
| 2 | 1.403 | 0.077 | 5.7691 | 6.1772 | +433.8 | +437.9 |
| 3 | 1.646 | 2.797 | 6.0259 | 5.9732 | −27.1 | −22.5 |
| 4 | 1.597 | 1.308 | 5.8689 | 5.6345 | −208.8 | +271.9 |
| 5 | 1.500 | 1.320 | 6.0121 | 5.8097 | −176.7 | +122.6 |
| 6 | 1.586 | 2.270 | 5.9869 | 5.9305 | −30.7 | +33.1 |
| 7 | 1.419 | 1.573 | 5.9229 | 5.6067 | −290.5 | +184.2 |
| 8 | 1.373 | 0.857 | 5.8295 | 5.9436 | +139.8 | +177.2 |

The mean shift is −38.2 meV, with a standard error of 82.2 meV over the 8 snapshots. The wide groups, of 2 and 2 levels, give +148.2 meV, and that difference, the standard error and the difference between the two gaps at rest make an error bar of 1739.3 meV in quadrature. DFT's mean energy above rest is 1.04 times the potential's. In the snapshots the root mean square displacements along one axis are 13.8 pm for O, 12.0 pm for Mn, 12.2 pm for Ni and 11.6 pm for Hg, and the farthest that any atom lies from its site is 0.43 Å.

### Polar waves longer than the supercell

A periodic supercell holds no wave longer than itself, and so misses the long-range field of those longitudinal optical phonons, which binds a free electron and a free hole. That part is added by Fröhlich's model, to lowest order, over a sphere of wave vectors with the volume of the supercell's zone. Its radius is q = (6π²/420)^(1/3) = 0.5204 Å⁻¹. A phonon of energy ħω and strength s moves an edge of mass m into the gap by s (e²k/π) [(n + 1) arctan(q/k) + (n/2) ln|(q − k)/(q + k)|], where k = √(2mω/ħ), n is its Bose occupation and e² = 14.400 eV Å. The second term, for absorption, works against the first, so this part need not grow on warming. Its singularity at q = k is rounded off over a tenth of k.

The phonons and strengths are the poles of the inverse of the direction-averaged permittivity, from this structure's Born charges, modes at Γ and electronic permittivity, ε∞ = 7.231. Those three are taken from the calculation of the permittivity and Born charges, by perturbation theory and finite displacements. The strengths add up to 0.0754, which is 1/ε∞ less the inverse of the static permittivity. The bands' curvatures are second differences of VASP's r²SCAN levels in the relaxed structure, at each edge and 0.05 Å⁻¹ to either side of it:

| Inverse mass (1/mₑ) | Along x | Along y | Along z |
| --- | --- | --- | --- |
| Holes | 0.241 | 0.079 | 0.037 |
| Electrons | 0.189 | −0.031 | 0.115 |

The masses are the inverses of these, and are capped at 50 electron masses. An inverse mass under 0.1 means that the level moves by under 1 meV over that step, or the wrong way, so it shows little more than that the band is flat there. The formula is averaged over 400 directions d, along each of which the inverse mass is the sum of d²/m over x, y and z. Those masses are from a run without a U that started from parallel spins, and the permittivity has its own calculation's spin order and U, so they need not be of the supercell's electronic state.

| Phonon (meV) | Strength s | Hole at 0 K (meV) | Electron at 0 K (meV) | Hole at 300 K (meV) | Electron at 300 K (meV) | Hole at 600 K (meV) | Electron at 600 K (meV) |
| --- | --- | --- | --- | --- | --- | --- | --- |
| 3.39 | 0.0001 | 0.1 | 0.1 | 0.6 | 0.6 | 1.1 | 1.1 |
| 11.51 | 0.0029 | 2.9 | 3.0 | 6.5 | 6.5 | 11.0 | 10.9 |
| 13.25 | 0.0003 | 0.3 | 0.3 | 0.6 | 0.6 | 0.9 | 0.9 |
| 16.15 | 0.0070 | 7.8 | 8.0 | 13.2 | 13.2 | 20.8 | 20.2 |
| 25.23 | 0.0020 | 2.6 | 2.6 | 3.3 | 3.2 | 4.4 | 4.2 |
| 29.49 | 0.0027 | 3.6 | 3.7 | 4.3 | 4.2 | 5.4 | 5.2 |
| 34.17 | 0.0013 | 1.8 | 1.9 | 2.0 | 2.0 | 2.4 | 2.3 |
| 34.93 | 0.0001 | 0.2 | 0.2 | 0.2 | 0.2 | 0.2 | 0.2 |
| 42.82 | 0.0003 | 0.4 | 0.5 | 0.5 | 0.5 | 0.5 | 0.5 |
| 44.13 | 0.0001 | 0.2 | 0.2 | 0.2 | 0.2 | 0.2 | 0.2 |
| 46.19 | 0.0002 | 0.2 | 0.2 | 0.2 | 0.2 | 0.2 | 0.2 |
| 64.74 | 0.0006 | 1.0 | 1.0 | 1.0 | 1.0 | 0.9 | 0.9 |
| 66.23 | 0.0004 | 0.6 | 0.6 | 0.6 | 0.6 | 0.6 | 0.6 |
| 68.60 | 0.0026 | 4.5 | 4.6 | 4.4 | 4.5 | 4.1 | 4.2 |
| 71.84 | 0.0004 | 0.7 | 0.7 | 0.7 | 0.7 | 0.6 | 0.6 |
| 73.16 | 0.0002 | 0.3 | 0.3 | 0.3 | 0.3 | 0.2 | 0.3 |
| 84.62 | 0.0543 | 96.0 | 97.6 | 94.5 | 96.2 | 87.2 | 89.2 |
| Sum | 0.0754 | 123.1 | 125.4 | 133.0 | 134.7 | 140.8 | 141.9 |

Both edges move into the gap, so its shift is minus their sum. A band isn't parabolic over the whole sphere, so the sum is repeated with every mass halved and doubled, and the larger change is its error bar.

| T (K) | Shift of the gap (meV) | With the masses halved | Doubled | Error bar |
| --- | --- | --- | --- | --- |
| 0 | −248.5 | −208.5 | −283.8 | 40.0 |
| 300 | −267.7 | −231.7 | −291.7 | 35.9 |
| 600 | −282.6 | −267.5 | −282.3 | 15.1 |

Fröhlich's coupling constant, the sum of s e²k/2ħω averaged over directions, is 3.83 for holes and 4.03 for electrons with these masses. The carriers' calculation uses its own bands' thermally averaged masses and one effective phonon, so its constants differ.

### Thermal expansion

The supercells keep the static lattice. In the calculation of compression and biaxial strain, VASP's relaxations under pressure changed this polymorph's gap by dE/d ln V = −2.49 eV. The calculation of thermal expansion and heat capacity works to first order in the phonons' Grüneisen tensors, in the structure search's learned potential, which isn't PET-MAD. It gave the volume's expansion coefficient, in 10⁻⁶/K, as 8.7 at 100 K, 16.7 at 200 K, 21.5 at 300 K, 24.1 at 400 K and 26.3 at 600 K. That is joined by straight lines from zero at 0 K and integrated. This leaves out the expansion by zero-point motion, and takes the cell to swell in the shape in which it shrinks under pressure.

| T (K) | ΔV/V | Shift of the gap (meV) |
| --- | --- | --- |
| 300 | 0.00361 | −2.49 eV × 0.00361 = −9.0 |
| 600 | 0.01094 | −2.49 eV × 0.01094 = −27.2 |

### Error bars and the sum

The sampling error is the standard error over the patterns. The error from the choice of levels is the difference from the wide groups' mean shifts, of −125.9 meV at 0 K, −259.6 meV at 300 K and −469.7 meV at 600 K. The error from the amplitudes is the shift times |1/√r − 1| at 0 K, and times |1/r − 1| above.

| T (K) | Sampling (meV) | Choice of levels (meV) | Supercell's size, by the wider groups (meV) | Amplitudes (meV) | In quadrature (meV) | DFT's restoring work over the harmonic one |
| --- | --- | --- | --- | --- | --- | --- |
| 0 | 52.3 | 12.5 | not tested | 16.0 | 56.1 | 1.28 |
| 300 | 128.1 | 6.0 | not tested | 71.9 | 147.0 | 1.37 |
| 600 | 196.5 | 2.2 | not tested | 138.2 | 240.3 | 1.42 |

The parts add up as follows, and their bars in quadrature.

| T (K) | In the supercell (meV) | By longer polar waves (meV) | By expansion (meV) | In all (meV) |
| --- | --- | --- | --- | --- |
| 0 | −138 ± 56 | −249 ± 40 | 0 | −387 ± 69 |
| 300 | −266 ± 147 | −268 ± 36 | −9 | −543 ± 151 |
| 600 | −467 ± 240 | −283 ± 15 | −27 | −777 ± 241 |
| 300, by classical dynamics | −38 ± 1739 | −268 ± 36 | −9 | −315 ± 1740 |

Between 300 and 600 K the slope is (−777 − (−543))/300 = −0.780 meV/K. The patterns' own slopes in the supercell are −0.496, −0.391 and −1.131 meV/K, with a standard error of 0.231. The errors from the levels, the size and the amplitudes change between those temperatures by 0.012, 0.000 and 0.221 meV/K, and all four in quadrature give ±0.320 meV/K.

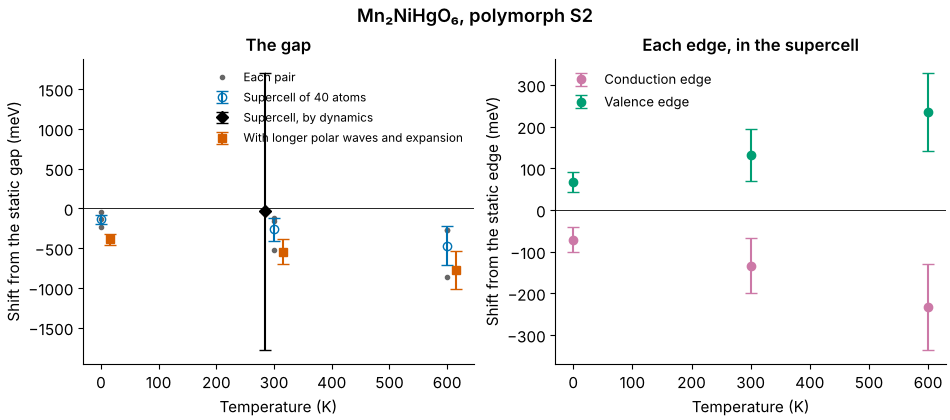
The gap's shift from its value with the atoms at rest, with its error bars (left), and each edge's shift in the main supercell, with its standard error (right). Points of one temperature are set a little apart. The diamond is measured from the potential's own structure at rest.

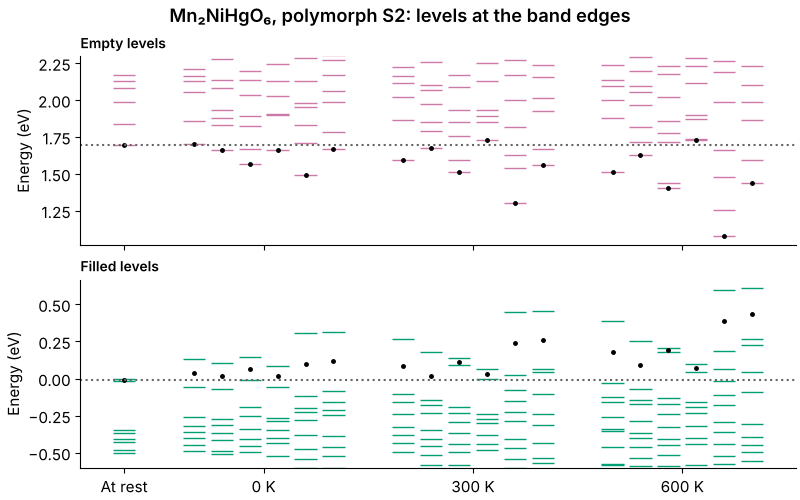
The levels at each band edge's wave vector in the main supercell, at rest and in each displaced arrangement that is used, measured from the highest filled level at rest. Black dots are the means that stand for the edges, and the dotted lines are those at rest.

### Limits

No bar covers the functional's error in the coupling, or the error of the expansion's part. Self-trapping, spin disorder and spin–orbit coupling are left out. Each edge is followed at one wave vector and in one spin, and another may pass it.

2 of the supercell's 117 modes are imaginary or under 0.25 THz in the potential. They are given no amplitude, so their part of the harmonic shift is missing and no bar covers it.

The phonons are those of the potential's own structure, whose atoms lie up to 0.23 Å from DFT's.

At 0, 300 and 600 K DFT's restoring work is over 1.25 times the harmonic one. The amplitudes' error is then one-sided, towards a smaller shift.

The row by dynamics has 8 snapshots of the potential's anharmonic motion, in which DFT's energy above rest is 1.04 times the potential's and atoms lie up to 0.43 Å from their sites. It is measured from the potential's own structure, whose gap is −0.031 eV and on which DFT's root mean square force is 1.41 eV/Å, so its edges need not be the same states. Its bar covers that gap's difference from DFT's structure's, sampling and the choice of levels. It lacks the supercell's zero-point motion, so it can't be set against the row at 0 K.

Fröhlich's coupling constant is 3.8 for holes and 4.0 for electrons, from the masses at the very edges and summed over all polar phonons (thermally averaged masses and one effective phonon, as used for mobility, give other values). The longer polar waves are taken only to lowest order, which no bar covers.

The longer polar waves' part is for a free electron and a free hole, and would be smaller for a bound pair. Its bar is from halving and doubling the masses. They come from a run without a U that started from parallel spins, so this state's own may lie outside that range.

The expansion by zero-point motion is left out.

Of the two rows at 300 K the harmonic one is the main result, as it has the zero-point motion, and the one by dynamics is a check on it.

### Wall time and hardware

Phonons by finite displacements in PET-MAD, supercells of 40 atoms: 50 s of wall time on 16 virtual x86-64 CPUs (Intel(R) Xeon(R) Processor @ 2.80GHz), loading included
Molecular dynamics in PET-MAD, 40 atoms, 3800 steps: 378 s of wall time on 16 virtual x86-64 CPUs (AMD EPYC), loading included

## Molecular dynamics of Mn2NiHgO6, polymorph S2

Classical molecular dynamics in a learned interatomic potential, by velocity Verlet with stochastic rescaling of the velocities and of the cell, which sample the constant-temperature, constant-pressure ensemble. It asks whether the structure survives heat, where it melts, and how its atoms move. The nuclei are classical, which overstates the heat capacity and the expansion of light or stiffly bound atoms near room temperature, and understates their motion. The potential has no explicit electrons or spins. The runs last tens of picoseconds in small boxes, so surviving them shows that nothing happens quickly, and says nothing of slow decomposition.

### The box

Relaxed again in the learned potential, the cell has 40 atoms, with a = 5.000, b = 5.000 and c = 19.509 Å, α = 90.0°, β = 97.4° and γ = 120.0°. Its volume is 10.442 Å³ per atom, 0.6% less than in r²SCAN+rVV10. This is the smallest cell with its shortest edges, and all directions below refer to it.

| Atom | Element | x | y | z |
| --- | --- | --- | --- | --- |
| 1 | O | 0.0727 | 0.2024 | 0.5616 |
| 2 | O | 0.0727 | 0.3703 | 0.0616 |
| 3 | O | 0.6913 | 0.7024 | 0.0616 |
| 4 | O | 0.6407 | 0.1297 | 0.4384 |
| 5 | O | 0.9273 | 0.7976 | 0.4384 |
| 6 | O | 0.3593 | 0.9889 | 0.0616 |
| 7 | O | 0.3789 | 0.3787 | 0.1716 |
| 8 | O | 0.8285 | 0.1213 | 0.3284 |
| 9 | O | 0.2071 | 0.7073 | 0.3284 |
| 10 | O | 0.7929 | 0.0002 | 0.1716 |
| 11 | O | 0.1715 | 0.7927 | 0.1716 |
| 12 | O | 0.6211 | 0.4998 | 0.3284 |
| 13 | O | 0.9273 | 0.6297 | 0.9384 |
| 14 | O | 0.6913 | 0.4889 | 0.5616 |
| 15 | O | 0.3593 | 0.8703 | 0.5616 |
| 16 | O | 0.3087 | 0.2976 | 0.9384 |
| 17 | O | 0.6407 | 0.0111 | 0.9384 |
| 18 | O | 0.3087 | 0.5111 | 0.4384 |
| 19 | O | 0.1715 | 0.8787 | 0.6716 |
| 20 | O | 0.6211 | 0.6213 | 0.8284 |
| 21 | O | 0.2071 | 0.9998 | 0.8284 |
| 22 | O | 0.7929 | 0.2927 | 0.6716 |
| 23 | O | 0.3789 | 0.5002 | 0.6716 |
| 24 | O | 0.8285 | 0.2073 | 0.8284 |
| 25 | Mn | 0.9265 | 0.4633 | 0.3898 |
| 26 | Mn | 0.0735 | 0.0367 | 0.1102 |
| 27 | Mn | 0.4138 | 0.7069 | 0.1207 |
| 28 | Mn | 0.5862 | 0.7931 | 0.3793 |
| 29 | Mn | 0.9265 | 0.9633 | 0.8898 |
| 30 | Mn | 0.0735 | 0.5367 | 0.6102 |
| 31 | Mn | 0.4138 | 0.2069 | 0.6207 |
| 32 | Mn | 0.5862 | 0.2931 | 0.8793 |
| 33 | Ni | 0.3231 | 0.1615 | 0.4846 |
| 34 | Ni | 0.6769 | 0.3385 | 0.0154 |
| 35 | Ni | 0.3231 | 0.6615 | 0.9846 |
| 36 | Ni | 0.6769 | 0.8385 | 0.5154 |
| 37 | Hg | 0.8146 | 0.4073 | 0.2220 |
| 38 | Hg | 0.1854 | 0.0927 | 0.2781 |
| 39 | Hg | 0.8146 | 0.9073 | 0.7219 |
| 40 | Hg | 0.1854 | 0.5927 | 0.7781 |

It was repeated 3×3×1 times, which gives 360 atoms and a box 12.8 Å wide at its narrowest. The time step was 2 fs, set by the lightest atom.

### Heating until it flows

Three independent runs began at 100 K and were heated at 20 K/ps at zero pressure, with the cell free to change size and shape. The first run's table has every element. Each row is a mean over 2 ps. An element's order is the projection of its 20 strongest Bragg amplitudes on those of the crystal at rest, Re Σ F(hkl) F₀(hkl)* / Σ |F₀(hkl)|². Vibration lowers it gently, and melting takes it to 0. Its move is the mean squared shift, in Å², of its atoms' mean positions since two rows before. The order counts as lost from where its mean over the atoms stays under 0.25, which sliding layers or turning groups can bring about too. The box flows from where every element's move stays over 1.5 Å².

| T (K) | Enthalpy (meV/atom) | V (Å³/atom) | O order | Mn order | Ni order | Hg order | Mean order | O move | Mn move | Ni move | Hg move |
| --- | --- | --- | --- | --- | --- | --- | --- | --- | --- | --- | --- |
| 120 | 0.0 | 10.484 | 0.99 | 1.00 | 1.00 | 0.99 | 0.99 | 0.00 | 0.00 | 0.00 | 0.00 |
| 160 | 11.3 | 10.494 | 0.99 | 0.99 | 0.99 | 0.99 | 0.99 | 0.00 | 0.00 | 0.00 | 0.00 |
| 200 | 20.9 | 10.500 | 0.98 | 0.99 | 0.99 | 0.98 | 0.98 | 0.00 | 0.00 | 0.00 | 0.00 |
| 240 | 31.3 | 10.518 | 0.98 | 0.99 | 0.99 | 0.98 | 0.98 | 0.00 | 0.00 | 0.00 | 0.00 |
| 280 | 42.8 | 10.529 | 0.97 | 0.99 | 0.99 | 0.98 | 0.98 | 0.00 | 0.00 | 0.00 | 0.00 |
| 320 | 50.2 | 10.529 | 0.97 | 0.99 | 0.99 | 0.97 | 0.98 | 0.00 | 0.00 | 0.00 | 0.00 |
| 360 | 64.6 | 10.553 | 0.97 | 0.98 | 0.99 | 0.97 | 0.97 | 0.00 | 0.00 | 0.00 | 0.00 |
| 400 | 72.6 | 10.557 | 0.97 | 0.99 | 0.99 | 0.97 | 0.97 | 0.00 | 0.00 | 0.00 | 0.00 |
| 440 | 82.8 | 10.580 | 0.96 | 0.98 | 0.99 | 0.96 | 0.97 | 0.00 | 0.00 | 0.00 | 0.00 |
| 480 | 96.8 | 10.584 | 0.96 | 0.98 | 0.98 | 0.96 | 0.97 | 0.00 | 0.00 | 0.00 | 0.00 |
| 520 | 105.5 | 10.611 | 0.96 | 0.98 | 0.99 | 0.96 | 0.97 | 0.00 | 0.00 | 0.00 | 0.00 |
| 560 | 113.7 | 10.622 | 0.95 | 0.98 | 0.98 | 0.96 | 0.96 | 0.00 | 0.00 | 0.00 | 0.00 |
| 600 | 128.6 | 10.647 | 0.95 | 0.98 | 0.98 | 0.95 | 0.96 | 0.00 | 0.00 | 0.00 | 0.00 |
| 640 | 143.1 | 10.649 | 0.95 | 0.97 | 0.98 | 0.95 | 0.96 | 0.00 | 0.00 | 0.00 | 0.00 |
| 680 | 151.4 | 10.647 | 0.94 | 0.97 | 0.98 | 0.94 | 0.95 | 0.00 | 0.00 | 0.00 | 0.00 |
| 720 | 155.7 | 10.676 | 0.94 | 0.97 | 0.98 | 0.94 | 0.95 | 0.00 | 0.00 | 0.00 | 0.00 |
| 760 | 169.4 | 10.698 | 0.94 | 0.97 | 0.98 | 0.94 | 0.95 | 0.00 | 0.00 | 0.00 | 0.00 |
| 800 | 182.6 | 10.717 | 0.93 | 0.97 | 0.98 | 0.94 | 0.95 | 0.00 | 0.00 | 0.00 | 0.00 |
| 840 | 195.9 | 10.748 | 0.93 | 0.97 | 0.97 | 0.93 | 0.94 | 0.00 | 0.00 | 0.00 | 0.01 |
| 880 | 205.8 | 10.736 | 0.92 | 0.96 | 0.97 | 0.93 | 0.93 | 0.01 | 0.00 | 0.00 | 0.01 |
| 920 | 217.3 | 10.753 | 0.92 | 0.96 | 0.97 | 0.92 | 0.93 | 0.00 | 0.00 | 0.00 | 0.01 |
| 960 | 221.3 | 10.758 | 0.92 | 0.97 | 0.97 | 0.93 | 0.94 | 0.00 | 0.00 | 0.00 | 0.00 |
| 1000 | 239.6 | 10.785 | 0.91 | 0.95 | 0.96 | 0.91 | 0.92 | 0.00 | 0.00 | 0.00 | 0.00 |
| 1040 | 252.7 | 10.820 | 0.90 | 0.95 | 0.96 | 0.91 | 0.91 | 0.00 | 0.00 | 0.00 | 0.01 |
| 1080 | 263.9 | 10.798 | 0.90 | 0.95 | 0.95 | 0.91 | 0.91 | 0.00 | 0.00 | 0.00 | 0.00 |
| 1120 | 275.5 | 10.835 | 0.90 | 0.95 | 0.95 | 0.89 | 0.91 | 0.00 | 0.00 | 0.00 | 0.01 |
| 1160 | 288.7 | 10.859 | 0.89 | 0.94 | 0.94 | 0.89 | 0.90 | 0.00 | 0.00 | 0.01 | 0.01 |
| 1200 | 289.3 | 10.860 | 0.89 | 0.95 | 0.95 | 0.91 | 0.91 | 0.00 | 0.00 | 0.00 | 0.01 |
| 1240 | 302.9 | 10.888 | 0.88 | 0.94 | 0.94 | 0.90 | 0.90 | 0.00 | 0.00 | 0.01 | 0.01 |
| 1280 | 323.9 | 10.906 | 0.88 | 0.94 | 0.94 | 0.88 | 0.90 | 0.00 | 0.00 | 0.00 | 0.01 |
| 1320 | 332.1 | 10.959 | 0.88 | 0.93 | 0.94 | 0.88 | 0.90 | 0.00 | 0.00 | 0.00 | 0.01 |
| 1360 | 342.6 | 10.979 | 0.86 | 0.93 | 0.94 | 0.86 | 0.88 | 0.00 | 0.00 | 0.00 | 0.01 |
| 1400 | 361.5 | 10.974 | 0.87 | 0.93 | 0.94 | 0.86 | 0.89 | 0.01 | 0.01 | 0.00 | 0.02 |
| 1440 | 365.6 | 10.996 | 0.88 | 0.93 | 0.95 | 0.86 | 0.89 | 0.00 | 0.00 | 0.00 | 0.01 |
| 1480 | 374.3 | 11.040 | 0.88 | 0.93 | 0.95 | 0.84 | 0.89 | 0.00 | 0.00 | 0.00 | 0.02 |
| 1520 | 409.7 | 11.082 | 0.87 | 0.92 | 0.93 | 0.80 | 0.88 | 0.01 | 0.01 | 0.00 | 0.03 |
| 1560 | 392.0 | 11.055 | 0.85 | 0.92 | 0.94 | 0.84 | 0.87 | 0.01 | 0.01 | 0.01 | 0.02 |
| 1600 | 420.5 | 11.146 | 0.85 | 0.92 | 0.93 | 0.83 | 0.87 | 0.01 | 0.01 | 0.00 | 0.03 |
| 1640 | 420.2 | 11.078 | 0.86 | 0.93 | 0.94 | 0.84 | 0.88 | 0.01 | 0.01 | 0.00 | 0.03 |
| 1680 | 435.8 | 11.115 | 0.85 | 0.92 | 0.92 | 0.84 | 0.87 | 0.00 | 0.00 | 0.02 | 0.02 |
| 1720 | 453.3 | 11.130 | 0.84 | 0.92 | 0.89 | 0.82 | 0.86 | 0.01 | 0.01 | 0.06 | 0.03 |
| 1760 | 483.4 | 11.230 | 0.82 | 0.91 | 0.89 | 0.82 | 0.84 | 0.01 | 0.01 | 0.09 | 0.04 |
| 1800 | 456.7 | 11.106 | 0.85 | 0.92 | 0.90 | 0.84 | 0.87 | 0.01 | 0.01 | 0.07 | 0.03 |
| 1840 | 473.5 | 11.130 | 0.84 | 0.92 | 0.91 | 0.78 | 0.86 | 0.01 | 0.01 | 0.07 | 0.06 |
| 1880 | 508.6 | 11.213 | 0.81 | 0.90 | 0.89 | 0.77 | 0.83 | 0.01 | 0.00 | 0.07 | 0.05 |
| 1920 | 531.1 | 11.364 | 0.78 | 0.88 | 0.85 | 0.71 | 0.80 | 0.01 | 0.01 | 0.11 | 0.07 |
| 1960 | 540.6 | 11.338 | 0.76 | 0.86 | 0.83 | 0.74 | 0.79 | 0.02 | 0.02 | 0.10 | 0.09 |
| 2000 | 555.7 | 11.370 | 0.76 | 0.85 | 0.83 | 0.65 | 0.77 | 0.02 | 0.02 | 0.22 | 0.33 |
| 2040 | 583.8 | 11.486 | 0.67 | 0.79 | 0.78 | 0.59 | 0.70 | 0.03 | 0.02 | 0.19 | 0.70 |
| 2080 | 580.5 | 11.383 | 0.78 | 0.86 | 0.84 | 0.63 | 0.79 | 0.02 | 0.01 | 0.25 | 1.53 |
| 2120 | 618.1 | 11.502 | 0.76 | 0.84 | 0.82 | 0.59 | 0.76 | 0.08 | 0.06 | 0.13 | 1.64 |
| 2160 | 605.0 | 11.609 | 0.58 | 0.71 | 0.74 | 0.51 | 0.61 | 0.19 | 0.17 | 0.27 | 1.25 |
| 2200 | 634.4 | 11.637 | 0.52 | 0.65 | 0.60 | 0.45 | 0.55 | 0.14 | 0.13 | 0.46 | 2.83 |
| 2240 | 675.2 | 11.834 | 0.41 | 0.56 | 0.48 | 0.25 | 0.43 | 0.06 | 0.05 | 0.39 | 2.87 |
| 2280 | 676.9 | 11.931 | 0.14 | 0.20 | 0.19 | 0.13 | 0.16 | 0.57 | 0.58 | 1.25 | 5.20 |
| 2320 | 741.1 | 12.211 | 0.08 | 0.09 | 0.10 | 0.10 | 0.08 | 0.81 | 0.90 | 1.74 | 6.82 |
| 2360 | 879.3 | 13.444 | 0.04 | 0.07 | 0.10 | 0.08 | 0.06 | 2.32 | 1.74 | 3.25 | 15.24 |
| 2400 | 1035.2 | 14.787 | -0.01 | 0.02 | 0.02 | 0.06 | 0.01 | 14.06 | 9.42 | 10.62 | 20.98 |
| 2440 | 1069.7 | 15.284 | 0.00 | 0.00 | 0.01 | 0.02 | 0.00 | 23.56 | 16.05 | 21.64 | 28.18 |
| 2480 | 1103.5 | 16.148 | 0.00 | 0.01 | 0.01 | 0.00 | 0.00 | 26.87 | 18.44 | 26.28 | 29.91 |
| 2520 | 1101.8 | 17.162 | 0.01 | -0.02 | 0.05 | 0.00 | 0.01 | 26.78 | 18.62 | 26.14 | 28.58 |

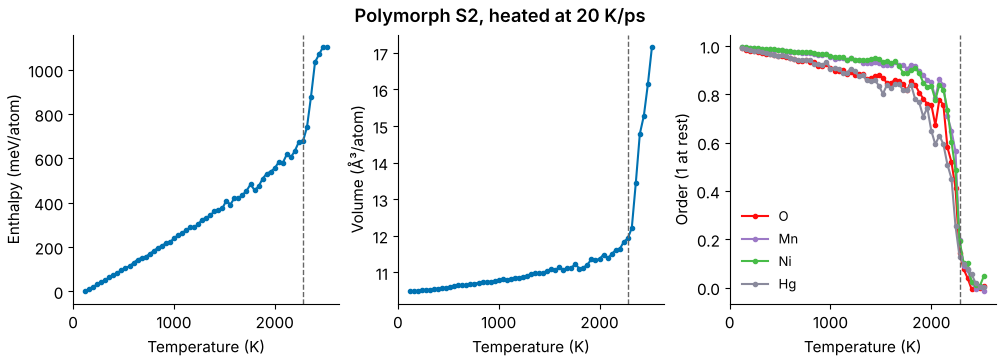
The enthalpy (from the first point), volume and each element's order as polymorph S2 is heated at 20 K/ps in the learned potential. The dashed line, at 2280 K, is where the order's mean over the atoms falls under 0.25 for good.

Heated at 20 K/ps, the crystal lost its order at about 2280 K, and all its atoms flowed from about 2360 K. A perfect crystal with no surface superheats at this rate, so it would melt below where it flowed.

Another run, with the order's mean over the atoms, and the least move among the elements:

| T (K) | Enthalpy (meV/atom) | V (Å³/atom) | Mean order | Move |
| --- | --- | --- | --- | --- |
| 120 | 0.0 | 10.473 | 0.99 | 0.00 |
| 160 | 8.5 | 10.480 | 0.99 | 0.00 |
| 200 | 18.4 | 10.502 | 0.99 | 0.00 |
| 240 | 30.4 | 10.510 | 0.99 | 0.00 |
| 280 | 41.2 | 10.546 | 0.98 | 0.00 |
| 320 | 54.0 | 10.556 | 0.98 | 0.00 |
| 360 | 62.7 | 10.559 | 0.98 | 0.00 |
| 400 | 74.3 | 10.559 | 0.97 | 0.00 |
| 440 | 83.1 | 10.588 | 0.97 | 0.00 |
| 480 | 92.8 | 10.575 | 0.97 | 0.00 |
| 520 | 101.6 | 10.600 | 0.97 | 0.00 |
| 560 | 121.1 | 10.633 | 0.96 | 0.00 |
| 600 | 126.1 | 10.639 | 0.96 | 0.00 |
| 640 | 135.6 | 10.656 | 0.96 | 0.00 |
| 680 | 146.9 | 10.660 | 0.96 | 0.00 |
| 720 | 157.5 | 10.701 | 0.95 | 0.00 |
| 760 | 163.7 | 10.690 | 0.95 | 0.00 |
| 800 | 181.6 | 10.709 | 0.95 | 0.00 |
| 840 | 186.6 | 10.729 | 0.94 | 0.00 |
| 880 | 202.7 | 10.774 | 0.93 | 0.00 |
| 920 | 216.2 | 10.785 | 0.93 | 0.00 |
| 960 | 230.9 | 10.770 | 0.93 | 0.00 |
| 1000 | 242.4 | 10.807 | 0.92 | 0.00 |
| 1040 | 243.9 | 10.828 | 0.91 | 0.00 |
| 1080 | 262.3 | 10.858 | 0.91 | 0.00 |
| 1120 | 271.0 | 10.869 | 0.90 | 0.00 |
| 1160 | 276.6 | 10.858 | 0.91 | 0.00 |
| 1200 | 284.0 | 10.867 | 0.92 | 0.00 |
| 1240 | 301.3 | 10.895 | 0.91 | 0.00 |
| 1280 | 321.3 | 10.899 | 0.90 | 0.00 |
| 1320 | 327.0 | 10.937 | 0.89 | 0.00 |
| 1360 | 332.4 | 10.905 | 0.90 | 0.00 |
| 1400 | 353.2 | 10.975 | 0.90 | 0.00 |
| 1440 | 360.6 | 10.953 | 0.90 | 0.00 |
| 1480 | 376.3 | 11.038 | 0.89 | 0.00 |
| 1520 | 388.7 | 11.062 | 0.87 | 0.00 |
| 1560 | 412.4 | 11.078 | 0.88 | 0.00 |
| 1600 | 422.2 | 11.052 | 0.87 | 0.00 |
| 1640 | 422.8 | 11.061 | 0.86 | 0.00 |
| 1680 | 450.9 | 11.168 | 0.86 | 0.01 |
| 1720 | 456.1 | 11.218 | 0.81 | 0.01 |
| 1760 | 476.7 | 11.195 | 0.85 | 0.01 |
| 1800 | 480.3 | 11.191 | 0.84 | 0.03 |
| 1840 | 479.4 | 11.216 | 0.85 | 0.01 |
| 1880 | 511.1 | 11.272 | 0.82 | 0.02 |
| 1920 | 532.9 | 11.293 | 0.78 | 0.04 |
| 1960 | 533.4 | 11.330 | 0.80 | 0.01 |
| 2000 | 572.1 | 11.426 | 0.79 | 0.02 |
| 2040 | 553.4 | 11.337 | 0.71 | 0.04 |
| 2080 | 609.5 | 11.555 | 0.69 | 0.06 |
| 2120 | 627.4 | 11.741 | 0.46 | 0.08 |
| 2160 | 646.6 | 11.770 | 0.07 | 1.42 |
| 2200 | 659.7 | 11.828 | 0.06 | 0.55 |
| 2240 | 703.2 | 11.871 | -0.03 | 0.59 |
| 2280 | 749.0 | 12.335 | -0.01 | 2.08 |
| 2320 | 833.5 | 12.832 | 0.00 | 1.27 |
| 2360 | 970.4 | 13.960 | 0.02 | 4.21 |
| 2400 | 1007.5 | 15.161 | 0.00 | 9.82 |
| 2440 | 1066.2 | 16.370 | -0.01 | 13.53 |
| 2480 | 1087.9 | 16.605 | 0.00 | 21.80 |
| 2520 | 1126.7 | 16.740 | -0.01 | 22.79 |

Another run, with the order's mean over the atoms, and the least move among the elements:

| T (K) | Enthalpy (meV/atom) | V (Å³/atom) | Mean order | Move |
| --- | --- | --- | --- | --- |
| 120 | 0.0 | 10.472 | 0.99 | 0.00 |
| 160 | 11.1 | 10.488 | 0.99 | 0.00 |
| 200 | 21.1 | 10.512 | 0.98 | 0.00 |
| 240 | 32.7 | 10.512 | 0.98 | 0.00 |
| 280 | 43.0 | 10.532 | 0.98 | 0.00 |
| 320 | 52.9 | 10.543 | 0.97 | 0.00 |
| 360 | 61.6 | 10.561 | 0.97 | 0.00 |
| 400 | 74.9 | 10.577 | 0.97 | 0.00 |
| 440 | 84.7 | 10.585 | 0.97 | 0.00 |
| 480 | 96.3 | 10.609 | 0.96 | 0.00 |
| 520 | 104.0 | 10.598 | 0.96 | 0.00 |
| 560 | 116.3 | 10.651 | 0.95 | 0.00 |
| 600 | 127.0 | 10.666 | 0.95 | 0.00 |
| 640 | 141.2 | 10.666 | 0.95 | 0.00 |
| 680 | 151.1 | 10.675 | 0.95 | 0.00 |
| 720 | 154.9 | 10.685 | 0.95 | 0.00 |
| 760 | 170.4 | 10.690 | 0.95 | 0.00 |
| 800 | 181.2 | 10.741 | 0.94 | 0.00 |
| 840 | 193.5 | 10.725 | 0.95 | 0.00 |
| 880 | 193.8 | 10.705 | 0.94 | 0.00 |
| 920 | 214.2 | 10.775 | 0.94 | 0.00 |
| 960 | 224.7 | 10.745 | 0.94 | 0.00 |
| 1000 | 237.7 | 10.761 | 0.93 | 0.00 |
| 1040 | 251.5 | 10.824 | 0.93 | 0.00 |
| 1080 | 261.0 | 10.823 | 0.92 | 0.00 |
| 1120 | 274.3 | 10.867 | 0.91 | 0.00 |
| 1160 | 289.8 | 10.848 | 0.90 | 0.00 |
| 1200 | 296.0 | 10.877 | 0.89 | 0.00 |
| 1240 | 311.7 | 10.921 | 0.89 | 0.00 |
| 1280 | 323.5 | 10.949 | 0.91 | 0.00 |
| 1320 | 336.6 | 10.952 | 0.91 | 0.00 |
| 1360 | 351.5 | 10.907 | 0.90 | 0.00 |
| 1400 | 360.0 | 11.020 | 0.88 | 0.00 |
| 1440 | 363.2 | 10.970 | 0.87 | 0.00 |
| 1480 | 374.0 | 11.012 | 0.87 | 0.01 |
| 1520 | 385.6 | 11.047 | 0.89 | 0.00 |
| 1560 | 401.7 | 11.080 | 0.86 | 0.01 |
| 1600 | 409.2 | 11.045 | 0.84 | 0.01 |
| 1640 | 420.7 | 11.097 | 0.84 | 0.01 |
| 1680 | 429.0 | 11.128 | 0.83 | 0.02 |
| 1720 | 453.5 | 11.161 | 0.82 | 0.00 |
| 1760 | 472.0 | 11.170 | 0.83 | 0.01 |
| 1800 | 490.0 | 11.219 | 0.83 | 0.02 |
| 1840 | 490.1 | 11.307 | 0.80 | 0.01 |
| 1880 | 517.4 | 11.337 | 0.79 | 0.01 |
| 1920 | 513.8 | 11.339 | 0.67 | 0.04 |
| 1960 | 547.6 | 11.452 | 0.77 | 0.02 |
| 2000 | 544.8 | 11.306 | 0.81 | 0.05 |
| 2040 | 573.7 | 11.360 | 0.80 | 0.01 |
| 2080 | 585.5 | 11.453 | 0.77 | 0.03 |
| 2120 | 614.3 | 11.539 | 0.69 | 0.05 |
| 2160 | 631.5 | 11.670 | 0.67 | 0.07 |
| 2200 | 657.0 | 11.829 | 0.59 | 0.17 |
| 2240 | 676.7 | 11.923 | 0.16 | 1.15 |
| 2280 | 696.1 | 12.091 | 0.41 | 0.28 |
| 2320 | 773.6 | 12.297 | 0.42 | 1.15 |
| 2360 | 902.5 | 13.298 | 0.13 | 2.42 |
| 2400 | 1009.4 | 14.555 | 0.02 | 9.28 |
| 2440 | 1051.5 | 15.323 | 0.01 | 14.94 |
| 2480 | 1086.1 | 15.945 | 0.01 | 17.30 |
| 2520 | 1114.5 | 16.155 | 0.01 | 16.65 |

Read in the same way, the runs give:

| Run | Order lost (K) | Flows (K) |
| --- | --- | --- |
| 1 | 2280 | 2360 |
| 2 | 2160 | 2360 |
| 3 | 2360 | 2360 |

Over 3 independent heating runs the order was lost at 2267 ± 58 K. That error is the runs' scatter, and leaves out the potential's own. It is the standard error of the mean, or half the step between rows if that is larger.

### The crystal beside its own melt

A second copy of the box was melted, and cooled to 1600 K. That melt and the crystal were each followed there for 8 ps at zero pressure. The enthalpy is from the crystal at rest. Errors are from five blocks, and are doubled, since blocks so short are correlated.

|  | Enthalpy (meV/atom) | V (Å³/atom) |
| --- | --- | --- |
| Crystal | 449.5 ± 9.9 | 11.103 ± 0.040 |
| Melt | 736.5 ± 3.9 | 13.841 ± 0.143 |

So the heat of melting at that temperature is 736.5 − 449.5 = 287 ± 11 meV per atom, and the volume changes by 13.841/11.103 − 1 = 25%. A melt that is thick at that temperature may not have had time to settle, which those errors leave out.

A surface takes away the barrier to melting, so such a melt was stacked on a slab of the crystal 39.7 Å thick, cut across the c axis where that leaves the least dipole. That gave 1080 atoms, 65.5 Å long, with two interfaces of 202 Å². Copies settled for 4 ps at each temperature and then ran for 40 ps at zero pressure. Melting takes up heat and freezing gives it out, so the enthalpy shows which side grows. The table has it in meV per atom, from the mean of each run's first three values.

| Time (ps) | 1280 K | 1440 K | 1600 K | 1760 K | 1920 K | 2070 K |
| --- | --- | --- | --- | --- | --- | --- |
| 1 | 3.8 | 2.2 | 3.4 | 6.4 | -5.1 | -5.2 |
| 3 | 0.6 | -3.4 | 1.8 | 1.1 | 3.3 | 0.7 |
| 5 | -4.5 | 1.2 | -5.2 | -7.5 | 1.9 | 4.5 |
| 7 | -11.6 | 2.3 | -8.2 | 1.4 | 8.7 | 22.4 |
| 9 | -11.5 | -8.1 | -9.3 | 6.3 | 18.4 | 20.7 |
| 11 | -9.5 | -0.7 | -7.6 | 2.5 | 31.6 | 33.7 |
| 13 | -4.1 | -2.4 | -8.9 | 14.4 | 1.0 | 13.4 |
| 15 | -12.3 | -21.1 | -8.2 | -2.4 | 5.5 | 31.3 |
| 17 | -15.5 | -13.8 | -12.5 | 8.8 | 7.5 | 33.0 |
| 19 | -11.0 | -8.8 | -8.4 | 4.2 | 3.4 | 57.5 |
| 21 | -15.0 | -12.8 | -1.5 | 0.2 | 7.4 | 45.6 |
| 23 | -13.9 | -6.3 | 4.5 | -4.6 | 16.0 | 59.0 |
| 25 | -11.4 | -5.9 | -1.1 | -7.3 | 6.8 | 74.2 |
| 27 | -14.5 | -19.0 | 5.9 | 5.2 | 20.6 | 81.9 |
| 29 | -16.9 | -6.5 | -2.0 | 7.6 | 21.0 | 74.0 |
| 31 | -21.8 | -13.9 | -8.2 | 2.1 | 26.4 | 82.8 |
| 33 | -14.4 | -7.0 | -2.8 | -2.9 | 15.2 | 81.8 |
| 35 | -14.7 | -10.1 | -4.6 | 6.9 | 5.5 | 81.7 |
| 37 | -17.7 | -13.7 | -1.6 | 9.9 | 20.0 | 81.6 |
| 39 | -25.0 | -7.4 | -5.0 | 7.0 | 20.2 | 95.9 |

The mean of the last three values, over the heat of melting of 287 meV per atom, is the run's rise, which is about the share of the box that melted between those times. It misses what melted sooner, so it can be small in a hot run whose slab has gone. Its error is from the scatter between successive values, taken 1.6 times since they are correlated. The table also gives the share of each element's atoms in the slab that ended within 1.5 Å of where they began, and the share of the melt's atoms within 0.7 Å of the crystal's lattice, carried on beyond its faces, at the start and at the end. A run melts if its rise is over 6% and over twice its error. If instead no element kept 30% of its places, its slab counts as gone, by melting while it settled, provided that a colder run melted. Otherwise it has only left its places, as sliding would do too. It grows if half the melt ends on the lattice, or if the enthalpy fell by 6% and the share on the lattice rose by 10 points, since a cold melt also gives out heat by relaxing.

| T (K) | Rise (%) | O kept (%) | Mn kept (%) | Ni kept (%) | Hg kept (%) | Melt on the lattice (%) | Verdict |
| --- | --- | --- | --- | --- | --- | --- | --- |
| 1280 | -7 ± 1 | 100 | 100 | 99 | 85 | 5 to 6 | steady |
| 1440 | -4 ± 3 | 100 | 100 | 100 | 83 | 8 to 5 | steady |
| 1600 | -1 ± 2 | 99 | 99 | 94 | 81 | 8 to 8 | steady |
| 1760 | 3 ± 3 | 98 | 99 | 96 | 57 | 4 to 7 | steady |
| 1920 | 5 ± 3 | 74 | 74 | 61 | 31 | 6 to 5 | steady |
| 2070 | 30 ± 4 | 22 | 21 | 14 | 3 | 7 to 7 | melts |

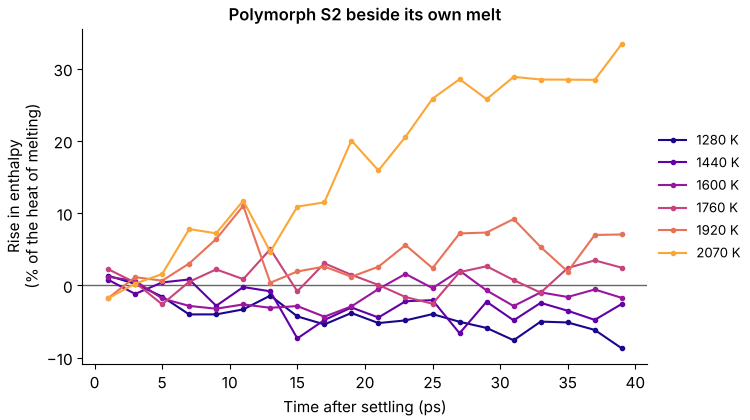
The enthalpy of a box of polymorph S2 and its melt against time, at 6 temperatures, from each run's start and as a share of the heat of melting. A rising line is melting, and a falling one is growth or a relaxing melt. A level line is a slab that neither melts nor grows, or one that has already gone.

Beside its own melt it melted from 2070 K, and at 1920 K did not clearly melt in 40 ps. It was never seen to grow, so the melting point may be well below 2070 K, and below runs in which the slab stood. A complex crystal grows far more slowly than it melts, and a slab this thin can melt a little below the bulk. This is melting to a liquid of the same composition, and a real sample may first split into other compounds, which takes longer than any of these runs.

### Runs at fixed temperatures

Independent runs began from the crystal at rest. Each settled for 10 ps and was measured for 20 ps at zero pressure, and then ran for 20 ps in its mean cell with a weak thermostat, so that the vibrations are undisturbed. The temperatures were chosen from the runs above. The enthalpy is measured from the crystal at rest, and errors are from five blocks.

| T set (K) | T found (K) | Enthalpy (meV/atom) | V (Å³/atom) | a (Å) | b (Å) | c (Å) | α (°) | β (°) | γ (°) |
| --- | --- | --- | --- | --- | --- | --- | --- | --- | --- |
| 300 | 297 | 77.8 ± 0.8 | 10.535 ± 0.002 | 5.016 ± 0.002 | 5.014 ± 0.002 | 19.573 ± 0.011 | 89.99 ± 0.12 | 97.39 ± 0.11 | 120.03 ± 0.03 |
| 700 | 706 | 187.5 ± 1.3 | 10.675 ± 0.005 | 5.036 ± 0.003 | 5.036 ± 0.002 | 19.669 ± 0.006 | 90.04 ± 0.17 | 97.29 ± 0.12 | 120.07 ± 0.04 |
| 1100 | 1087 | 293.5 ± 2.8 | 10.836 ± 0.008 | 5.056 ± 0.006 | 5.051 ± 0.003 | 19.819 ± 0.036 | 90.00 ± 0.30 | 97.26 ± 0.23 | 120.03 ± 0.07 |
| 1500 | 1490 | 411.7 ± 4.3 | 11.009 ± 0.008 | 5.076 ± 0.005 | 5.083 ± 0.004 | 19.919 ± 0.033 | 90.43 ± 0.52 | 97.19 ± 0.40 | 119.89 ± 0.08 |
| 1900 | 1912 | 553.7 ± 3.6 | 11.315 ± 0.024 | 5.116 ± 0.007 | 5.112 ± 0.003 | 20.175 ± 0.033 | 89.71 ± 0.73 | 96.82 ± 0.40 | 119.96 ± 0.16 |

A run that is still changing shows a drift. These are successive tenths of each measured stretch, as the enthalpy in meV per atom and V in Å³ per atom.

| Tenth | 300 K | 700 K | 1100 K | 1500 K | 1900 K |
| --- | --- | --- | --- | --- | --- |
| 1 | 77.1, 10.543 | 186.9, 10.674 | 295.0, 10.827 | 422.2, 11.007 | 558.7, 11.418 |
| 2 | 76.7, 10.536 | 188.2, 10.681 | 287.5, 10.854 | 428.7, 10.960 | 565.8, 11.348 |
| 3 | 77.3, 10.537 | 190.3, 10.679 | 304.2, 10.853 | 406.9, 10.978 | 566.9, 11.373 |
| 4 | 77.5, 10.528 | 191.0, 10.691 | 297.2, 10.858 | 412.0, 11.021 | 553.7, 11.343 |
| 5 | 79.5, 10.526 | 189.1, 10.675 | 284.4, 10.834 | 413.1, 11.025 | 566.8, 11.318 |
| 6 | 82.0, 10.536 | 181.3, 10.661 | 284.0, 10.791 | 391.0, 11.013 | 544.4, 11.245 |
| 7 | 78.4, 10.537 | 179.8, 10.645 | 296.9, 10.812 | 407.1, 11.019 | 551.0, 11.307 |
| 8 | 77.3, 10.541 | 188.0, 10.673 | 293.9, 10.834 | 401.8, 11.001 | 540.4, 11.294 |
| 9 | 77.8, 10.531 | 188.4, 10.692 | 296.5, 10.852 | 411.0, 11.032 | 542.8, 11.285 |
| 10 | 74.4, 10.536 | 192.3, 10.678 | 295.9, 10.847 | 423.2, 11.032 | 546.5, 11.223 |

Straight lines were put through the runs at 300, 700, 1100, 1500 and 1900 K. They take the two coldest runs, and further ones for as long as the framework stands, no element diffuses and the relaxed frame stays within 3 meV per atom of the coldest's (below). A line's slope is Σ (T − T̄) y / Σ (T − T̄)², where T is the temperature found and Σ (T − T̄)² = 1611645 K². With y = ln V, the volume's expansion is 69.873/1611645 = 43 ± 4 × 10⁻⁶/K. The same for a, b and c gives 12 ± 1, 12 ± 1 and 18 ± 2 × 10⁻⁶/K. With y the enthalpy in meV, the heat capacity is 472423/1611645 = 0.2931 meV/K per atom, or 3.40 ± 0.09 k. The errors are from the blocks' errors, or from the points' scatter about the line where that is larger. These are means over that range with classical nuclei, and a classical harmonic crystal has exactly 3 k.

### Whether it survives

The last frame of each run was relaxed at 0 K, cell and all. A crystal that only vibrated returns to its starting energy, one that gathered defects ends above it, and an end below it is a lower structure or distortion that this box can hold. The framework counts as standing if the order's mean over the atoms is over 0.2 and some element's is over 0.3.

| T (K) | O order | Mn order | Ni order | Hg order | Mean order | Relaxed energy (meV/atom) | Relaxed V (Å³/atom) | Atoms off their sites |
| --- | --- | --- | --- | --- | --- | --- | --- | --- |
| 300 | 0.98 | 0.99 | 0.99 | 0.98 | 0.98 | 0.0 | 10.443 | 0 |
| 700 | 0.94 | 0.97 | 0.97 | 0.94 | 0.95 | 0.0 | 10.442 | 0 |
| 1100 | 0.91 | 0.96 | 0.96 | 0.91 | 0.93 | 0.0 | 10.443 | 0 |
| 1500 | 0.86 | 0.93 | 0.93 | 0.84 | 0.88 | 0.0 | 10.442 | 0 |
| 1900 | 0.82 | 0.90 | 0.91 | 0.78 | 0.84 | 0.0 | 10.442 | 0 |

The framework stood for 50 ps at 300, 700, 1100, 1500 and 1900 K. Relaxed at 0 K, the last frame from 300, 700, 1100, 1500 and 1900 K returned to the starting structure. Most Hg atoms were at some time over 1 Å from their first site at 1900 K, though no D was resolved. Wide swings, groups that turn or tilt, and a few hops can each do that. No element's own diffusion was resolved while the framework stood.

### Thermal motion

The atoms' paths were followed over the last 40 ps of each run.

The mean squared displacement of O, in Å²:

| Time (ps) | 300 K | 700 K | 1100 K | 1500 K | 1900 K |
| --- | --- | --- | --- | --- | --- |
| 0.05 | 0.026 | 0.065 | 0.108 | 0.158 | 0.230 |
| 0.10 | 0.026 | 0.068 | 0.112 | 0.169 | 0.259 |
| 0.15 | 0.029 | 0.075 | 0.122 | 0.183 | 0.275 |
| 0.25 | 0.028 | 0.074 | 0.122 | 0.186 | 0.282 |
| 0.45 | 0.028 | 0.075 | 0.121 | 0.195 | 0.295 |
| 0.75 | 0.030 | 0.076 | 0.120 | 0.202 | 0.321 |
| 1.35 | 0.024 | 0.064 | 0.112 | 0.177 | 0.315 |
| 2.30 | 0.026 | 0.071 | 0.119 | 0.201 | 0.315 |
| 4.00 | 0.028 | 0.070 | 0.115 | 0.198 | 0.320 |
| 6.00 | 0.026 | 0.074 | 0.117 | 0.181 | 0.326 |
| 8.00 | 0.030 | 0.070 | 0.120 | 0.198 | 0.333 |
| 10.00 | 0.026 | 0.072 | 0.114 | 0.193 | 0.318 |
| 12.00 | 0.028 | 0.072 | 0.118 | 0.187 | 0.321 |
| 14.00 | 0.028 | 0.073 | 0.117 | 0.200 | 0.326 |
| 16.00 | 0.027 | 0.074 | 0.116 | 0.189 | 0.343 |

The mean squared displacement of Mn, in Å²:

| Time (ps) | 300 K | 700 K | 1100 K | 1500 K | 1900 K |
| --- | --- | --- | --- | --- | --- |
| 0.05 | 0.015 | 0.037 | 0.059 | 0.084 | 0.117 |
| 0.10 | 0.019 | 0.048 | 0.077 | 0.115 | 0.173 |
| 0.15 | 0.017 | 0.047 | 0.077 | 0.120 | 0.185 |
| 0.25 | 0.019 | 0.050 | 0.082 | 0.128 | 0.193 |
| 0.45 | 0.018 | 0.050 | 0.079 | 0.134 | 0.204 |
| 0.75 | 0.020 | 0.052 | 0.080 | 0.141 | 0.229 |
| 1.35 | 0.015 | 0.041 | 0.072 | 0.117 | 0.224 |
| 2.30 | 0.016 | 0.046 | 0.078 | 0.140 | 0.223 |
| 4.00 | 0.018 | 0.046 | 0.075 | 0.137 | 0.230 |
| 6.00 | 0.017 | 0.049 | 0.077 | 0.123 | 0.232 |
| 8.00 | 0.020 | 0.046 | 0.080 | 0.134 | 0.232 |
| 10.00 | 0.017 | 0.049 | 0.074 | 0.130 | 0.222 |
| 12.00 | 0.019 | 0.050 | 0.078 | 0.128 | 0.224 |
| 14.00 | 0.020 | 0.047 | 0.078 | 0.141 | 0.237 |
| 16.00 | 0.017 | 0.047 | 0.076 | 0.124 | 0.245 |

The mean squared displacement of Ni, in Å²:

| Time (ps) | 300 K | 700 K | 1100 K | 1500 K | 1900 K |
| --- | --- | --- | --- | --- | --- |
| 0.05 | 0.022 | 0.052 | 0.083 | 0.115 | 0.155 |
| 0.10 | 0.034 | 0.086 | 0.145 | 0.214 | 0.318 |
| 0.15 | 0.020 | 0.057 | 0.103 | 0.172 | 0.304 |
| 0.25 | 0.025 | 0.060 | 0.097 | 0.148 | 0.250 |
| 0.45 | 0.026 | 0.065 | 0.103 | 0.171 | 0.305 |
| 0.75 | 0.026 | 0.067 | 0.109 | 0.194 | 0.359 |
| 1.35 | 0.021 | 0.052 | 0.095 | 0.160 | 0.373 |
| 2.30 | 0.021 | 0.063 | 0.102 | 0.186 | 0.401 |
| 4.00 | 0.024 | 0.056 | 0.100 | 0.178 | 0.428 |
| 6.00 | 0.021 | 0.064 | 0.102 | 0.168 | 0.455 |
| 8.00 | 0.025 | 0.060 | 0.100 | 0.174 | 0.461 |
| 10.00 | 0.023 | 0.058 | 0.098 | 0.171 | 0.424 |
| 12.00 | 0.024 | 0.063 | 0.103 | 0.169 | 0.440 |
| 14.00 | 0.024 | 0.062 | 0.108 | 0.180 | 0.468 |
| 16.00 | 0.022 | 0.057 | 0.104 | 0.176 | 0.471 |

The mean squared displacement of Hg, in Å²:

| Time (ps) | 300 K | 700 K | 1100 K | 1500 K | 1900 K |
| --- | --- | --- | --- | --- | --- |
| 0.05 | 0.008 | 0.020 | 0.032 | 0.046 | 0.059 |
| 0.10 | 0.028 | 0.069 | 0.109 | 0.160 | 0.206 |
| 0.15 | 0.049 | 0.125 | 0.198 | 0.298 | 0.390 |
| 0.25 | 0.070 | 0.191 | 0.311 | 0.496 | 0.701 |
| 0.45 | 0.036 | 0.128 | 0.232 | 0.447 | 0.828 |
| 0.75 | 0.042 | 0.096 | 0.159 | 0.294 | 0.754 |
| 1.35 | 0.045 | 0.113 | 0.188 | 0.348 | 0.919 |
| 2.30 | 0.041 | 0.113 | 0.211 | 0.381 | 1.028 |
| 4.00 | 0.045 | 0.131 | 0.216 | 0.380 | 1.168 |
| 6.00 | 0.042 | 0.126 | 0.211 | 0.380 | 1.403 |
| 8.00 | 0.040 | 0.120 | 0.208 | 0.374 | 1.579 |
| 10.00 | 0.040 | 0.121 | 0.210 | 0.411 | 1.743 |
| 12.00 | 0.046 | 0.125 | 0.213 | 0.396 | 1.985 |
| 14.00 | 0.041 | 0.129 | 0.209 | 0.385 | 2.104 |
| 16.00 | 0.040 | 0.133 | 0.212 | 0.372 | 2.268 |

U is the variance of an atom's position along one direction, for the atoms that kept to one site, with their mean position over each picosecond within 1 Å of it, and B = 8π²U is the thermal factor that diffraction would measure. Their errors are from the scatter among copies of one site, and from how far the run was off its temperature, and are doubled, since the copies don't move independently. The counts and the furthest move compare an atom's mean position in the last picosecond with that in the first, so they leave out vibration and fast turning. D is a sixth of the slope of the mean squared displacement, between a tenth and four tenths of the run. It is resolved if it's over three times its error, from resampling the atoms, and ten atoms went beyond 2 Å, or if it's over twice its error and five went beyond 6 Å. The element then diffuses if two went beyond 6 Å, and otherwise D is an upper limit. Short of that, it changes place if any atom went beyond 2 Å, and strays if over a quarter of its atoms didn't keep to one site. Otherwise it vibrates, off its site if half its atoms ended over 0.5 Å from any.

| T (K) | Element | Atoms | Kept one site | Median from a site (Å) | U (Å²) | B (Å²) | Over 2 Å | Over 6 Å | Furthest (Å) | D (cm²/s) | Verdict |
| --- | --- | --- | --- | --- | --- | --- | --- | --- | --- | --- | --- |
| 300 | O | 216 | 216 | 0.02 | 0.0046 ± 0.0001 | 0.36 ± 0.01 | 0 | 0 | 0.1 | not resolved | vibrates |
| 300 | Mn | 72 | 72 | 0.01 | 0.0030 ± 0.0001 | 0.24 ± 0.01 | 0 | 0 | 0.0 | not resolved | vibrates |
| 300 | Ni | 36 | 36 | 0.02 | 0.0040 ± 0.0001 | 0.32 ± 0.01 | 0 | 0 | 0.0 | not resolved | vibrates |
| 300 | Hg | 36 | 36 | 0.02 | 0.0070 ± 0.0002 | 0.55 ± 0.02 | 0 | 0 | 0.1 | not resolved | vibrates |
| 700 | O | 216 | 216 | 0.03 | 0.0121 ± 0.0002 | 0.95 ± 0.02 | 0 | 0 | 0.1 | not resolved | vibrates |
| 700 | Mn | 72 | 72 | 0.02 | 0.0080 ± 0.0002 | 0.63 ± 0.01 | 0 | 0 | 0.0 | not resolved | vibrates |
| 700 | Ni | 36 | 36 | 0.02 | 0.0104 ± 0.0002 | 0.82 ± 0.02 | 0 | 0 | 0.0 | not resolved | vibrates |
| 700 | Hg | 36 | 36 | 0.05 | 0.0205 ± 0.0006 | 1.62 ± 0.05 | 0 | 0 | 0.1 | not resolved | vibrates |
| 1100 | O | 216 | 216 | 0.04 | 0.0196 ± 0.0005 | 1.55 ± 0.04 | 0 | 0 | 0.1 | not resolved | vibrates |
| 1100 | Mn | 72 | 72 | 0.03 | 0.0128 ± 0.0003 | 1.01 ± 0.02 | 0 | 0 | 0.1 | not resolved | vibrates |
| 1100 | Ni | 36 | 36 | 0.04 | 0.0172 ± 0.0004 | 1.36 ± 0.03 | 0 | 0 | 0.1 | not resolved | vibrates |
| 1100 | Hg | 36 | 36 | 0.07 | 0.0352 ± 0.0012 | 2.78 ± 0.09 | 0 | 0 | 0.2 | not resolved | vibrates |
| 1500 | O | 216 | 216 | 0.11 | 0.0317 ± 0.0004 | 2.50 ± 0.04 | 0 | 0 | 0.3 | not resolved | vibrates |
| 1500 | Mn | 72 | 72 | 0.10 | 0.0215 ± 0.0003 | 1.70 ± 0.03 | 0 | 0 | 0.2 | not resolved | vibrates |
| 1500 | Ni | 36 | 35 | 0.12 | 0.0283 ± 0.0006 | 2.24 ± 0.05 | 0 | 0 | 0.2 | not resolved | vibrates |
| 1500 | Hg | 36 | 36 | 0.14 | 0.0625 ± 0.0021 | 4.93 ± 0.17 | 0 | 0 | 0.4 | not resolved | vibrates |
| 1900 | O | 216 | 216 | 0.14 | 0.0535 ± 0.0008 | 4.23 ± 0.06 | 0 | 0 | 0.6 | not resolved | vibrates |
| 1900 | Mn | 72 | 71 | 0.13 | 0.0373 ± 0.0006 | 2.95 ± 0.04 | 0 | 0 | 0.4 | not resolved | vibrates |
| 1900 | Ni | 36 | 23 | 0.15 | 0.0525 ± 0.0020 | 4.14 ± 0.16 | 0 | 0 | 1.6 | not resolved | strays |
| 1900 | Hg | 36 | 11 | 0.18 | 0.1103 ± 0.0069 | 8.71 ± 0.55 | 11 | 0 | 6.0 | not resolved | changes place |

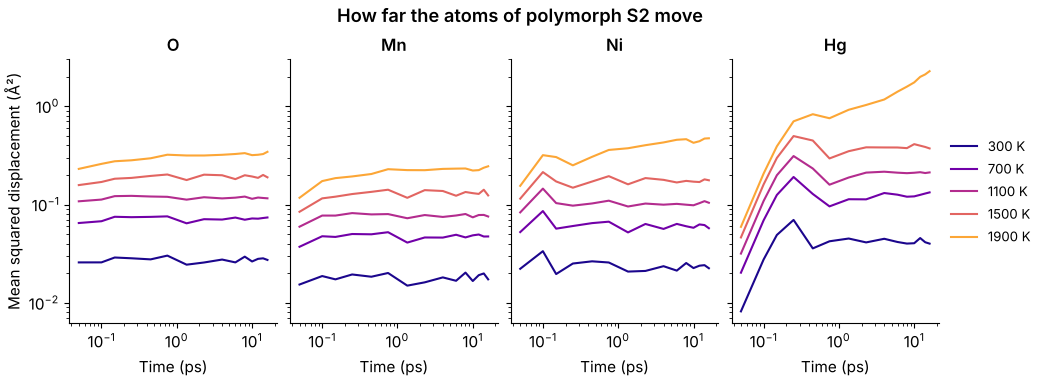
Each element's mean squared displacement against time in polymorph S2, with no defects put in. A level line is bounded motion, such as vibration or a group's turning, and one that keeps rising is hopping, diffusion or the sliding of layers or chains.

### Radial distributions

g(r) is the density of one element's atoms at a distance r from another's, over their mean density. It was gathered in the mean cell in steps of 0.05 Å, and is printed in steps of 0.1 Å from the first that isn't empty.

At 300 K:

| r (Å) | O–O | O–Mn | O–Ni | O–Hg | Mn–Mn | Mn–Ni | Mn–Hg | Ni–Ni | Ni–Hg | Hg–Hg |
| --- | --- | --- | --- | --- | --- | --- | --- | --- | --- | --- |
| 1.75 | 0 | 0.48 | 0 | 0 | 0 | 0 | 0 | 0 | 0 | 0 |
| 1.85 | 0 | 10.53 | 0.36 | 0 | 0 | 0 | 0 | 0 | 0 | 0 |
| 1.95 | 0 | 10.95 | 5.28 | 0 | 0 | 0 | 0 | 0 | 0 | 0 |
| 2.05 | 0 | 1.11 | 6.63 | 0.27 | 0 | 0 | 0 | 0 | 0 | 0 |
| 2.15 | 0 | 0.01 | 4.78 | 3.58 | 0 | 0 | 0 | 0 | 0 | 0 |
| 2.25 | 0 | 0 | 2.12 | 4.01 | 0 | 0 | 0 | 0 | 0 | 0 |
| 2.35 | 0.30 | 0 | 0.33 | 1.06 | 0 | 0 | 0 | 0 | 0 | 0 |
| 2.45 | 1.63 | 0 | 0.01 | 1.77 | 0 | 0.07 | 0 | 0 | 0 | 0 |
| 2.55 | 1.83 | 0 | 0 | 2.45 | 0 | 1.50 | 0 | 0 | 0 | 0 |
| 2.65 | 2.28 | 0 | 0 | 1.40 | 0 | 3.52 | 0 | 0 | 0 | 0 |
| 2.75 | 2.87 | 0 | 0 | 0.38 | 0.28 | 0.91 | 0 | 0.44 | 0 | 0 |
| 2.85 | 3.54 | 0 | 0 | 0.12 | 7.06 | 0.03 | 0 | 6.02 | 0 | 0.36 |
| 2.95 | 2.87 | 0 | 0 | 0.28 | 7.21 | 0 | 0 | 14.31 | 0 | 3.28 |
| 3.05 | 1.49 | 0 | 0.01 | 0.86 | 0.38 | 0 | 0.10 | 7.41 | 0 | 9.70 |
| 3.15 | 0.89 | 0 | 0.16 | 1.33 | 0 | 0 | 0.99 | 0.57 | 0 | 9.06 |
| 3.25 | 0.29 | 0.01 | 0.94 | 1.15 | 0 | 0.36 | 1.91 | 0.02 | 0 | 3.27 |
| 3.35 | 0.32 | 0.27 | 1.77 | 0.69 | 0 | 3.65 | 2.35 | 0 | 0 | 0.47 |
| 3.45 | 0.45 | 1.03 | 1.20 | 0.71 | 0 | 8.36 | 5.54 | 0 | 0 | 0.02 |
| 3.55 | 0.27 | 1.67 | 1.13 | 1.12 | 0 | 6.60 | 7.18 | 0 | 0.01 | 0 |
| 3.65 | 0.24 | 2.36 | 1.67 | 0.90 | 0 | 2.79 | 4.51 | 0 | 0.05 | 0 |
| 3.75 | 1.13 | 1.94 | 1.93 | 0.35 | 0 | 4.12 | 1.25 | 0 | 0.20 | 0 |
| 3.85 | 0.87 | 0.86 | 1.59 | 0.10 | 0 | 3.13 | 0.13 | 0 | 0.93 | 0 |
| 3.95 | 0.31 | 0.75 | 1.41 | 0.30 | 0 | 0.51 | 0.11 | 0 | 1.83 | 0 |
| 4.05 | 0.73 | 0.36 | 0.70 | 0.79 | 0.01 | 0.02 | 0.86 | 0 | 1.64 | 0 |
| 4.15 | 0.98 | 0.30 | 0.43 | 0.88 | 0.20 | 0 | 2.46 | 0 | 0.56 | 0 |
| 4.25 | 0.83 | 1.17 | 1.21 | 0.64 | 0.51 | 0 | 2.47 | 0 | 0.08 | 0 |
| 4.35 | 0.75 | 1.88 | 1.52 | 1.51 | 0.39 | 0 | 0.98 | 0 | 0 | 0 |
| 4.45 | 0.64 | 1.41 | 1.62 | 3.08 | 0.04 | 0 | 0.19 | 0 | 0 | 0 |
| 4.55 | 0.55 | 1.36 | 1.89 | 2.86 | 0 | 0 | 0.02 | 0 | 0 | 0 |
| 4.65 | 0.59 | 2.07 | 1.82 | 1.50 | 0 | 0 | 0 | 0 | 0 | 0.05 |
| 4.75 | 0.75 | 2.03 | 1.30 | 0.72 | 0.01 | 0 | 0 | 0.05 | 0 | 0.53 |
| 4.85 | 1.17 | 1.23 | 0.66 | 0.29 | 0.47 | 0 | 0 | 1.52 | 0 | 2.46 |
| 4.95 | 2.07 | 0.51 | 0.59 | 0.18 | 4.11 | 0 | 0 | 7.11 | 0 | 6.16 |
| 5.05 | 2.37 | 0.21 | 0.66 | 0.46 | 5.30 | 0 | 0 | 8.66 | 0.02 | 6.51 |
| 5.15 | 1.70 | 0.34 | 0.56 | 0.85 | 1.10 | 0 | 0 | 2.52 | 0.17 | 3.46 |
| 5.25 | 1.36 | 0.56 | 1.06 | 1.22 | 1.40 | 0 | 0 | 0.16 | 0.81 | 0.73 |
| 5.35 | 1.32 | 0.62 | 1.27 | 1.60 | 2.36 | 0 | 0 | 0 | 2.44 | 0.10 |
| 5.45 | 1.44 | 0.55 | 0.94 | 1.23 | 1.59 | 0.11 | 0 | 0 | 3.11 | 0 |
| 5.55 | 1.05 | 0.82 | 0.64 | 0.65 | 0.88 | 1.35 | 0 | 0.04 | 1.71 | 0.04 |
| 5.65 | 0.44 | 1.35 | 0.18 | 0.49 | 0.47 | 3.84 | 0.02 | 0.43 | 0.76 | 0.25 |
| 5.75 | 0.31 | 1.26 | 0.08 | 0.47 | 1.76 | 2.26 | 0.24 | 2.47 | 1.80 | 1.23 |
| 5.85 | 0.43 | 1.01 | 0.26 | 0.41 | 2.27 | 0.28 | 1.30 | 3.34 | 2.75 | 2.24 |
| 5.95 | 0.74 | 1.20 | 0.69 | 0.72 | 2.01 | 0.63 | 3.13 | 1.06 | 1.72 | 2.26 |

At 700 K:

| r (Å) | O–O | O–Mn | O–Ni | O–Hg | Mn–Mn | Mn–Ni | Mn–Hg | Ni–Ni | Ni–Hg | Hg–Hg |
| --- | --- | --- | --- | --- | --- | --- | --- | --- | --- | --- |
| 1.65 | 0 | 0.02 | 0 | 0 | 0 | 0 | 0 | 0 | 0 | 0 |
| 1.75 | 0 | 1.61 | 0.04 | 0 | 0 | 0 | 0 | 0 | 0 | 0 |
| 1.85 | 0 | 9.28 | 1.26 | 0 | 0 | 0 | 0 | 0 | 0 | 0 |
| 1.95 | 0 | 9.11 | 4.65 | 0.05 | 0 | 0 | 0 | 0 | 0 | 0 |
| 2.05 | 0 | 2.83 | 5.87 | 0.94 | 0 | 0 | 0 | 0 | 0 | 0 |
| 2.15 | 0 | 0.33 | 4.18 | 3.03 | 0 | 0 | 0 | 0 | 0 | 0 |
| 2.25 | 0.06 | 0.03 | 2.24 | 3.14 | 0 | 0 | 0 | 0 | 0 | 0 |
| 2.35 | 0.50 | 0 | 0.94 | 2.02 | 0 | 0.01 | 0 | 0 | 0 | 0 |
| 2.45 | 1.39 | 0 | 0.28 | 1.57 | 0 | 0.24 | 0 | 0 | 0 | 0 |
| 2.55 | 1.89 | 0 | 0.08 | 1.60 | 0 | 1.50 | 0 | 0 | 0 | 0 |
| 2.65 | 2.34 | 0 | 0.02 | 1.24 | 0.05 | 2.41 | 0 | 0.24 | 0 | 0.01 |
| 2.75 | 2.83 | 0 | 0 | 0.85 | 0.99 | 1.41 | 0 | 1.61 | 0 | 0.27 |
| 2.85 | 3.01 | 0 | 0 | 0.61 | 5.61 | 0.40 | 0 | 6.02 | 0 | 1.50 |
| 2.95 | 2.63 | 0 | 0.01 | 0.63 | 6.36 | 0.04 | 0.06 | 9.85 | 0 | 3.69 |
| 3.05 | 1.79 | 0 | 0.11 | 0.86 | 1.83 | 0 | 0.36 | 7.47 | 0 | 5.70 |
| 3.15 | 1.03 | 0.01 | 0.39 | 0.98 | 0.16 | 0.13 | 1.01 | 3.02 | 0 | 6.75 |
| 3.25 | 0.55 | 0.08 | 0.88 | 1.03 | 0 | 1.03 | 1.90 | 0.61 | 0.01 | 4.43 |
| 3.35 | 0.37 | 0.38 | 1.31 | 0.89 | 0 | 3.68 | 3.24 | 0.05 | 0.03 | 2.37 |
| 3.45 | 0.34 | 0.94 | 1.35 | 0.87 | 0 | 6.51 | 4.92 | 0 | 0.06 | 0.87 |
| 3.55 | 0.30 | 1.61 | 1.25 | 0.81 | 0 | 6.07 | 5.41 | 0 | 0.09 | 0.29 |
| 3.65 | 0.45 | 1.95 | 1.45 | 0.70 | 0 | 4.09 | 4.21 | 0 | 0.25 | 0.06 |
| 3.75 | 0.87 | 1.76 | 1.66 | 0.50 | 0 | 3.55 | 2.17 | 0 | 0.58 | 0.01 |
| 3.85 | 0.86 | 1.18 | 1.64 | 0.38 | 0 | 2.82 | 0.85 | 0 | 0.86 | 0.01 |
| 3.95 | 0.59 | 0.78 | 1.38 | 0.40 | 0.01 | 1.37 | 0.54 | 0 | 1.27 | 0 |
| 4.05 | 0.66 | 0.53 | 0.94 | 0.54 | 0.05 | 0.35 | 0.94 | 0 | 1.04 | 0 |
| 4.15 | 0.77 | 0.53 | 0.78 | 0.75 | 0.17 | 0.08 | 1.50 | 0 | 0.76 | 0 |
| 4.25 | 0.80 | 1.00 | 1.08 | 1.09 | 0.36 | 0.01 | 1.68 | 0 | 0.34 | 0 |
| 4.35 | 0.74 | 1.51 | 1.40 | 1.69 | 0.34 | 0 | 1.27 | 0 | 0.10 | 0 |
| 4.45 | 0.65 | 1.59 | 1.62 | 2.31 | 0.18 | 0 | 0.68 | 0 | 0.02 | 0.04 |
| 4.55 | 0.65 | 1.60 | 1.73 | 2.29 | 0.04 | 0 | 0.34 | 0 | 0 | 0.16 |
| 4.65 | 0.67 | 1.78 | 1.66 | 1.63 | 0.01 | 0 | 0.12 | 0.05 | 0 | 0.56 |
| 4.75 | 0.82 | 1.76 | 1.35 | 0.99 | 0.12 | 0 | 0.05 | 0.61 | 0.01 | 1.37 |
| 4.85 | 1.23 | 1.30 | 0.92 | 0.58 | 0.95 | 0 | 0.01 | 2.26 | 0.03 | 2.64 |
| 4.95 | 1.76 | 0.78 | 0.68 | 0.46 | 2.98 | 0 | 0 | 5.05 | 0.07 | 3.94 |
| 5.05 | 2.02 | 0.44 | 0.60 | 0.57 | 4.09 | 0 | 0 | 6.29 | 0.21 | 4.44 |
| 5.15 | 1.85 | 0.37 | 0.72 | 0.81 | 2.64 | 0 | 0 | 4.14 | 0.49 | 3.43 |
| 5.25 | 1.55 | 0.45 | 0.97 | 1.12 | 1.55 | 0.01 | 0 | 1.42 | 1.03 | 2.11 |
| 5.35 | 1.33 | 0.54 | 1.07 | 1.22 | 1.83 | 0.07 | 0 | 0.28 | 1.77 | 1.02 |
| 5.45 | 1.21 | 0.66 | 0.96 | 1.14 | 1.66 | 0.42 | 0.01 | 0.05 | 2.09 | 0.38 |
| 5.55 | 1.01 | 0.87 | 0.65 | 0.90 | 1.14 | 1.33 | 0.04 | 0.22 | 1.85 | 0.32 |
| 5.65 | 0.73 | 1.14 | 0.38 | 0.63 | 0.95 | 2.36 | 0.17 | 0.74 | 1.58 | 0.60 |
| 5.75 | 0.51 | 1.19 | 0.24 | 0.52 | 1.47 | 2.28 | 0.57 | 1.74 | 1.58 | 1.00 |
| 5.85 | 0.50 | 1.14 | 0.32 | 0.55 | 1.97 | 1.28 | 1.31 | 2.25 | 1.87 | 1.36 |
| 5.95 | 0.64 | 1.21 | 0.67 | 0.67 | 1.86 | 1.08 | 2.26 | 1.64 | 1.61 | 1.52 |

At 1100 K:

| r (Å) | O–O | O–Mn | O–Ni | O–Hg | Mn–Mn | Mn–Ni | Mn–Hg | Ni–Ni | Ni–Hg | Hg–Hg |
| --- | --- | --- | --- | --- | --- | --- | --- | --- | --- | --- |
| 1.65 | 0 | 0.13 | 0 | 0 | 0 | 0 | 0 | 0 | 0 | 0 |
| 1.75 | 0 | 2.53 | 0.20 | 0 | 0 | 0 | 0 | 0 | 0 | 0 |
| 1.85 | 0 | 8.02 | 1.74 | 0 | 0 | 0 | 0 | 0 | 0 | 0 |
| 1.95 | 0 | 7.96 | 4.36 | 0.20 | 0 | 0 | 0 | 0 | 0 | 0 |
| 2.05 | 0 | 3.53 | 5.02 | 1.28 | 0 | 0 | 0 | 0 | 0 | 0 |
| 2.15 | 0.01 | 0.92 | 3.76 | 2.68 | 0 | 0 | 0 | 0 | 0 | 0 |
| 2.25 | 0.11 | 0.21 | 2.32 | 2.66 | 0 | 0 | 0 | 0 | 0 | 0 |
| 2.35 | 0.59 | 0.04 | 1.23 | 2.13 | 0 | 0.03 | 0 | 0 | 0 | 0 |
| 2.45 | 1.32 | 0.01 | 0.58 | 1.72 | 0 | 0.36 | 0 | 0 | 0 | 0 |
| 2.55 | 1.89 | 0 | 0.25 | 1.40 | 0.01 | 1.18 | 0 | 0.15 | 0 | 0.04 |
| 2.65 | 2.39 | 0 | 0.09 | 1.13 | 0.19 | 1.83 | 0 | 0.60 | 0 | 0.07 |
| 2.75 | 2.69 | 0 | 0.04 | 1.02 | 1.58 | 1.51 | 0 | 2.28 | 0 | 0.66 |
| 2.85 | 2.69 | 0 | 0.02 | 0.85 | 4.65 | 0.76 | 0.02 | 5.50 | 0 | 1.62 |
| 2.95 | 2.42 | 0 | 0.08 | 0.78 | 5.26 | 0.26 | 0.13 | 7.64 | 0.01 | 3.29 |
| 3.05 | 1.83 | 0 | 0.19 | 0.82 | 2.70 | 0.10 | 0.50 | 6.24 | 0 | 4.64 |
| 3.15 | 1.24 | 0.03 | 0.48 | 0.91 | 0.66 | 0.43 | 1.25 | 4.34 | 0.01 | 5.43 |
| 3.25 | 0.76 | 0.15 | 0.85 | 0.98 | 0.08 | 1.49 | 2.17 | 1.68 | 0.04 | 4.26 |
| 3.35 | 0.49 | 0.44 | 1.15 | 0.88 | 0.01 | 3.61 | 3.20 | 0.46 | 0.05 | 3.16 |
| 3.45 | 0.35 | 0.91 | 1.23 | 0.81 | 0 | 5.21 | 4.22 | 0.10 | 0.14 | 1.49 |
| 3.55 | 0.34 | 1.43 | 1.29 | 0.79 | 0 | 5.49 | 4.41 | 0.01 | 0.21 | 0.77 |
| 3.65 | 0.49 | 1.67 | 1.32 | 0.62 | 0 | 4.42 | 3.90 | 0 | 0.36 | 0.31 |
| 3.75 | 0.80 | 1.64 | 1.48 | 0.59 | 0 | 3.49 | 2.54 | 0 | 0.52 | 0.12 |
| 3.85 | 0.81 | 1.26 | 1.49 | 0.49 | 0 | 2.70 | 1.46 | 0 | 0.75 | 0.03 |
| 3.95 | 0.68 | 0.89 | 1.41 | 0.49 | 0.01 | 1.71 | 0.98 | 0 | 0.83 | 0 |
| 4.05 | 0.65 | 0.68 | 1.15 | 0.59 | 0.05 | 0.86 | 0.97 | 0 | 0.97 | 0.01 |
| 4.15 | 0.70 | 0.68 | 1.02 | 0.80 | 0.12 | 0.30 | 1.28 | 0 | 0.76 | 0.01 |
| 4.25 | 0.73 | 1.00 | 1.14 | 1.15 | 0.27 | 0.08 | 1.34 | 0 | 0.50 | 0.02 |
| 4.35 | 0.72 | 1.36 | 1.39 | 1.60 | 0.29 | 0.02 | 1.19 | 0 | 0.21 | 0.07 |
| 4.45 | 0.70 | 1.57 | 1.54 | 1.97 | 0.24 | 0 | 0.84 | 0.01 | 0.11 | 0.17 |
| 4.55 | 0.70 | 1.62 | 1.60 | 1.95 | 0.12 | 0 | 0.50 | 0.08 | 0.04 | 0.48 |
| 4.65 | 0.74 | 1.66 | 1.52 | 1.57 | 0.07 | 0 | 0.28 | 0.31 | 0.02 | 0.88 |
| 4.75 | 0.92 | 1.58 | 1.33 | 1.17 | 0.29 | 0 | 0.15 | 0.97 | 0.04 | 1.67 |
| 4.85 | 1.22 | 1.31 | 1.03 | 0.83 | 1.05 | 0 | 0.06 | 2.52 | 0.08 | 2.29 |
| 4.95 | 1.56 | 0.94 | 0.80 | 0.64 | 2.52 | 0 | 0.02 | 4.10 | 0.18 | 3.15 |
| 5.05 | 1.81 | 0.60 | 0.70 | 0.68 | 3.26 | 0 | 0.02 | 4.65 | 0.33 | 3.29 |
| 5.15 | 1.79 | 0.46 | 0.74 | 0.84 | 2.77 | 0 | 0 | 3.95 | 0.54 | 3.03 |
| 5.25 | 1.58 | 0.44 | 0.91 | 1.01 | 2.02 | 0.04 | 0 | 2.36 | 0.87 | 2.23 |
| 5.35 | 1.37 | 0.54 | 0.97 | 1.10 | 1.73 | 0.15 | 0.01 | 0.95 | 1.30 | 1.63 |
| 5.45 | 1.20 | 0.65 | 0.91 | 1.02 | 1.53 | 0.51 | 0.03 | 0.47 | 1.60 | 0.90 |
| 5.55 | 1.02 | 0.84 | 0.71 | 0.87 | 1.45 | 1.11 | 0.09 | 0.37 | 1.82 | 0.79 |
| 5.65 | 0.83 | 1.01 | 0.50 | 0.73 | 1.20 | 1.82 | 0.31 | 0.80 | 1.76 | 0.70 |
| 5.75 | 0.65 | 1.14 | 0.38 | 0.64 | 1.36 | 1.95 | 0.66 | 1.44 | 1.75 | 0.88 |
| 5.85 | 0.60 | 1.19 | 0.42 | 0.64 | 1.69 | 1.69 | 1.18 | 1.67 | 1.69 | 1.17 |
| 5.95 | 0.65 | 1.23 | 0.68 | 0.69 | 1.76 | 1.57 | 1.97 | 1.54 | 1.66 | 1.18 |

At 1500 K:

| r (Å) | O–O | O–Mn | O–Ni | O–Hg | Mn–Mn | Mn–Ni | Mn–Hg | Ni–Ni | Ni–Hg | Hg–Hg |
| --- | --- | --- | --- | --- | --- | --- | --- | --- | --- | --- |
| 1.65 | 0 | 0.34 | 0.01 | 0 | 0 | 0 | 0 | 0 | 0 | 0 |
| 1.75 | 0 | 3.08 | 0.48 | 0 | 0 | 0 | 0 | 0 | 0 | 0 |
| 1.85 | 0 | 7.16 | 2.21 | 0.03 | 0 | 0 | 0 | 0 | 0 | 0 |
| 1.95 | 0 | 6.91 | 4.05 | 0.39 | 0 | 0 | 0 | 0 | 0 | 0 |
| 2.05 | 0.01 | 3.89 | 4.52 | 1.50 | 0 | 0 | 0 | 0 | 0 | 0 |
| 2.15 | 0.04 | 1.43 | 3.33 | 2.49 | 0 | 0 | 0 | 0 | 0 | 0 |
| 2.25 | 0.20 | 0.46 | 2.29 | 2.43 | 0 | 0.01 | 0 | 0 | 0 | 0 |
| 2.35 | 0.63 | 0.16 | 1.31 | 2.04 | 0 | 0.09 | 0 | 0.02 | 0 | 0 |
| 2.45 | 1.30 | 0.04 | 0.81 | 1.52 | 0 | 0.35 | 0 | 0.03 | 0 | 0 |
| 2.55 | 1.86 | 0.01 | 0.40 | 1.30 | 0.02 | 1.06 | 0 | 0.25 | 0 | 0.06 |
| 2.65 | 2.26 | 0 | 0.17 | 1.11 | 0.29 | 1.59 | 0 | 0.85 | 0 | 0.36 |
| 2.75 | 2.56 | 0 | 0.12 | 1.05 | 1.67 | 1.31 | 0.01 | 2.35 | 0.01 | 1.20 |
| 2.85 | 2.61 | 0 | 0.10 | 0.98 | 4.02 | 0.92 | 0.07 | 4.94 | 0.02 | 1.91 |
| 2.95 | 2.28 | 0 | 0.15 | 0.93 | 4.54 | 0.52 | 0.29 | 6.04 | 0.04 | 2.74 |
| 3.05 | 1.80 | 0.02 | 0.29 | 1.01 | 3.06 | 0.32 | 0.79 | 6.30 | 0.04 | 3.43 |
| 3.15 | 1.34 | 0.06 | 0.52 | 0.88 | 1.16 | 0.70 | 1.42 | 4.23 | 0.07 | 3.93 |
| 3.25 | 0.89 | 0.21 | 0.78 | 0.90 | 0.37 | 1.83 | 2.29 | 2.39 | 0.09 | 3.52 |
| 3.35 | 0.59 | 0.49 | 1.03 | 0.88 | 0.06 | 3.47 | 3.14 | 1.04 | 0.13 | 2.96 |
| 3.45 | 0.43 | 0.91 | 1.15 | 0.79 | 0 | 4.51 | 3.57 | 0.44 | 0.18 | 1.99 |
| 3.55 | 0.39 | 1.27 | 1.30 | 0.72 | 0 | 4.94 | 3.97 | 0.09 | 0.39 | 1.51 |
| 3.65 | 0.54 | 1.52 | 1.30 | 0.66 | 0 | 4.42 | 3.38 | 0.04 | 0.42 | 0.99 |
| 3.75 | 0.75 | 1.46 | 1.40 | 0.62 | 0 | 3.61 | 2.61 | 0.01 | 0.51 | 0.55 |
| 3.85 | 0.79 | 1.25 | 1.41 | 0.55 | 0.02 | 2.60 | 1.87 | 0.01 | 0.66 | 0.24 |
| 3.95 | 0.72 | 1.01 | 1.36 | 0.61 | 0.02 | 1.89 | 1.34 | 0 | 0.65 | 0.11 |
| 4.05 | 0.67 | 0.81 | 1.26 | 0.65 | 0.08 | 1.06 | 1.16 | 0 | 0.75 | 0.08 |
| 4.15 | 0.68 | 0.78 | 1.14 | 0.81 | 0.17 | 0.55 | 1.11 | 0 | 0.64 | 0.10 |
| 4.25 | 0.67 | 0.96 | 1.21 | 1.14 | 0.21 | 0.23 | 1.05 | 0.01 | 0.45 | 0.11 |
| 4.35 | 0.67 | 1.28 | 1.32 | 1.47 | 0.24 | 0.11 | 0.96 | 0 | 0.29 | 0.23 |
| 4.45 | 0.69 | 1.50 | 1.49 | 1.66 | 0.20 | 0.02 | 0.86 | 0.06 | 0.23 | 0.38 |
| 4.55 | 0.72 | 1.59 | 1.44 | 1.66 | 0.13 | 0 | 0.64 | 0.15 | 0.12 | 0.65 |
| 4.65 | 0.80 | 1.61 | 1.48 | 1.53 | 0.16 | 0 | 0.46 | 0.41 | 0.09 | 0.95 |
| 4.75 | 0.96 | 1.48 | 1.33 | 1.22 | 0.39 | 0 | 0.29 | 1.13 | 0.12 | 1.53 |
| 4.85 | 1.22 | 1.31 | 1.12 | 0.98 | 0.99 | 0 | 0.18 | 2.26 | 0.18 | 1.86 |
| 4.95 | 1.47 | 1.00 | 0.90 | 0.88 | 2.08 | 0 | 0.09 | 3.18 | 0.27 | 2.64 |
| 5.05 | 1.65 | 0.76 | 0.79 | 0.84 | 2.75 | 0 | 0.06 | 3.97 | 0.41 | 2.63 |
| 5.15 | 1.67 | 0.58 | 0.82 | 0.90 | 2.90 | 0.01 | 0.03 | 3.82 | 0.66 | 2.54 |
| 5.25 | 1.62 | 0.50 | 0.87 | 0.94 | 2.33 | 0.06 | 0.03 | 2.76 | 0.89 | 2.31 |
| 5.35 | 1.41 | 0.54 | 0.90 | 0.99 | 1.79 | 0.20 | 0.06 | 1.61 | 1.10 | 1.86 |
| 5.45 | 1.22 | 0.65 | 0.88 | 0.96 | 1.62 | 0.52 | 0.09 | 0.89 | 1.38 | 1.45 |
| 5.55 | 1.04 | 0.82 | 0.74 | 0.86 | 1.41 | 0.99 | 0.18 | 0.56 | 1.55 | 1.14 |
| 5.65 | 0.88 | 0.95 | 0.58 | 0.81 | 1.30 | 1.42 | 0.45 | 0.84 | 1.76 | 1.03 |
| 5.75 | 0.75 | 1.08 | 0.48 | 0.73 | 1.50 | 1.68 | 0.74 | 1.12 | 1.73 | 0.92 |
| 5.85 | 0.67 | 1.15 | 0.49 | 0.71 | 1.55 | 1.77 | 1.17 | 1.38 | 1.66 | 0.86 |
| 5.95 | 0.69 | 1.20 | 0.67 | 0.73 | 1.56 | 1.75 | 1.54 | 1.39 | 1.80 | 0.95 |

At 1900 K:

| r (Å) | O–O | O–Mn | O–Ni | O–Hg | Mn–Mn | Mn–Ni | Mn–Hg | Ni–Ni | Ni–Hg | Hg–Hg |
| --- | --- | --- | --- | --- | --- | --- | --- | --- | --- | --- |
| 1.55 | 0 | 0.03 | 0 | 0 | 0 | 0 | 0 | 0 | 0 | 0 |
| 1.65 | 0 | 0.71 | 0.08 | 0 | 0 | 0 | 0 | 0 | 0 | 0 |
| 1.75 | 0 | 3.49 | 0.78 | 0.01 | 0 | 0 | 0 | 0 | 0 | 0 |
| 1.85 | 0 | 6.38 | 2.57 | 0.08 | 0 | 0 | 0 | 0 | 0 | 0 |
| 1.95 | 0 | 5.85 | 4.00 | 0.59 | 0 | 0 | 0 | 0 | 0 | 0 |
| 2.05 | 0.01 | 3.93 | 3.84 | 1.56 | 0 | 0 | 0 | 0 | 0 | 0 |
| 2.15 | 0.07 | 1.84 | 3.00 | 2.24 | 0 | 0 | 0 | 0 | 0 | 0 |
| 2.25 | 0.25 | 0.85 | 2.08 | 2.27 | 0 | 0.04 | 0 | 0 | 0 | 0 |
| 2.35 | 0.71 | 0.36 | 1.45 | 1.81 | 0 | 0.14 | 0 | 0.04 | 0 | 0 |
| 2.45 | 1.27 | 0.17 | 0.91 | 1.68 | 0.01 | 0.45 | 0 | 0.20 | 0 | 0.05 |
| 2.55 | 1.82 | 0.07 | 0.59 | 1.18 | 0.10 | 0.84 | 0.01 | 0.37 | 0.01 | 0.34 |
| 2.65 | 2.19 | 0.04 | 0.36 | 1.16 | 0.53 | 1.25 | 0.02 | 1.04 | 0.01 | 0.74 |
| 2.75 | 2.42 | 0.02 | 0.26 | 1.00 | 1.74 | 1.25 | 0.09 | 2.32 | 0.09 | 1.18 |
| 2.85 | 2.38 | 0.01 | 0.27 | 0.96 | 3.42 | 1.17 | 0.20 | 3.67 | 0.12 | 1.85 |
| 2.95 | 2.18 | 0.02 | 0.29 | 0.93 | 3.81 | 0.93 | 0.51 | 4.66 | 0.12 | 2.34 |
| 3.05 | 1.79 | 0.05 | 0.40 | 0.89 | 3.05 | 0.94 | 0.87 | 4.68 | 0.11 | 3.06 |
| 3.15 | 1.40 | 0.12 | 0.57 | 0.88 | 1.74 | 1.37 | 1.62 | 4.05 | 0.14 | 3.32 |
| 3.25 | 1.04 | 0.27 | 0.81 | 0.85 | 0.64 | 2.17 | 2.14 | 2.88 | 0.18 | 3.18 |
| 3.35 | 0.72 | 0.53 | 0.93 | 0.79 | 0.27 | 2.98 | 2.63 | 1.59 | 0.24 | 2.49 |
| 3.45 | 0.55 | 0.88 | 1.10 | 0.80 | 0.07 | 3.82 | 3.01 | 1.25 | 0.26 | 2.22 |
| 3.55 | 0.52 | 1.11 | 1.16 | 0.73 | 0.03 | 4.12 | 3.19 | 0.60 | 0.27 | 1.65 |
| 3.65 | 0.59 | 1.37 | 1.24 | 0.70 | 0.01 | 3.80 | 2.99 | 0.38 | 0.31 | 1.27 |
| 3.75 | 0.71 | 1.34 | 1.26 | 0.69 | 0.01 | 3.51 | 2.43 | 0.30 | 0.37 | 0.96 |
| 3.85 | 0.76 | 1.23 | 1.30 | 0.68 | 0.02 | 2.60 | 2.05 | 0.25 | 0.45 | 0.76 |
| 3.95 | 0.70 | 1.08 | 1.28 | 0.75 | 0.04 | 1.94 | 1.68 | 0.12 | 0.46 | 0.61 |
| 4.05 | 0.67 | 0.90 | 1.25 | 0.78 | 0.06 | 1.28 | 1.40 | 0.07 | 0.59 | 0.32 |
| 4.15 | 0.65 | 0.88 | 1.22 | 0.91 | 0.11 | 0.86 | 1.23 | 0.08 | 0.55 | 0.39 |
| 4.25 | 0.62 | 0.96 | 1.26 | 1.07 | 0.17 | 0.50 | 1.07 | 0.07 | 0.53 | 0.39 |
| 4.35 | 0.66 | 1.22 | 1.37 | 1.26 | 0.20 | 0.28 | 0.91 | 0.11 | 0.44 | 0.44 |
| 4.45 | 0.70 | 1.38 | 1.46 | 1.42 | 0.20 | 0.14 | 0.81 | 0.14 | 0.34 | 0.61 |
| 4.55 | 0.77 | 1.51 | 1.48 | 1.44 | 0.20 | 0.09 | 0.71 | 0.40 | 0.26 | 0.80 |
| 4.65 | 0.86 | 1.53 | 1.38 | 1.44 | 0.29 | 0.04 | 0.60 | 0.67 | 0.26 | 1.14 |
| 4.75 | 1.01 | 1.44 | 1.29 | 1.26 | 0.52 | 0.03 | 0.46 | 1.07 | 0.26 | 1.36 |
| 4.85 | 1.18 | 1.28 | 1.18 | 1.12 | 1.05 | 0.04 | 0.35 | 1.89 | 0.30 | 1.47 |
| 4.95 | 1.40 | 1.08 | 0.98 | 1.01 | 1.70 | 0.03 | 0.28 | 2.51 | 0.36 | 1.90 |
| 5.05 | 1.52 | 0.89 | 0.89 | 0.97 | 2.24 | 0.04 | 0.22 | 2.92 | 0.45 | 2.06 |
| 5.15 | 1.56 | 0.71 | 0.88 | 0.93 | 2.45 | 0.09 | 0.16 | 2.99 | 0.53 | 1.99 |
| 5.25 | 1.51 | 0.61 | 0.89 | 0.95 | 2.49 | 0.15 | 0.18 | 2.75 | 0.74 | 1.94 |
| 5.35 | 1.39 | 0.58 | 0.85 | 0.92 | 2.09 | 0.28 | 0.19 | 2.25 | 0.95 | 1.76 |
| 5.45 | 1.24 | 0.66 | 0.80 | 0.88 | 1.74 | 0.50 | 0.26 | 1.55 | 1.15 | 1.47 |
| 5.55 | 1.08 | 0.77 | 0.75 | 0.86 | 1.49 | 0.87 | 0.34 | 1.18 | 1.39 | 1.32 |
| 5.65 | 0.94 | 0.90 | 0.66 | 0.83 | 1.47 | 1.18 | 0.52 | 1.03 | 1.59 | 1.15 |
| 5.75 | 0.84 | 0.99 | 0.60 | 0.78 | 1.37 | 1.48 | 0.72 | 0.99 | 1.75 | 1.07 |
| 5.85 | 0.79 | 1.10 | 0.61 | 0.78 | 1.40 | 1.65 | 0.99 | 1.12 | 1.86 | 0.87 |
| 5.95 | 0.75 | 1.14 | 0.67 | 0.80 | 1.37 | 1.73 | 1.30 | 1.18 | 1.89 | 0.97 |

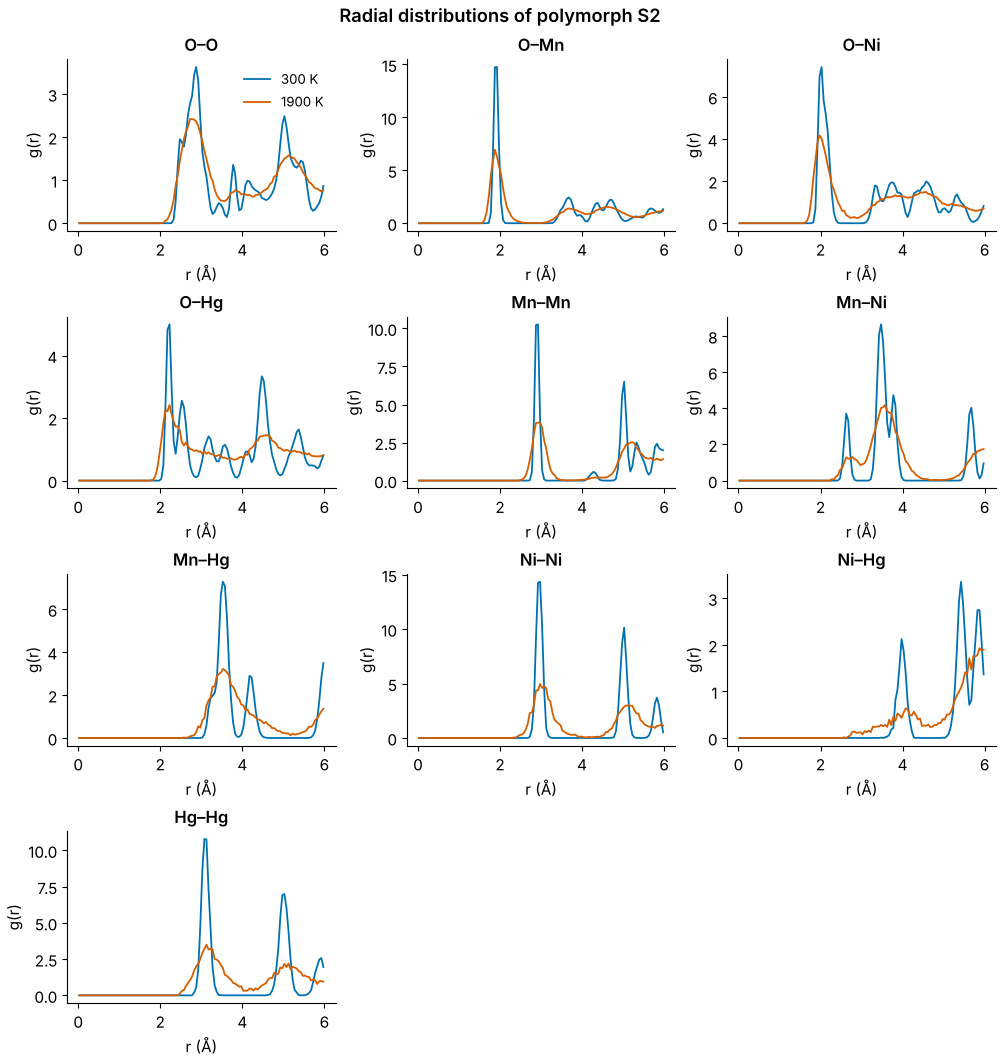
The radial distribution of each pair of elements in polymorph S2, at 300 and 1900 K.

The number of neighbours is the integral of 4πr²ρ g(r) out to the minimum after the first peak, on the finer steps. A peak under 0.8 doesn't count, and a pair is left out unless g(r), smoothed, then falls to under 1 and under 0.6 of the peak within the range gathered.

| T (K) | Pair | Peak (Å) | Height | Minimum (Å) | Of the second round the first | Of the first round the second |
| --- | --- | --- | --- | --- | --- | --- |
| 300 | O–O | 2.88 | 3.6 | 3.60 | 10.95 | 10.95 |
| 700 | O–O | 2.83 | 3.0 | 3.55 | 10.73 | 10.73 |
| 1100 | O–O | 2.78 | 2.8 | 3.55 | 10.65 | 10.65 |
| 1500 | O–O | 2.83 | 2.6 | 3.55 | 10.57 | 10.57 |
| 1900 | O–O | 2.78 | 2.4 | 3.55 | 10.42 | 10.42 |
| 300 | O–Mn | 1.93 | 14.8 | 2.30 | 2.00 | 6.00 |
| 700 | O–Mn | 1.88 | 11.3 | 2.45 | 2.00 | 6.00 |
| 1100 | O–Mn | 1.88 | 9.2 | 2.70 | 2.00 | 6.00 |
| 1500 | O–Mn | 1.88 | 7.7 | 2.85 | 2.00 | 6.00 |
| 1900 | O–Mn | 1.88 | 6.9 | 2.90 | 2.00 | 6.00 |
| 300 | O–Ni | 2.02 | 7.4 | 2.65 | 1.00 | 6.00 |
| 700 | O–Ni | 2.02 | 6.2 | 2.80 | 1.00 | 6.00 |
| 1100 | O–Ni | 2.02 | 5.2 | 2.85 | 1.00 | 6.00 |
| 1500 | O–Ni | 2.02 | 4.6 | 2.85 | 1.00 | 6.00 |
| 1900 | O–Ni | 1.98 | 4.2 | 2.85 | 1.00 | 6.00 |
| 700 | O–Hg | 2.23 | 3.5 | 2.90 | 1.00 | 6.01 |
| 1100 | O–Hg | 2.18 | 2.8 | 3.95 | 2.05 | 12.28 |
| 1500 | O–Hg | 2.18 | 2.6 | 3.85 | 1.94 | 11.63 |
| 1900 | O–Hg | 2.23 | 2.4 | 3.80 | 1.81 | 10.86 |
| 300 | Mn–Mn | 2.93 | 10.3 | 3.25 | 3.00 | 3.00 |
| 700 | Mn–Mn | 2.93 | 7.4 | 3.40 | 3.00 | 3.00 |
| 1100 | Mn–Mn | 2.93 | 5.9 | 3.50 | 3.00 | 3.00 |
| 1500 | Mn–Mn | 2.88 | 4.6 | 3.55 | 3.00 | 3.00 |
| 1900 | Mn–Mn | 2.93 | 3.8 | 3.75 | 3.00 | 3.00 |
| 300 | Mn–Ni | 2.62 | 3.7 | 3.00 | 0.50 | 1.00 |
| 700 | Mn–Ni | 2.62 | 2.4 | 3.05 | 0.50 | 1.00 |
| 1100 | Mn–Ni | 2.68 | 2.0 | 3.05 | 0.50 | 1.00 |
| 1500 | Mn–Ni | 2.68 | 1.7 | 3.05 | 0.50 | 1.00 |
| 300 | Mn–Hg | 3.53 | 7.3 | 3.95 | 3.50 | 7.01 |
| 700 | Mn–Hg | 3.58 | 5.4 | 3.95 | 3.53 | 7.07 |
| 1100 | Mn–Hg | 3.53 | 4.6 | 5.25 | 5.00 | 10.00 |
| 1500 | Mn–Hg | 3.58 | 4.0 | 5.20 | 4.99 | 9.98 |
| 1900 | Mn–Hg | 3.53 | 3.2 | 5.25 | 5.02 | 10.04 |
| 300 | Ni–Ni | 2.98 | 14.4 | 3.40 | 3.00 | 3.00 |
| 700 | Ni–Ni | 2.98 | 9.9 | 3.55 | 3.00 | 3.00 |
| 1100 | Ni–Ni | 2.93 | 7.8 | 3.75 | 3.00 | 3.00 |
| 1500 | Ni–Ni | 3.03 | 6.5 | 4.05 | 3.00 | 3.00 |
| 1900 | Ni–Ni | 2.98 | 5.0 | 4.15 | 3.00 | 3.00 |
| 300 | Ni–Hg | 3.98 | 2.1 | 4.55 | 1.00 | 1.00 |
| 700 | Ni–Hg | 3.98 | 1.3 | 4.65 | 1.00 | 1.00 |
| 1100 | Ni–Hg | 4.03 | 1.1 | 4.65 | 1.00 | 1.00 |
| 300 | Hg–Hg | 3.08 | 10.8 | 3.65 | 3.00 | 3.00 |
| 700 | Hg–Hg | 3.12 | 6.9 | 4.00 | 3.00 | 3.00 |
| 1100 | Hg–Hg | 3.12 | 5.5 | 4.00 | 3.00 | 3.00 |
| 1500 | Hg–Hg | 3.12 | 4.2 | 4.10 | 3.00 | 3.00 |
| 1900 | Hg–Hg | 3.12 | 3.5 | 4.15 | 3.12 | 3.12 |

### Vibrational spectra

Each element's spectrum is the power of the Fourier transform of its velocities, in overlapping windows of 4 ps, with the frequencies corrected for the time step. For comparison the 1080 harmonic modes of the same box were found at 0 K by finite displacements, up to 20.8 THz, and none is imaginary beyond 0.3i THz. The difference between the two is from expansion and anharmonic motion.

The spectrum of O in 1/THz, smoothed by a Gaussian of σ = 0.30 THz, up to 23.8 THz and without the empty rows:

| THz | Harmonic | 300 K | 700 K | 1100 K | 1500 K | 1900 K |
| --- | --- | --- | --- | --- | --- | --- |
| 0.25 | 0.001 | 0.000 | 0.000 | 0.000 | 0.001 | 0.001 |
| 0.75 | 0.001 | 0.001 | 0.001 | 0.001 | 0.002 | 0.002 |
| 1.25 | 0.002 | 0.002 | 0.003 | 0.003 | 0.003 | 0.004 |
| 1.75 | 0.005 | 0.004 | 0.005 | 0.005 | 0.006 | 0.007 |
| 2.25 | 0.006 | 0.005 | 0.006 | 0.007 | 0.008 | 0.011 |
| 2.75 | 0.006 | 0.005 | 0.007 | 0.008 | 0.011 | 0.014 |
| 3.25 | 0.006 | 0.007 | 0.010 | 0.012 | 0.015 | 0.019 |
| 3.75 | 0.013 | 0.013 | 0.015 | 0.017 | 0.019 | 0.022 |
| 4.25 | 0.019 | 0.016 | 0.020 | 0.020 | 0.021 | 0.025 |
| 4.75 | 0.018 | 0.016 | 0.018 | 0.019 | 0.023 | 0.029 |
| 5.25 | 0.017 | 0.022 | 0.021 | 0.024 | 0.027 | 0.033 |
| 5.75 | 0.025 | 0.027 | 0.025 | 0.028 | 0.031 | 0.037 |
| 6.25 | 0.025 | 0.026 | 0.028 | 0.032 | 0.033 | 0.040 |
| 6.75 | 0.028 | 0.028 | 0.031 | 0.032 | 0.034 | 0.044 |
| 7.25 | 0.025 | 0.024 | 0.029 | 0.033 | 0.041 | 0.051 |
| 7.75 | 0.021 | 0.027 | 0.037 | 0.046 | 0.052 | 0.054 |
| 8.25 | 0.044 | 0.051 | 0.057 | 0.055 | 0.053 | 0.057 |
| 8.75 | 0.070 | 0.060 | 0.055 | 0.049 | 0.053 | 0.063 |
| 9.25 | 0.043 | 0.041 | 0.043 | 0.051 | 0.061 | 0.068 |
| 9.75 | 0.027 | 0.043 | 0.058 | 0.069 | 0.070 | 0.071 |
| 10.25 | 0.074 | 0.074 | 0.079 | 0.080 | 0.076 | 0.073 |
| 10.75 | 0.089 | 0.088 | 0.087 | 0.082 | 0.078 | 0.071 |
| 11.25 | 0.093 | 0.092 | 0.089 | 0.078 | 0.069 | 0.068 |
| 11.75 | 0.107 | 0.085 | 0.063 | 0.053 | 0.056 | 0.068 |
| 12.25 | 0.044 | 0.033 | 0.030 | 0.039 | 0.057 | 0.071 |
| 12.75 | 0.002 | 0.011 | 0.028 | 0.045 | 0.066 | 0.075 |
| 13.25 | 0.006 | 0.020 | 0.045 | 0.062 | 0.077 | 0.079 |
| 13.75 | 0.028 | 0.049 | 0.068 | 0.081 | 0.082 | 0.080 |
| 14.25 | 0.068 | 0.075 | 0.090 | 0.092 | 0.081 | 0.078 |
| 14.75 | 0.083 | 0.104 | 0.105 | 0.087 | 0.078 | 0.075 |
| 15.25 | 0.132 | 0.117 | 0.084 | 0.083 | 0.080 | 0.074 |
| 15.75 | 0.096 | 0.076 | 0.083 | 0.085 | 0.080 | 0.072 |
| 16.25 | 0.068 | 0.095 | 0.092 | 0.082 | 0.077 | 0.067 |
| 16.75 | 0.112 | 0.103 | 0.081 | 0.078 | 0.077 | 0.063 |
| 17.25 | 0.086 | 0.078 | 0.076 | 0.080 | 0.076 | 0.057 |
| 17.75 | 0.068 | 0.074 | 0.081 | 0.083 | 0.070 | 0.048 |
| 18.25 | 0.073 | 0.082 | 0.091 | 0.080 | 0.058 | 0.039 |
| 18.75 | 0.095 | 0.101 | 0.088 | 0.064 | 0.043 | 0.031 |
| 19.25 | 0.113 | 0.101 | 0.064 | 0.040 | 0.031 | 0.024 |
| 19.75 | 0.101 | 0.069 | 0.035 | 0.024 | 0.021 | 0.019 |
| 20.25 | 0.050 | 0.025 | 0.017 | 0.016 | 0.015 | 0.015 |
| 20.75 | 0.009 | 0.008 | 0.010 | 0.011 | 0.012 | 0.012 |
| 21.25 | 0.001 | 0.004 | 0.007 | 0.008 | 0.010 | 0.010 |
| 21.75 | 0.000 | 0.003 | 0.005 | 0.007 | 0.008 | 0.009 |
| 22.25 | 0.000 | 0.002 | 0.004 | 0.005 | 0.007 | 0.007 |
| 22.75 | 0.000 | 0.002 | 0.003 | 0.005 | 0.006 | 0.006 |
| 23.25 | 0.000 | 0.001 | 0.003 | 0.004 | 0.005 | 0.006 |
| 23.75 | 0.000 | 0.001 | 0.002 | 0.004 | 0.004 | 0.005 |

The spectrum of Mn in 1/THz, smoothed by a Gaussian of σ = 0.30 THz, up to 23.8 THz and without the empty rows:

| THz | Harmonic | 300 K | 700 K | 1100 K | 1500 K | 1900 K |
| --- | --- | --- | --- | --- | --- | --- |
| 0.25 | 0.004 | 0.001 | 0.001 | 0.001 | 0.002 | 0.002 |
| 0.75 | 0.004 | 0.003 | 0.005 | 0.003 | 0.006 | 0.006 |
| 1.25 | 0.005 | 0.005 | 0.008 | 0.008 | 0.009 | 0.012 |
| 1.75 | 0.013 | 0.012 | 0.014 | 0.014 | 0.017 | 0.023 |
| 2.25 | 0.020 | 0.017 | 0.019 | 0.021 | 0.026 | 0.033 |
| 2.75 | 0.019 | 0.015 | 0.022 | 0.024 | 0.032 | 0.043 |
| 3.25 | 0.017 | 0.020 | 0.028 | 0.035 | 0.044 | 0.055 |
| 3.75 | 0.040 | 0.041 | 0.045 | 0.052 | 0.056 | 0.065 |
| 4.25 | 0.060 | 0.053 | 0.062 | 0.062 | 0.065 | 0.073 |
| 4.75 | 0.063 | 0.053 | 0.059 | 0.064 | 0.073 | 0.092 |
| 5.25 | 0.061 | 0.081 | 0.081 | 0.094 | 0.098 | 0.106 |
| 5.75 | 0.109 | 0.117 | 0.098 | 0.106 | 0.104 | 0.102 |
| 6.25 | 0.102 | 0.102 | 0.103 | 0.108 | 0.101 | 0.091 |
| 6.75 | 0.107 | 0.102 | 0.105 | 0.093 | 0.083 | 0.084 |
| 7.25 | 0.081 | 0.073 | 0.074 | 0.071 | 0.074 | 0.083 |
| 7.75 | 0.049 | 0.056 | 0.059 | 0.067 | 0.077 | 0.083 |
| 8.25 | 0.052 | 0.069 | 0.073 | 0.073 | 0.075 | 0.085 |
| 8.75 | 0.089 | 0.083 | 0.073 | 0.066 | 0.076 | 0.095 |
| 9.25 | 0.063 | 0.055 | 0.053 | 0.072 | 0.094 | 0.100 |
| 9.75 | 0.023 | 0.046 | 0.076 | 0.106 | 0.105 | 0.100 |
| 10.25 | 0.087 | 0.097 | 0.112 | 0.117 | 0.108 | 0.091 |
| 10.75 | 0.130 | 0.125 | 0.122 | 0.118 | 0.107 | 0.076 |
| 11.25 | 0.124 | 0.136 | 0.146 | 0.113 | 0.083 | 0.058 |
| 11.75 | 0.177 | 0.151 | 0.104 | 0.065 | 0.052 | 0.044 |
| 12.25 | 0.085 | 0.057 | 0.036 | 0.032 | 0.037 | 0.037 |
| 12.75 | 0.004 | 0.011 | 0.020 | 0.026 | 0.033 | 0.035 |
| 13.25 | 0.003 | 0.011 | 0.022 | 0.028 | 0.033 | 0.034 |
| 13.75 | 0.013 | 0.021 | 0.026 | 0.030 | 0.032 | 0.033 |
| 14.25 | 0.029 | 0.027 | 0.030 | 0.032 | 0.031 | 0.030 |
| 14.75 | 0.024 | 0.030 | 0.032 | 0.030 | 0.031 | 0.028 |
| 15.25 | 0.036 | 0.033 | 0.028 | 0.032 | 0.031 | 0.027 |
| 15.75 | 0.026 | 0.026 | 0.033 | 0.034 | 0.030 | 0.025 |
| 16.25 | 0.028 | 0.041 | 0.037 | 0.031 | 0.027 | 0.021 |
| 16.75 | 0.047 | 0.045 | 0.031 | 0.028 | 0.025 | 0.018 |
| 17.25 | 0.038 | 0.034 | 0.028 | 0.026 | 0.023 | 0.016 |
| 17.75 | 0.030 | 0.028 | 0.027 | 0.025 | 0.019 | 0.014 |
| 18.25 | 0.027 | 0.024 | 0.026 | 0.022 | 0.016 | 0.011 |
| 18.75 | 0.022 | 0.026 | 0.025 | 0.017 | 0.012 | 0.009 |
| 19.25 | 0.027 | 0.029 | 0.019 | 0.011 | 0.009 | 0.007 |
| 19.75 | 0.032 | 0.023 | 0.011 | 0.007 | 0.006 | 0.006 |
| 20.25 | 0.021 | 0.010 | 0.006 | 0.005 | 0.005 | 0.005 |
| 20.75 | 0.005 | 0.003 | 0.003 | 0.004 | 0.004 | 0.004 |
| 21.25 | 0.001 | 0.001 | 0.002 | 0.003 | 0.003 | 0.004 |
| 21.75 | 0.000 | 0.001 | 0.002 | 0.002 | 0.003 | 0.003 |
| 22.25 | 0.000 | 0.001 | 0.001 | 0.002 | 0.002 | 0.003 |
| 22.75 | 0.000 | 0.001 | 0.001 | 0.002 | 0.002 | 0.002 |
| 23.25 | 0.000 | 0.000 | 0.001 | 0.002 | 0.002 | 0.002 |
| 23.75 | 0.000 | 0.000 | 0.001 | 0.001 | 0.002 | 0.002 |

The spectrum of Ni in 1/THz, smoothed by a Gaussian of σ = 0.30 THz, up to 23.8 THz and without the empty rows:

| THz | Harmonic | 300 K | 700 K | 1100 K | 1500 K | 1900 K |
| --- | --- | --- | --- | --- | --- | --- |
| 0.25 | 0.004 | 0.001 | 0.001 | 0.001 | 0.002 | 0.004 |
| 0.75 | 0.005 | 0.004 | 0.005 | 0.002 | 0.006 | 0.009 |
| 1.25 | 0.003 | 0.003 | 0.004 | 0.004 | 0.007 | 0.014 |
| 1.75 | 0.006 | 0.006 | 0.008 | 0.009 | 0.014 | 0.027 |
| 2.25 | 0.012 | 0.011 | 0.016 | 0.020 | 0.027 | 0.046 |
| 2.75 | 0.017 | 0.016 | 0.026 | 0.032 | 0.046 | 0.083 |
| 3.25 | 0.028 | 0.034 | 0.048 | 0.066 | 0.087 | 0.129 |
| 3.75 | 0.077 | 0.074 | 0.088 | 0.117 | 0.143 | 0.184 |
| 4.25 | 0.109 | 0.102 | 0.136 | 0.174 | 0.206 | 0.226 |
| 4.75 | 0.150 | 0.147 | 0.187 | 0.228 | 0.234 | 0.222 |
| 5.25 | 0.197 | 0.254 | 0.263 | 0.251 | 0.236 | 0.199 |
| 5.75 | 0.289 | 0.305 | 0.242 | 0.223 | 0.217 | 0.182 |
| 6.25 | 0.199 | 0.200 | 0.211 | 0.224 | 0.196 | 0.143 |
| 6.75 | 0.233 | 0.239 | 0.230 | 0.186 | 0.141 | 0.101 |
| 7.25 | 0.248 | 0.198 | 0.154 | 0.111 | 0.086 | 0.073 |
| 7.75 | 0.115 | 0.096 | 0.070 | 0.061 | 0.057 | 0.055 |
| 8.25 | 0.038 | 0.048 | 0.050 | 0.046 | 0.042 | 0.041 |
| 8.75 | 0.055 | 0.048 | 0.042 | 0.033 | 0.032 | 0.035 |
| 9.25 | 0.032 | 0.027 | 0.025 | 0.025 | 0.029 | 0.030 |
| 9.75 | 0.009 | 0.016 | 0.023 | 0.027 | 0.027 | 0.027 |
| 10.25 | 0.024 | 0.025 | 0.029 | 0.026 | 0.024 | 0.024 |
| 10.75 | 0.032 | 0.032 | 0.028 | 0.023 | 0.021 | 0.020 |
| 11.25 | 0.034 | 0.030 | 0.024 | 0.020 | 0.018 | 0.016 |
| 11.75 | 0.027 | 0.022 | 0.017 | 0.013 | 0.012 | 0.012 |
| 12.25 | 0.011 | 0.009 | 0.008 | 0.008 | 0.009 | 0.010 |
| 12.75 | 0.001 | 0.003 | 0.005 | 0.006 | 0.007 | 0.009 |
| 13.25 | 0.000 | 0.002 | 0.004 | 0.005 | 0.006 | 0.008 |
| 13.75 | 0.001 | 0.002 | 0.004 | 0.005 | 0.006 | 0.007 |
| 14.25 | 0.003 | 0.003 | 0.004 | 0.005 | 0.005 | 0.006 |
| 14.75 | 0.004 | 0.004 | 0.004 | 0.004 | 0.005 | 0.006 |
| 15.25 | 0.003 | 0.003 | 0.004 | 0.004 | 0.005 | 0.005 |
| 15.75 | 0.002 | 0.003 | 0.004 | 0.005 | 0.005 | 0.005 |
| 16.25 | 0.004 | 0.005 | 0.005 | 0.005 | 0.005 | 0.005 |
| 16.75 | 0.006 | 0.005 | 0.004 | 0.004 | 0.005 | 0.004 |
| 17.25 | 0.004 | 0.004 | 0.004 | 0.004 | 0.004 | 0.004 |
| 17.75 | 0.003 | 0.003 | 0.004 | 0.004 | 0.004 | 0.003 |
| 18.25 | 0.002 | 0.003 | 0.004 | 0.004 | 0.003 | 0.003 |
| 18.75 | 0.003 | 0.004 | 0.004 | 0.003 | 0.002 | 0.003 |
| 19.25 | 0.004 | 0.004 | 0.003 | 0.002 | 0.002 | 0.002 |
| 19.75 | 0.004 | 0.003 | 0.001 | 0.001 | 0.002 | 0.002 |
| 20.25 | 0.001 | 0.001 | 0.001 | 0.001 | 0.001 | 0.002 |
| 20.75 | 0.000 | 0.000 | 0.001 | 0.001 | 0.001 | 0.001 |
| 21.25 | 0.000 | 0.000 | 0.001 | 0.001 | 0.001 | 0.001 |
| 21.75 | 0.000 | 0.000 | 0.001 | 0.001 | 0.001 | 0.001 |
| 22.25 | 0.000 | 0.000 | 0.000 | 0.001 | 0.001 | 0.001 |
| 22.75 | 0.000 | 0.000 | 0.000 | 0.001 | 0.001 | 0.001 |
| 23.25 | 0.000 | 0.000 | 0.000 | 0.001 | 0.001 | 0.001 |
| 23.75 | 0.000 | 0.000 | 0.000 | 0.000 | 0.001 | 0.001 |

The spectrum of Hg in 1/THz, smoothed by a Gaussian of σ = 0.30 THz, up to 23.8 THz and without the empty rows:

| THz | Harmonic | 300 K | 700 K | 1100 K | 1500 K | 1900 K |
| --- | --- | --- | --- | --- | --- | --- |
| 0.25 | 0.012 | 0.002 | 0.005 | 0.007 | 0.014 | 0.053 |
| 0.75 | 0.012 | 0.025 | 0.053 | 0.072 | 0.115 | 0.196 |
| 1.25 | 0.162 | 0.215 | 0.313 | 0.353 | 0.406 | 0.413 |
| 1.75 | 0.537 | 0.533 | 0.519 | 0.496 | 0.484 | 0.448 |
| 2.25 | 0.478 | 0.466 | 0.427 | 0.428 | 0.408 | 0.347 |
| 2.75 | 0.388 | 0.344 | 0.312 | 0.285 | 0.237 | 0.191 |
| 3.25 | 0.135 | 0.143 | 0.123 | 0.114 | 0.106 | 0.099 |
| 3.75 | 0.083 | 0.083 | 0.069 | 0.069 | 0.059 | 0.059 |
| 4.25 | 0.054 | 0.048 | 0.042 | 0.040 | 0.036 | 0.036 |
| 4.75 | 0.028 | 0.025 | 0.023 | 0.022 | 0.021 | 0.025 |
| 5.25 | 0.009 | 0.014 | 0.014 | 0.015 | 0.016 | 0.018 |
| 5.75 | 0.011 | 0.014 | 0.012 | 0.012 | 0.013 | 0.015 |
| 6.25 | 0.010 | 0.011 | 0.010 | 0.010 | 0.010 | 0.012 |
| 6.75 | 0.008 | 0.009 | 0.009 | 0.008 | 0.008 | 0.009 |
| 7.25 | 0.006 | 0.006 | 0.006 | 0.006 | 0.006 | 0.008 |
| 7.75 | 0.003 | 0.004 | 0.005 | 0.006 | 0.006 | 0.007 |
| 8.25 | 0.004 | 0.006 | 0.006 | 0.006 | 0.006 | 0.006 |
| 8.75 | 0.008 | 0.007 | 0.006 | 0.005 | 0.005 | 0.006 |
| 9.25 | 0.004 | 0.004 | 0.004 | 0.005 | 0.005 | 0.005 |
| 9.75 | 0.003 | 0.005 | 0.006 | 0.006 | 0.005 | 0.005 |
| 10.25 | 0.009 | 0.008 | 0.007 | 0.007 | 0.005 | 0.004 |
| 10.75 | 0.008 | 0.008 | 0.006 | 0.005 | 0.004 | 0.004 |
| 11.25 | 0.006 | 0.006 | 0.005 | 0.004 | 0.003 | 0.003 |
| 11.75 | 0.004 | 0.004 | 0.003 | 0.003 | 0.002 | 0.002 |
| 12.25 | 0.002 | 0.002 | 0.002 | 0.002 | 0.002 | 0.002 |
| 12.75 | 0.000 | 0.001 | 0.001 | 0.001 | 0.001 | 0.002 |
| 13.25 | 0.000 | 0.000 | 0.001 | 0.001 | 0.001 | 0.001 |
| 13.75 | 0.000 | 0.000 | 0.001 | 0.001 | 0.001 | 0.001 |
| 14.25 | 0.000 | 0.000 | 0.001 | 0.001 | 0.001 | 0.001 |
| 14.75 | 0.000 | 0.000 | 0.001 | 0.001 | 0.001 | 0.001 |
| 15.25 | 0.000 | 0.000 | 0.001 | 0.001 | 0.001 | 0.001 |
| 15.75 | 0.000 | 0.001 | 0.001 | 0.001 | 0.001 | 0.001 |
| 16.25 | 0.001 | 0.001 | 0.001 | 0.001 | 0.001 | 0.001 |
| 16.75 | 0.001 | 0.001 | 0.001 | 0.001 | 0.001 | 0.001 |
| 17.25 | 0.001 | 0.001 | 0.001 | 0.001 | 0.001 | 0.001 |
| 17.75 | 0.000 | 0.001 | 0.001 | 0.001 | 0.001 | 0.001 |
| 18.25 | 0.000 | 0.001 | 0.001 | 0.001 | 0.001 | 0.001 |
| 18.75 | 0.001 | 0.001 | 0.001 | 0.001 | 0.001 | 0.001 |
| 19.25 | 0.001 | 0.001 | 0.001 | 0.001 | 0.001 | 0.001 |
| 19.75 | 0.001 | 0.001 | 0.000 | 0.000 | 0.000 | 0.000 |

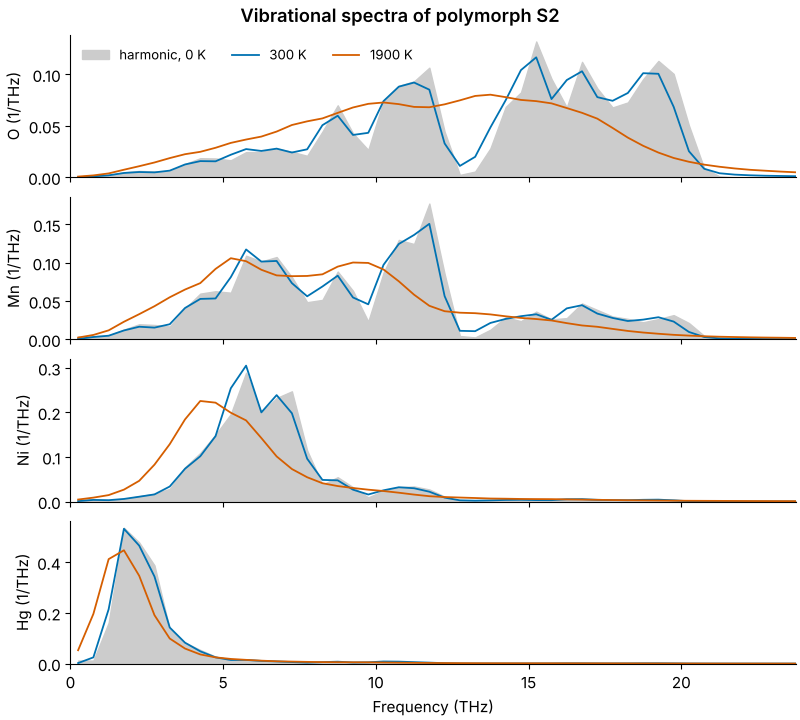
Each element's vibrational spectrum in polymorph S2, from its velocities at 300 and 1900 K, over the harmonic spectrum of the same box at 0 K (grey). Each curve has an area of 1.

Each element's mean frequency is the first moment of its spectrum before smoothing, from 0.2 THz to a quarter above the highest harmonic mode. Broad tails count in it, so it can rise while the peaks fall. The table has it in THz, with the error from the scatter between parts of the run, and its change from the harmonic one.

| Element | Harmonic | 300 K | 700 K | 1100 K | 1500 K | 1900 K |
| --- | --- | --- | --- | --- | --- | --- |
| O | 13.89 | 13.78 ± 0.04 (−0.8%) | 13.41 ± 0.02 (−3.5%) | 13.14 ± 0.03 (−5.4%) | 12.77 ± 0.01 (−8.0%) | 12.22 ± 0.02 (−12.0%) |
| Mn | 10.01 | 9.98 ± 0.08 (−0.3%) | 9.69 ± 0.03 (−3.2%) | 9.44 ± 0.05 (−5.7%) | 9.14 ± 0.02 (−8.7%) | 8.69 ± 0.03 (−13.2%) |
| Ni | 6.59 | 6.59 ± 0.07 (−0.1%) | 6.41 ± 0.02 (−2.8%) | 6.22 ± 0.06 (−5.7%) | 6.05 ± 0.02 (−8.2%) | 5.81 ± 0.05 (−11.9%) |
| Hg | 2.64 | 2.67 ± 0.04 (+1.0%) | 2.55 ± 0.03 (−3.4%) | 2.51 ± 0.01 (−5.1%) | 2.41 ± 0.03 (−8.9%) | 2.34 ± 0.03 (−11.4%) |

## Ion migration in Mn2NiHgO6, polymorph S2

Barriers to a vacancy's hops by the climbing-image nudged elastic band, and its diffusion by molecular dynamics, in a learned interatomic potential that is given the cell's charge. It asks whether any ion moves easily enough to conduct. Only single vacancies are followed. Interstitials, the cost of making a vacancy, its trapping by dopants, grain boundaries and electronic conduction are left out, and the nuclei are classical. Runs with vacancies were made only for O, which needn't be the most mobile ion. No barrier was checked in DFT.

### The cell

The hops below are between the numbered atoms of the cell as the potential relaxed it.

Relaxed again in the learned potential, the cell has 40 atoms, with a = 5.000, b = 5.000 and c = 19.509 Å, α = 90.0°, β = 97.4° and γ = 120.0°. Its volume is 10.442 Å³ per atom, 0.6% less than in r²SCAN+rVV10. This is the smallest cell with its shortest edges, and all directions below refer to it.

(This table is printed above, under “Molecular dynamics of Mn2NiHgO6, polymorph S2”.)

### Hops of an O vacancy

Taking out one O ion leaves a cell of charge +2, by the nominal charges, and that was given to the potential. The box was 3×3×1 cells, with 360 sites and a width of 12.8 Å. All energies are differences at one charge. In R-3c the cell's 24 O sites are of 2 kinds, with 68 distinct hops of up to 6.5 Å. The shortest, and any others needed to join the sites, were calculated, 14 in all. A longer hop, or a way through another element's sites, can be easier, so the barriers below are upper bounds in that respect.

For each hop both ends were relaxed, and a band of seven images between them was relaxed with its highest image climbing to the saddle, until no nudged force was over 0.03 eV/Å. Each band follows, with the moving ion's fractional coordinates. Energies are measured from the lowest point of all the bands, which is the vacancy's lowest form and can lie between two sites. A band can settle on a ridge or fail to converge, so those that failed, and those within 0.25 eV of the highest crossing, were tried twice more from other starts. The lowest is kept.

Hop 1 takes the ion from the site of atom 10 in cell [0 1 0] to that of atom 3. At the highest image its neighbours are Mn at 1.71, Mn at 1.82, O at 2.53, O at 2.54, O at 2.59, O at 2.73 Å. The tries that converged had saddles at 1.395, 1.395 and 1.395 eV.

| Path (Å) | x | y | z | Energy (eV) |
| --- | --- | --- | --- | --- |
| 0.00 | 0.773 | 0.979 | 0.163 | 0.662 |
| 0.36 | 0.770 | 0.962 | 0.159 | 0.717 |
| 0.73 | 0.776 | 0.941 | 0.149 | 0.941 |
| 1.11 | 0.766 | 0.895 | 0.135 | 1.230 |
| 1.50 | 0.745 | 0.842 | 0.121 | 1.395 |
| 1.92 | 0.729 | 0.786 | 0.104 | 1.175 |
| 2.35 | 0.709 | 0.734 | 0.087 | 0.570 |
| 2.79 | 0.687 | 0.707 | 0.072 | 0.099 |
| 3.22 | 0.676 | 0.702 | 0.063 | 0.001 |

Hop 2 takes the ion from the site of atom 11 in cell [0 −1 0] to that of atom 7. At the highest image its neighbours are Mn at 1.87, Hg at 2.09, Hg at 2.16, O at 2.47, O at 2.65, O at 2.83 Å. The tries that converged had saddles at 0.859, 0.859 and 0.861 eV.

| Path (Å) | x | y | z | Energy (eV) |
| --- | --- | --- | --- | --- |
| 0.00 | 0.208 | -0.164 | 0.175 | 0.000 |
| 0.36 | 0.240 | -0.126 | 0.178 | 0.038 |
| 0.73 | 0.286 | -0.058 | 0.182 | 0.263 |
| 1.11 | 0.321 | 0.017 | 0.185 | 0.547 |
| 1.49 | 0.338 | 0.091 | 0.187 | 0.763 |
| 1.87 | 0.347 | 0.165 | 0.185 | 0.859 |
| 2.26 | 0.354 | 0.239 | 0.181 | 0.691 |
| 2.66 | 0.364 | 0.310 | 0.175 | 0.220 |
| 3.06 | 0.375 | 0.361 | 0.170 | 0.000 |

Hop 3 takes the ion from the site of atom 15 in cell [0 −1 0] to that of atom 1. At the highest image its neighbours are Mn at 1.80, Ni at 1.94, Ni at 2.14, Mn at 2.28, O at 2.41, O at 2.49 Å. The tries that converged had saddles at 2.095, 2.056 and 2.095 eV.

| Path (Å) | x | y | z | Energy (eV) |
| --- | --- | --- | --- | --- |
| 0.00 | 0.355 | -0.129 | 0.559 | 0.662 |
| 0.40 | 0.315 | -0.118 | 0.558 | 0.835 |
| 0.80 | 0.253 | -0.103 | 0.558 | 1.360 |
| 1.20 | 0.194 | -0.077 | 0.558 | 1.859 |
| 1.60 | 0.148 | -0.036 | 0.559 | 2.056 |
| 2.06 | 0.124 | 0.028 | 0.558 | 1.989 |
| 2.52 | 0.107 | 0.093 | 0.558 | 1.511 |
| 2.98 | 0.092 | 0.162 | 0.560 | 0.916 |
| 3.44 | 0.082 | 0.207 | 0.560 | 0.662 |

Hop 4 takes the ion from the site of atom 11 in cell [0 −1 0] to that of atom 10. At the highest image its neighbours are Mn at 1.78, Hg at 2.17, O at 2.54, Hg at 2.63, O at 2.69, O at 2.72 Å. The tries that converged had saddles at 0.976, 0.976 and 0.976 eV.

| Path (Å) | x | y | z | Energy (eV) |
| --- | --- | --- | --- | --- |
| 0.00 | 0.183 | -0.205 | 0.172 | 0.001 |
| 0.37 | 0.230 | -0.175 | 0.177 | 0.079 |
| 0.74 | 0.297 | -0.146 | 0.185 | 0.422 |
| 1.13 | 0.368 | -0.128 | 0.194 | 0.804 |
| 1.52 | 0.433 | -0.115 | 0.198 | 0.976 |
| 2.05 | 0.538 | -0.093 | 0.199 | 0.935 |
| 2.59 | 0.632 | -0.075 | 0.194 | 0.914 |
| 3.14 | 0.725 | -0.045 | 0.183 | 0.399 |
| 3.69 | 0.788 | -0.005 | 0.171 | 0.000 |

Hop 5 takes the ion from the site of atom 10 in cell [0 1 0] to that of atom 6. At the highest image its neighbours are Mn at 1.80, Ni at 2.04, O at 2.45, O at 2.46, Hg at 2.49, Mn at 2.49 Å. The tries that converged had saddles at 1.657, 1.657 and 1.657 eV.

| Path (Å) | x | y | z | Energy (eV) |
| --- | --- | --- | --- | --- |
| 0.00 | 0.786 | 1.009 | 0.167 | 0.661 |
| 0.50 | 0.758 | 1.043 | 0.152 | 0.764 |
| 0.99 | 0.725 | 1.073 | 0.134 | 1.019 |
| 1.47 | 0.677 | 1.093 | 0.116 | 1.383 |
| 1.96 | 0.596 | 1.091 | 0.102 | 1.657 |
| 2.37 | 0.530 | 1.081 | 0.094 | 1.191 |
| 2.78 | 0.456 | 1.056 | 0.084 | 0.500 |
| 3.18 | 0.395 | 1.018 | 0.071 | 0.107 |
| 3.56 | 0.360 | 0.989 | 0.062 | 0.000 |

Hop 6 takes the ion from the site of atom 10 in cell [−1 0 0] to that of atom 2. At the highest image its neighbours are Mn at 1.80, Ni at 2.14, Hg at 2.36, Mn at 2.39, O at 2.46, O at 2.46 Å. The tries that converged had saddles at 1.807, 1.806 and 1.832 eV.

| Path (Å) | x | y | z | Energy (eV) |
| --- | --- | --- | --- | --- |
| 0.00 | -0.210 | -0.003 | 0.171 | 0.661 |
| 0.40 | -0.215 | 0.029 | 0.161 | 0.740 |
| 0.79 | -0.219 | 0.069 | 0.148 | 0.976 |
| 1.17 | -0.216 | 0.109 | 0.134 | 1.286 |
| 1.55 | -0.193 | 0.149 | 0.122 | 1.585 |
| 1.94 | -0.153 | 0.206 | 0.110 | 1.806 |
| 2.54 | -0.067 | 0.288 | 0.095 | 1.221 |
| 3.14 | 0.013 | 0.351 | 0.077 | 0.371 |
| 3.74 | 0.069 | 0.376 | 0.060 | 0.001 |

Hop 7 takes the ion from the site of atom 3 in cell [−1 −1 0] to that of atom 2. At the highest image its neighbours are Mn at 1.71, Ni at 2.23, O at 2.44, O at 2.50, O at 2.52, Mn at 2.55 Å. The tries that converged had saddles at 2.723, 2.723 and 2.723 eV.

| Path (Å) | x | y | z | Energy (eV) |
| --- | --- | --- | --- | --- |
| 0.00 | -0.320 | -0.308 | 0.060 | 0.661 |
| 0.45 | -0.297 | -0.255 | 0.057 | 0.860 |
| 0.90 | -0.254 | -0.167 | 0.055 | 1.547 |
| 1.34 | -0.208 | -0.074 | 0.052 | 2.348 |
| 1.77 | -0.155 | 0.018 | 0.050 | 2.723 |
| 2.27 | -0.085 | 0.128 | 0.050 | 2.408 |
| 2.77 | -0.012 | 0.234 | 0.054 | 1.730 |
| 3.26 | 0.054 | 0.331 | 0.059 | 0.909 |
| 3.76 | 0.085 | 0.380 | 0.063 | 0.662 |

Hop 8 takes the ion from the site of atom 15 in cell [1 0 0] to that of atom 5. At the highest image its neighbours are Ni at 1.95, Mn at 2.13, Mn at 2.27, O at 2.48, O at 2.55, Ni at 2.56 Å. The tries that converged had saddles at 2.592, 2.592 and 2.592 eV.

| Path (Å) | x | y | z | Energy (eV) |
| --- | --- | --- | --- | --- |
| 0.00 | 1.356 | 0.875 | 0.559 | 0.661 |
| 0.46 | 1.327 | 0.863 | 0.551 | 0.777 |
| 0.93 | 1.267 | 0.823 | 0.537 | 1.402 |
| 1.41 | 1.194 | 0.776 | 0.521 | 2.269 |
| 1.89 | 1.123 | 0.747 | 0.503 | 2.592 |
| 2.39 | 1.064 | 0.748 | 0.485 | 2.269 |
| 2.89 | 1.008 | 0.765 | 0.468 | 1.537 |
| 3.38 | 0.959 | 0.787 | 0.452 | 0.872 |
| 3.89 | 0.938 | 0.801 | 0.442 | 0.661 |

Hop 9 takes the ion from the site of atom 5 in cell [−1 −1 0] to that of atom 1. At the highest image its neighbours are Ni at 1.78, Ni at 1.78, O at 2.56, O at 2.56, O at 2.69, O at 2.69 Å.

| Path (Å) | x | y | z | Energy (eV) |
| --- | --- | --- | --- | --- |
| 0.00 | -0.074 | -0.202 | 0.440 | 0.661 |
| 0.50 | -0.071 | -0.177 | 0.448 | 0.872 |
| 1.00 | -0.066 | -0.120 | 0.461 | 1.695 |
| 1.49 | -0.037 | -0.055 | 0.481 | 2.950 |
| 1.99 | 0.000 | 0.000 | 0.500 | 3.444 |
| 2.47 | 0.037 | 0.055 | 0.519 | 2.959 |
| 2.97 | 0.066 | 0.120 | 0.539 | 1.700 |
| 3.47 | 0.071 | 0.177 | 0.552 | 0.868 |
| 3.97 | 0.075 | 0.202 | 0.560 | 0.661 |

Hop 10 takes the ion from the site of atom 10 in cell [0 0 0] to that of atom 8. At the highest image its neighbours are Hg at 2.08, Hg at 2.09, Mn at 2.73, O at 2.73, O at 2.75, Mn at 2.77 Å. The tries that converged had saddles at 1.309, 1.312 and 1.309 eV.

| Path (Å) | x | y | z | Energy (eV) |
| --- | --- | --- | --- | --- |
| 0.00 | 0.802 | 0.004 | 0.178 | 0.001 |
| 0.50 | 0.785 | -0.026 | 0.189 | 0.196 |
| 1.00 | 0.737 | -0.053 | 0.208 | 0.745 |
| 1.50 | 0.706 | -0.059 | 0.227 | 1.123 |
| 2.01 | 0.710 | -0.041 | 0.249 | 1.309 |
| 2.52 | 0.713 | -0.022 | 0.269 | 1.152 |
| 3.03 | 0.738 | 0.028 | 0.291 | 0.762 |
| 3.53 | 0.783 | 0.093 | 0.310 | 0.214 |
| 4.03 | 0.825 | 0.124 | 0.322 | 0.001 |

Hop 11 takes the ion from the site of atom 18 in cell [0 0 0] to that of atom 4. At the highest image its neighbours are Ni at 1.88, Mn at 2.01, Mn at 2.21, O at 2.38, O at 2.43, Hg at 2.58 Å. The tries that converged had saddles at 2.656, 2.657 and 2.657 eV.

| Path (Å) | x | y | z | Energy (eV) |
| --- | --- | --- | --- | --- |
| 0.00 | 0.306 | 0.507 | 0.439 | 0.661 |
| 0.58 | 0.325 | 0.481 | 0.431 | 0.877 |
| 1.16 | 0.378 | 0.442 | 0.423 | 1.729 |
| 1.75 | 0.451 | 0.402 | 0.416 | 2.502 |
| 2.33 | 0.509 | 0.349 | 0.413 | 2.656 |
| 2.88 | 0.540 | 0.267 | 0.416 | 2.359 |
| 3.43 | 0.573 | 0.191 | 0.421 | 1.465 |
| 3.97 | 0.616 | 0.146 | 0.432 | 0.826 |
| 4.52 | 0.638 | 0.125 | 0.439 | 0.662 |

Hop 12 takes the ion from the site of atom 24 in cell [−1 0 0] to that of atom 21. At the highest image its neighbours are Hg at 1.95, Mn at 2.01, O at 2.31, Hg at 2.35, Mn at 2.59, O at 2.65 Å. The tries that converged had saddles at 2.380, 2.324 and 2.392 eV.

| Path (Å) | x | y | z | Energy (eV) |
| --- | --- | --- | --- | --- |
| 0.00 | -0.153 | 0.219 | 0.829 | 0.000 |
| 0.74 | -0.188 | 0.228 | 0.823 | 0.302 |
| 1.48 | -0.234 | 0.289 | 0.807 | 1.415 |
| 2.23 | -0.232 | 0.406 | 0.799 | 2.134 |
| 2.97 | -0.179 | 0.550 | 0.806 | 2.324 |
| 3.73 | -0.093 | 0.701 | 0.813 | 2.169 |
| 4.50 | 0.032 | 0.847 | 0.816 | 1.660 |
| 5.26 | 0.151 | 0.948 | 0.826 | 0.431 |
| 6.03 | 0.206 | 0.985 | 0.828 | 0.003 |

Hop 13 takes the ion from the site of atom 7 in cell [0 0 0] to that of atom 6. At the highest image its neighbours are O at 1.46, Mn at 1.82, Mn at 2.15, O at 2.30, Hg at 2.51, O at 2.56 Å.

| Path (Å) | x | y | z | Energy (eV) |
| --- | --- | --- | --- | --- |
| 0.00 | 0.385 | 0.366 | 0.172 | 0.661 |
| 0.85 | 0.330 | 0.416 | 0.186 | 1.321 |
| 1.69 | 0.280 | 0.511 | 0.200 | 3.185 |
| 2.54 | 0.218 | 0.606 | 0.193 | 4.288 |
| 3.39 | 0.138 | 0.619 | 0.166 | 4.638 |
| 4.22 | 0.128 | 0.688 | 0.137 | 5.220 |
| 5.22 | 0.211 | 0.828 | 0.103 | 4.801 |
| 6.21 | 0.298 | 0.935 | 0.075 | 1.648 |
| 7.20 | 0.356 | 1.001 | 0.059 | 0.001 |

Hop 14 takes the ion from the site of atom 11 in cell [0 −1 0] to that of atom 2. At the highest image its neighbours are Mn at 1.77, Hg at 2.20, Hg at 2.29, O at 2.43, O at 2.44, O at 2.56 Å.

| Path (Å) | x | y | z | Energy (eV) |
| --- | --- | --- | --- | --- |
| 0.00 | 0.199 | -0.216 | 0.181 | 0.662 |
| 1.12 | 0.245 | -0.137 | 0.181 | 1.799 |
| 2.25 | 0.304 | 0.006 | 0.178 | 3.725 |
| 3.37 | 0.336 | 0.209 | 0.171 | 5.062 |
| 4.32 | 0.302 | 0.330 | 0.149 | 4.534 |
| 5.28 | 0.209 | 0.370 | 0.116 | 3.688 |
| 6.25 | 0.131 | 0.396 | 0.084 | 2.105 |
| 7.22 | 0.096 | 0.407 | 0.068 | 1.011 |
| 8.20 | 0.078 | 0.398 | 0.059 | 0.000 |

A hop's forward barrier is its saddle less its start, and its backward one the saddle less its end. The last column is the furthest that any other atom ends from where it began, which is large when the hop rearranges its surroundings.

| Hop | Length (Å) | Start (eV) | Saddle (eV) | End (eV) | Forward (eV) | Back (eV) | Steps | Others move (Å) |
| --- | --- | --- | --- | --- | --- | --- | --- | --- |
| 1 | 2.46 | 0.662 | 1.395 | 0.001 | 0.733 | 1.394 | 69 | 0.27 |
| 2 | 2.57 | 0.000 | 0.859 | 0.000 | 0.859 | 0.859 | 60 | 0.24 |
| 3 | 2.68 | 0.662 | 2.056 | 0.662 | 1.393 | 1.393 | 68 | 0.27 |
| 4 | 2.74 | 0.001 | 0.976 | 0.000 | 0.975 | 0.976 | 153 | 0.28 |
| 5 | 2.83 | 0.661 | 1.657 | 0.000 | 0.996 | 1.657 | 75 | 0.27 |
| 6 | 2.86 | 0.661 | 1.806 | 0.001 | 1.145 | 1.805 | 62 | 0.31 |
| 7 | 2.90 | 0.661 | 2.723 | 0.662 | 2.061 | 2.061 | 64 | 0.37 |
| 8 | 2.91 | 0.661 | 2.592 | 0.661 | 1.931 | 1.931 | 72 | 0.27 |
| 9 | 2.91 | 0.661 | 3.444 | 0.661 | 2.783 | 2.783 | 58 | 0.26 |
| 10 | 3.08 | 0.001 | 1.309 | 0.001 | 1.308 | 1.308 | 57 | 0.24 |
| 11 | 3.09 | 0.661 | 2.656 | 0.662 | 1.996 | 1.995 | 67 | 0.29 |
| 12 | 3.43 | 0.000 | 2.324 | 0.003 | 2.324 | 2.321 | 176 | 0.24 |
| 13 | 3.76 | 0.661 | 5.220 | 0.001 | 4.558 | 5.219 | 210 | 0.35 |
| 14 | 3.79 | 0.662 | 5.062 | 0.000 | 4.399 | 5.061 | 178 | 0.21 |

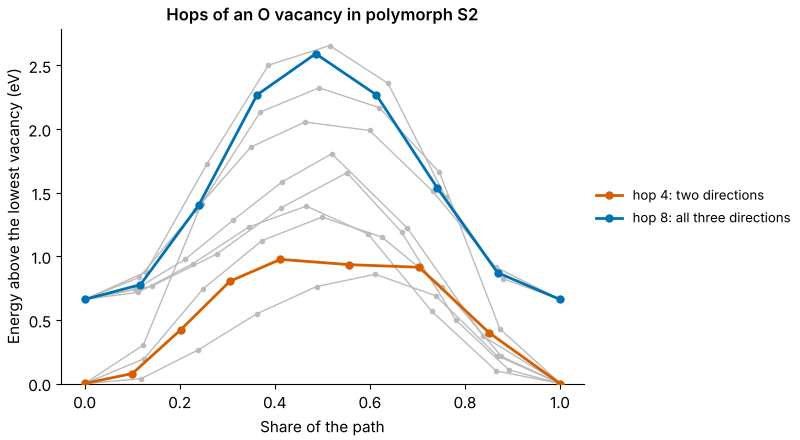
The energy along the ten lowest hops of an O vacancy in polymorph S2, with a point for each image of the band. The coloured ones are those that first open a way across the crystal.

The ends also give a vacancy's energy on each kind of site. Where the lowest and highest differ, the vacancy can relax in more than one way.

| Atoms | Lowest end (eV) | Highest end (eV) |
| --- | --- | --- |
| 7, 8, 9, 10, 11, 12, 19, 20, 21, 22, 23 and 24 | 0.000 | 0.003 |
| 1, 2, 3, 4, 5, 6, 13, 14, 15, 16, 17 and 18 | 0.661 | 0.662 |

An easy hop may only rattle a vacancy between two sites. So the hops and their copies under the symmetry were added in order of their saddles, until they joined a site to its own image in another cell. That saddle, measured from the lowest vacancy, is the barrier to crossing the crystal.

| Crosses | Barrier (eV) | Set by hop |
| --- | --- | --- |
| within the (0 0 1) planes | 0.976 | 4 |
| in all three directions | 2.592 | 8 |

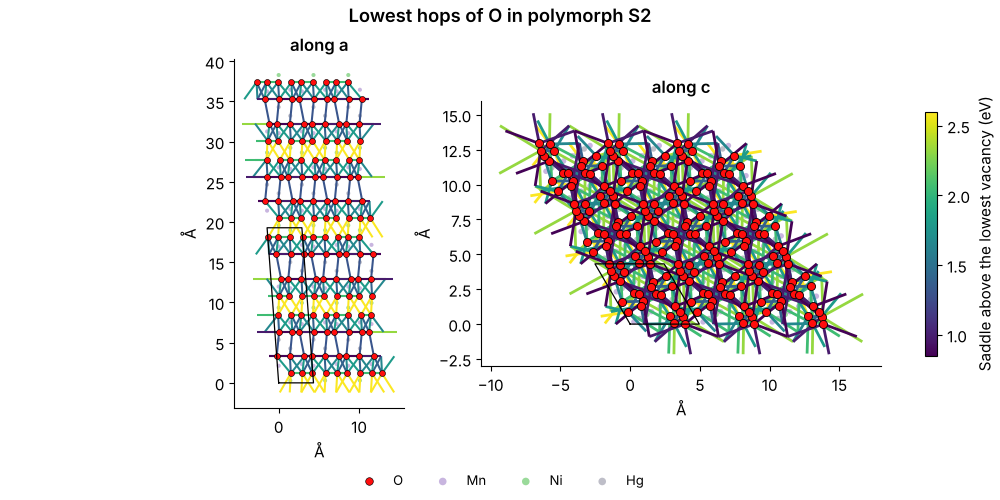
The O sites of polymorph S2 (outlined) and the hops between them whose saddles lie at most 2.59 eV above the lowest vacancy, drawn as straight lines and coloured by that height. They cross the crystal in all three directions. The black outline is the smallest cell (a, b, c = 5.00, 5.00, 19.51 Å; α, β, γ = 90°, 97°, 120°), whose axes needn't be the conventional cell's. Hops that overlap in projection may lie at different depths.

A vacancy's strain and charge reach its images, so the limiting hops were found again in 5×4×1 cells (800 sites, 17.3 Å wide). The largest of the changes in a hop's forward barrier, its backward barrier and its saddle's height above the band's lowest point is taken as the error, or 0.01 eV if it's less.

| Hop | The band's energies in the larger box (eV) | Forward and back there (eV) | In the first box (eV) |
| --- | --- | --- | --- |
| 4 | 0.000, 0.090, 0.423, 0.783, 0.862, 0.821, 0.849, 0.317, 0.001 | 0.862, 0.861 | 0.975, 0.976 |
| 8 | 0.000, 0.110, 0.747, 1.622, 1.993, 1.604, 0.861, 0.184, 0.000 | 1.993, 1.993 | 1.931, 1.931 |

An O vacancy crosses the crystal within the (0 0 1) planes over 0.98 ± 0.11 eV and in all three directions over 2.59 ± 0.06 eV. The error is the change in the limiting hop's own barrier in a larger box,
  though a way in more directions may need an earlier row's hop too, and share its error. It leaves out any change in that hop's height above the lowest vacancy, and the potential's own error.

With no vacancies put in, no diffusion of O through the framework was resolved in 40 ps at up to 1900 K.

### Hops of an Ni vacancy

Taking out one Ni ion leaves a cell of charge -2, by the nominal charges, and that was given to the potential. The box was 3×3×1 cells, with 360 sites and a width of 12.8 Å. All energies are differences at one charge. In R-3c the cell's 4 Ni sites are of 1 kind, with 3 distinct hops of up to 6.5 Å. All were calculated. A longer hop, or a way through another element's sites, can be easier, so the barriers below are upper bounds in that respect.

For each hop both ends were relaxed, and a band of seven images between them was relaxed with its highest image climbing to the saddle, until no nudged force was over 0.03 eV/Å. Each band follows, with the moving ion's fractional coordinates. Energies are measured from the lowest point of all the bands, which is the vacancy's lowest form and can lie between two sites. A band can settle on a ridge or fail to converge, so those that failed, and those within 0.25 eV of the highest crossing, were tried twice more from other starts. The lowest is kept.

Hop 1 takes the ion from the site of atom 35 in cell [1 0 −1] to that of atom 34. At the highest image its neighbours are O at 1.80, O at 1.81, O at 2.21, O at 2.21, O at 2.56, O at 2.57 Å. The tries that converged had saddles at 1.174, 1.174 and 1.174 eV.

| Path (Å) | x | y | z | Energy (eV) |
| --- | --- | --- | --- | --- |
| 0.00 | 1.304 | 0.652 | -0.015 | 0.001 |
| 0.45 | 1.262 | 0.624 | -0.014 | 0.136 |
| 0.90 | 1.178 | 0.554 | -0.013 | 0.692 |
| 1.35 | 1.093 | 0.472 | -0.016 | 0.962 |
| 1.78 | 1.061 | 0.480 | -0.009 | 1.026 |
| 2.22 | 1.002 | 0.500 | 0.000 | 1.174 |
| 2.89 | 0.918 | 0.526 | 0.014 | 0.970 |
| 3.57 | 0.784 | 0.410 | 0.012 | 0.429 |
| 4.27 | 0.697 | 0.348 | 0.015 | 0.001 |

Hop 2 takes the ion from the site of atom 33 in cell [−1 0 0] to that of atom 33. At the highest image its neighbours are O at 1.81, O at 1.86, O at 2.07, O at 2.09, Mn at 2.56, Mn at 2.57 Å.

| Path (Å) | x | y | z | Energy (eV) |
| --- | --- | --- | --- | --- |
| 0.00 | -0.674 | 0.161 | 0.485 | 0.001 |
| 0.85 | -0.561 | 0.236 | 0.487 | 0.931 |
| 1.69 | -0.386 | 0.359 | 0.488 | 2.399 |
| 2.53 | -0.215 | 0.392 | 0.500 | 3.039 |
| 3.50 | -0.027 | 0.483 | 0.500 | 2.056 |
| 4.45 | 0.036 | 0.419 | 0.500 | 2.561 |
| 5.42 | 0.090 | 0.276 | 0.489 | 2.633 |
| 6.38 | 0.226 | 0.206 | 0.488 | 1.295 |
| 7.35 | 0.321 | 0.160 | 0.485 | 0.001 |

Hop 3 takes the ion from the site of atom 35 in cell [1 −1 −1] to that of atom 34. At the highest image its neighbours are O at 1.82, O at 1.86, O at 2.04, O at 2.11, Mn at 2.56, Mn at 2.57 Å.

| Path (Å) | x | y | z | Energy (eV) |
| --- | --- | --- | --- | --- |
| 0.00 | 1.323 | -0.338 | -0.015 | 0.000 |
| 0.86 | 1.291 | -0.264 | -0.013 | 0.932 |
| 1.71 | 1.239 | -0.138 | -0.014 | 2.367 |
| 2.59 | 1.109 | -0.102 | -0.001 | 3.057 |
| 3.57 | 1.022 | -0.015 | -0.001 | 2.040 |
| 4.57 | 0.930 | 0.034 | 0.001 | 2.516 |
| 5.57 | 0.789 | 0.094 | 0.012 | 2.761 |
| 6.57 | 0.720 | 0.238 | 0.013 | 1.360 |
| 7.58 | 0.677 | 0.338 | 0.015 | 0.000 |

A hop's forward barrier is its saddle less its start, and its backward one the saddle less its end. The last column is the furthest that any other atom ends from where it began, which is large when the hop rearranges its surroundings.

| Hop | Length (Å) | Start (eV) | Saddle (eV) | End (eV) | Forward (eV) | Back (eV) | Steps | Others move (Å) |
| --- | --- | --- | --- | --- | --- | --- | --- | --- |
| 1 | 2.95 | 0.001 | 1.174 | 0.001 | 1.173 | 1.173 | 90 | 0.12 |
| 2 | 5.00 | 0.001 | 3.039 | 0.001 | 3.038 | 3.038 | 111 | 0.15 |
| 3 | 5.80 | 0.000 | 3.057 | 0.000 | 3.057 | 3.057 | 212 | 0.11 |

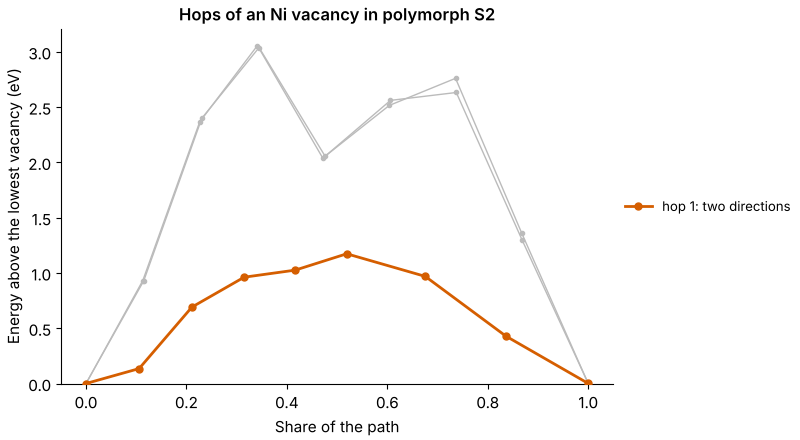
The energy along 3 hops of an Ni vacancy in polymorph S2, with a point for each image of the band. The coloured ones are those that first open a way across the crystal.

The ends also give a vacancy's energy on each kind of site. Where the lowest and highest differ, the vacancy can relax in more than one way.

| Atoms | Lowest end (eV) | Highest end (eV) |
| --- | --- | --- |
| 33, 34, 35 and 36 | 0.000 | 0.001 |

An easy hop may only rattle a vacancy between two sites. So the hops and their copies under the symmetry were added in order of their saddles, until they joined a site to its own image in another cell. That saddle, measured from the lowest vacancy, is the barrier to crossing the crystal.

| Crosses | Barrier (eV) | Set by hop |
| --- | --- | --- |
| within the (0 0 1) planes | 1.174 | 1 |

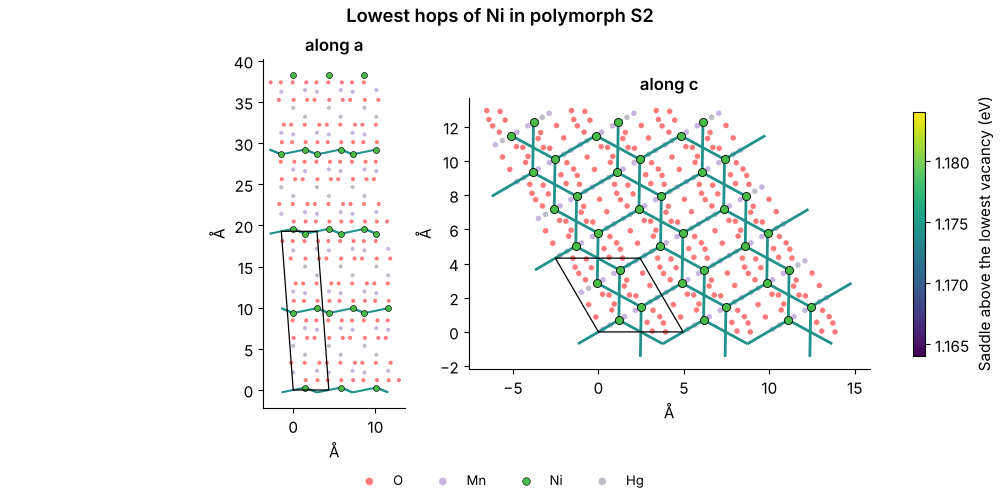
The Ni sites of polymorph S2 (outlined) and the hops between them whose saddles lie at most 1.17 eV above the lowest vacancy, drawn as straight lines and coloured by that height. They cross the crystal within the (0 0 1) planes. The black outline is the smallest cell (a, b, c = 5.00, 5.00, 19.51 Å; α, β, γ = 90°, 97°, 120°), whose axes needn't be the conventional cell's. Hops that overlap in projection may lie at different depths.

A vacancy's strain and charge reach its images, so the limiting hop was found again in 5×4×1 cells (800 sites, 17.3 Å wide). The largest of the changes in a hop's forward barrier, its backward barrier and its saddle's height above the band's lowest point is taken as the error, or 0.01 eV if it's less.

| Hop | The band's energies in the larger box (eV) | Forward and back there (eV) | In the first box (eV) |
| --- | --- | --- | --- |
| 1 | 0.000, 0.131, 0.724, 1.000, 1.179, 1.001, 0.731, 0.138, 0.001 | 1.179, 1.178 | 1.173, 1.173 |

An Ni vacancy crosses the crystal within the (0 0 1) planes over 1.17 ± 0.01 eV. The error is the change in the limiting hop's own barrier in a larger box,
  though a way in more directions may need an earlier row's hop too, and share its error. It leaves out any change in that hop's height above the lowest vacancy, and the potential's own error. No chain of the hops tried crosses it in the third direction.

With no vacancies put in, no diffusion of Ni through the framework was resolved in 40 ps at up to 1900 K.

### Hops of an Hg vacancy

Taking out one Hg ion leaves a cell of charge -2, by the nominal charges, and that was given to the potential. The box was 3×3×1 cells, with 360 sites and a width of 12.8 Å. All energies are differences at one charge. In R-3c the cell's 4 Hg sites are of 1 kind, with 3 distinct hops of up to 6.5 Å. All were calculated. A longer hop, or a way through another element's sites, can be easier, so the barriers below are upper bounds in that respect.

For each hop both ends were relaxed, and a band of seven images between them was relaxed with its highest image climbing to the saddle, until no nudged force was over 0.03 eV/Å. Each band follows, with the moving ion's fractional coordinates. Energies are measured from the lowest point of all the bands, which is the vacancy's lowest form and can lie between two sites. A band can settle on a ridge or fail to converge, so those that failed, and those within 0.25 eV of the highest crossing, were tried twice more from other starts. The lowest is kept.

Hop 1 takes the ion from the site of atom 38 in cell [0 0 0] to that of atom 37. At the highest image its neighbours are O at 2.15, O at 2.19, O at 2.23, O at 2.28, O at 2.51, O at 2.68 Å. The tries that converged had saddles at 0.082, 0.080 and 0.080 eV.

| Path (Å) | x | y | z | Energy (eV) |
| --- | --- | --- | --- | --- |
| 0.00 | 0.257 | 0.121 | 0.271 | 0.000 |
| 0.32 | 0.306 | 0.124 | 0.267 | 0.017 |
| 0.64 | 0.361 | 0.129 | 0.262 | 0.046 |
| 0.96 | 0.418 | 0.136 | 0.258 | 0.067 |
| 1.29 | 0.476 | 0.147 | 0.252 | 0.080 |
| 1.68 | 0.547 | 0.188 | 0.246 | 0.077 |
| 2.05 | 0.614 | 0.246 | 0.240 | 0.055 |
| 2.43 | 0.680 | 0.305 | 0.235 | 0.026 |
| 2.83 | 0.743 | 0.363 | 0.229 | 0.001 |

Hop 2 takes the ion from the site of atom 38 in cell [−1 0 0] to that of atom 38. At the highest image its neighbours are O at 2.14, O at 2.24, O at 2.27, O at 2.32, O at 2.50, O at 2.52 Å.

| Path (Å) | x | y | z | Energy (eV) |
| --- | --- | --- | --- | --- |
| 0.00 | -0.801 | 0.103 | 0.276 | 0.001 |
| 0.87 | -0.717 | 0.080 | 0.267 | 0.391 |
| 1.73 | -0.612 | 0.025 | 0.261 | 1.462 |
| 2.59 | -0.535 | -0.068 | 0.255 | 2.155 |
| 3.43 | -0.460 | -0.152 | 0.252 | 2.276 |
| 4.30 | -0.292 | -0.115 | 0.252 | 2.212 |
| 5.16 | -0.104 | -0.048 | 0.257 | 1.672 |
| 6.03 | 0.070 | 0.032 | 0.266 | 0.556 |
| 6.89 | 0.183 | 0.097 | 0.276 | 0.001 |

Hop 3 takes the ion from the site of atom 40 in cell [0 1 0] to that of atom 39. At the highest image its neighbours are O at 2.27, O at 2.29, O at 2.31, O at 2.32, O at 2.32, O at 2.34 Å.

| Path (Å) | x | y | z | Energy (eV) |
| --- | --- | --- | --- | --- |
| 0.00 | 0.186 | 1.591 | 0.777 | 0.000 |
| 0.90 | 0.215 | 1.495 | 0.767 | 0.609 |
| 1.79 | 0.282 | 1.385 | 0.758 | 1.738 |
| 2.67 | 0.394 | 1.316 | 0.753 | 2.303 |
| 3.57 | 0.503 | 1.257 | 0.750 | 2.342 |
| 4.47 | 0.561 | 1.147 | 0.747 | 2.314 |
| 5.37 | 0.624 | 1.028 | 0.742 | 1.768 |
| 6.26 | 0.726 | 0.949 | 0.733 | 0.631 |
| 7.18 | 0.814 | 0.909 | 0.723 | 0.000 |

A hop's forward barrier is its saddle less its start, and its backward one the saddle less its end. The last column is the furthest that any other atom ends from where it began, which is large when the hop rearranges its surroundings.

| Hop | Length (Å) | Start (eV) | Saddle (eV) | End (eV) | Forward (eV) | Back (eV) | Steps | Others move (Å) |
| --- | --- | --- | --- | --- | --- | --- | --- | --- |
| 1 | 3.08 | 0.000 | 0.080 | 0.001 | 0.080 | 0.079 | 62 | 0.34 |
| 2 | 5.00 | 0.001 | 2.276 | 0.001 | 2.276 | 2.276 | 93 | 0.58 |
| 3 | 5.87 | 0.000 | 2.342 | 0.000 | 2.342 | 2.342 | 47 | 0.41 |

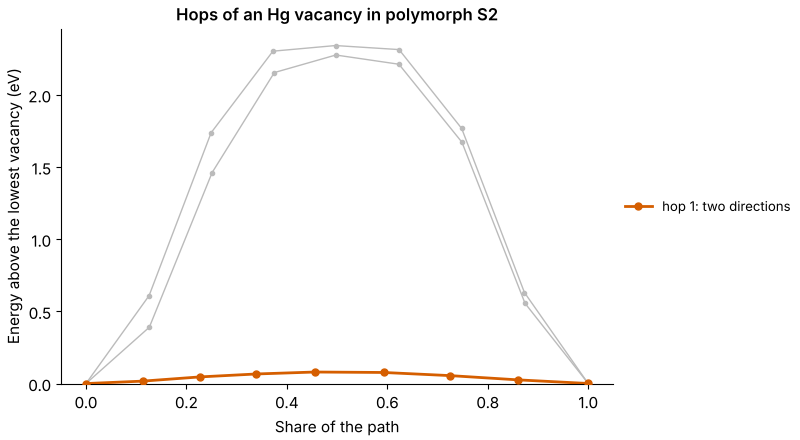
The energy along 3 hops of an Hg vacancy in polymorph S2, with a point for each image of the band. The coloured ones are those that first open a way across the crystal.

The ends also give a vacancy's energy on each kind of site. Where the lowest and highest differ, the vacancy can relax in more than one way.

| Atoms | Lowest end (eV) | Highest end (eV) |
| --- | --- | --- |
| 37, 38, 39 and 40 | 0.000 | 0.001 |

An easy hop may only rattle a vacancy between two sites. So the hops and their copies under the symmetry were added in order of their saddles, until they joined a site to its own image in another cell. That saddle, measured from the lowest vacancy, is the barrier to crossing the crystal.

| Crosses | Barrier (eV) | Set by hop |
| --- | --- | --- |
| within the (0 0 1) planes | 0.080 | 1 |

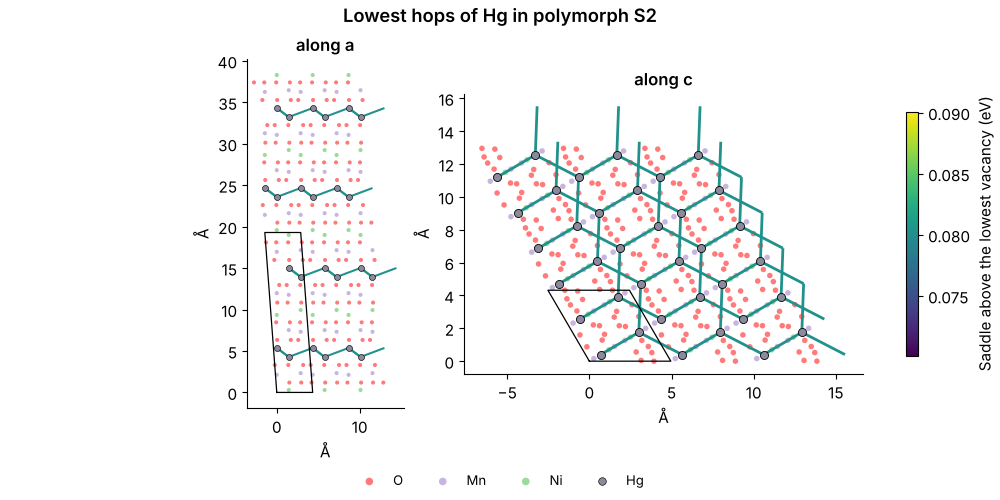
The Hg sites of polymorph S2 (outlined) and the hops between them whose saddles lie at most 0.08 eV above the lowest vacancy, drawn as straight lines and coloured by that height. They cross the crystal within the (0 0 1) planes. The black outline is the smallest cell (a, b, c = 5.00, 5.00, 19.51 Å; α, β, γ = 90°, 97°, 120°), whose axes needn't be the conventional cell's. Hops that overlap in projection may lie at different depths.

A vacancy's strain and charge reach its images, so the limiting hop was found again in 5×4×1 cells (800 sites, 17.3 Å wide). The largest of the changes in a hop's forward barrier, its backward barrier and its saddle's height above the band's lowest point is taken as the error, or 0.01 eV if it's less.

| Hop | The band's energies in the larger box (eV) | Forward and back there (eV) | In the first box (eV) |
| --- | --- | --- | --- |
| 1 | 0.000, 0.006, 0.029, 0.046, 0.061, 0.064, 0.048, 0.022, -0.003 | 0.064, 0.067 | 0.080, 0.079 |

An Hg vacancy crosses the crystal within the (0 0 1) planes over 0.08 ± 0.02 eV. The error is the change in the limiting hop's own barrier in a larger box,
  though a way in more directions may need an earlier row's hop too, and share its error. It leaves out any change in that hop's height above the lowest vacancy, and the potential's own error. No chain of the hops tried crosses it in the third direction.

With no vacancies put in, no diffusion of Hg through the framework was resolved in 40 ps at up to 1900 K.

### Diffusion of O with vacancies

A perfect crystal this small has no vacancies, so 4 of its 216 O ions were taken out, the first at random and the rest far from it, and the cell was given a charge of +8. That stands for a doped sample whose dopants don't trap the vacancies. Each run had the lattice of the perfect crystal at its temperature, settled for 10 ps and was followed for 120 ps. D is a sixth of the slope of the mean squared displacement, between a tenth and four tenths of the run, with an error from resampling the ions. A hop is a move of over 1.8 Å in 2 ps. A run counts if under a tenth of the other atoms ended over 2 Å from where they began, and either D is over three times its error with ten ions beyond 2 Å, or over twice its error with five beyond 6 Å.

| Time (ps) | 1330 K (Å²) | 1470 K (Å²) | 1620 K (Å²) | 1760 K (Å²) | 1900 K (Å²) |
| --- | --- | --- | --- | --- | --- |
| 0.1 | 0.156 | 0.177 | 0.206 | 0.236 | 0.280 |
| 0.2 | 0.164 | 0.187 | 0.220 | 0.253 | 0.314 |
| 0.3 | 0.172 | 0.193 | 0.226 | 0.263 | 0.332 |
| 0.6 | 0.184 | 0.211 | 0.250 | 0.295 | 0.379 |
| 1.1 | 0.179 | 0.222 | 0.272 | 0.326 | 0.453 |
| 2.0 | 0.183 | 0.209 | 0.257 | 0.319 | 0.485 |
| 3.6 | 0.187 | 0.221 | 0.272 | 0.362 | 0.528 |
| 6.6 | 0.189 | 0.237 | 0.292 | 0.419 | 0.622 |
| 12.0 | 0.205 | 0.256 | 0.323 | 0.485 | 0.711 |
| 18.0 | 0.220 | 0.273 | 0.351 | 0.578 | 0.846 |
| 24.0 | 0.224 | 0.292 | 0.364 | 0.627 | 0.933 |
| 30.0 | 0.241 | 0.278 | 0.435 | 0.699 | 0.962 |
| 36.0 | 0.270 | 0.294 | 0.430 | 0.774 | 1.003 |
| 42.0 | 0.292 | 0.308 | 0.509 | 0.829 | 1.018 |
| 48.0 | 0.301 | 0.307 | 0.513 | 0.884 | 1.118 |

| T (K) | Hops | Ions beyond 2 Å | Beyond 6 Å | Other atoms moved (%) | D (cm²/s) |
| --- | --- | --- | --- | --- | --- |
| 1330 | 9 | 9 | 0 | 0 | not resolved |
| 1470 | 17 | 6 | 0 | 3 | not resolved |
| 1620 | 24 | 10 | 0 | 14 | not given |
| 1760 | 64 | 43 | 0 | 16 | not given |
| 1900 | 72 | 40 | 1 | 34 | not given |

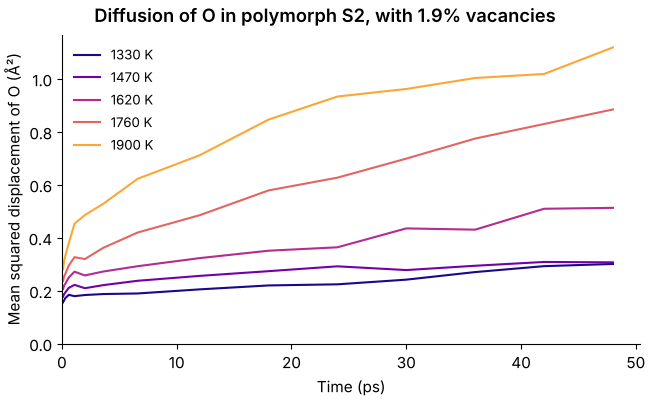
The mean squared displacement of O in polymorph S2 with 1.9% of its sites empty.

With 4 vacancies on 216 O sites (1.9%), no run gave a diffusion coefficient. At 1330 and 1470 K too little motion was seen in 120 ps. At 1620, 1760 and 1900 K a tenth or more of the other atoms moved too. The number of vacancies was chosen and not calculated, and an undoped crystal would usually have far fewer and conduct less.

In the runs with vacancies the potential warned, for 8% of the configurations, that its answers are less reliable.

## Field gradients and hyperfine fields at the nuclei of Mn2NiHgO6, polymorph S2

A nucleus with a spin above 1/2 isn't spherical, so its energy depends on its direction in the gradient of the electric field at its site. That gradient is a traceless tensor, zero at a cubic site, and comes mostly from the atom's own p and d electrons close to the nucleus. It is therefore a sensitive mark of how a site is bonded. Its principal values are ordered so that |Vxx| ≤ |Vyy| ≤ |Vzz|, and it is described by Vzz and the asymmetry η = |Vxx − Vyy|/|Vzz|. The sign of Vzz means little where η is near 1.

VASP finds the tensor from the all-electron density that the PAW method rebuilds inside each atom. The structures are held as they were relaxed in r²SCAN+rVV10, and the dispersion term, which hardly touches the density, is left out here. Each run is made in r²SCAN+U and again in LAK, a meta-GGA of another design, and the difference is the error bar. Each functional has its own zero of total energy, so the two energies can't be compared. The bar shows how far a value hangs on the functional, and leaves out the error of the structure, vibrations and spin–orbit coupling. Like atoms' values are averaged. A gradient under 0.005×10²¹ V/m² is within the numerical noise, and gets no η or coupling. 

The coupling C_Q = eQVzz/h sets the levels of H = h C_Q [3Iz² − I(I + 1) + η(Ix² − Iy²)]/(4I(2I − 1)), whose transitions in no magnetic field are the lines of quadrupole resonance. Nuclear constants, which are inputs: ¹⁷O, spin 5/2, Q = -25.6 mb; ⁵⁵Mn, spin 5/2, Q = 330 mb; ⁶¹Ni, spin 3/2, Q = 162 mb; ²⁰¹Hg, spin 3/2, Q = 387 mb.

In a magnet, the spin density at and around a nucleus gives it a field. The contact part has a share from the valence electrons and one from the core, which their exchange polarises. VASP estimates the core's share afterwards, and in PBE whatever the valence's functional. The field at an ion with a large moment also hangs strongly on how exchange is treated, so it is far less sure than the change between two meta-GGAs says. The core here is only what the PAW file freezes, so a semicore s shell that the file treats as valence counts in the valence share. The two shares have opposite signs at an ion with a large moment. The dipolar part, from the spin density round the nucleus, is a traceless tensor, of which the principal value of largest size is given. The orbital part is left out.

Polymorph S2 has the space group R-3c and 40 atoms in its cell.

Spins in S2 are parallel (ferromagnetic), the lowest order found in this cell; in MnNiO3 are parallel (ferromagnetic), as relaxed, which need not be the lowest order; in Mn3Hg2O8 are parallel (ferromagnetic), as relaxed, which need not be the lowest order. U − J is 1.8 eV on Mn (set by HSE06's moment) and 3.2 eV on Ni (set by HSE06's moment), in r²SCAN and LAK alike. The orbitals' filling isn't controlled, so a shell that can be filled in several ways need not be in the lowest, or in the same one in every run.

For reference, MnNiO3, Mn3Hg2O8 and HgO are relaxed in the same way and put through the same calculation. They made up the lowest mixture of competing phases at 0 K in the learned potential of the structure search. DFT may favour another mixture, so a sample that split could hold other phases, with other spectra.

### Mn2NiHgO6, polymorph S2

Within 0.02 Å its space group is R-3c, and its cell of 40 atoms has these vectors in Å, which fix x, y and z: a₁ = (-4.9983, 0.0000, 0.0000); a₂ = (2.4992, -4.3287, 0.0000); a₃ = (2.4992, 1.4429, 19.4191). Each atom's number in VASP's tables for this cell (a supercell has its own), its site and its fractional coordinates are:

```
  1 O1    0.06998 0.70053 0.06076
  2 O1    0.06998 0.86944 0.56076
  3 O1    0.69131 0.20053 0.56076
  4 O1    0.63977 0.63056 0.93924
  5 O1    0.93002 0.29947 0.93924
  6 O1    0.36023 0.49078 0.56076
  7 O2    0.38113 0.88000 0.66990
  8 O2    0.83123 0.62000 0.83010
  9 O2    0.21009 0.21123 0.83010
 10 O2    0.78991 0.50114 0.66990
 11 O2    0.16877 0.28877 0.66990
 12 O2    0.61887 0.99886 0.83010
 13 O1    0.93002 0.13056 0.43924
 14 O1    0.69131 0.99078 0.06076
 15 O1    0.36023 0.36944 0.06076
 16 O1    0.30869 0.79947 0.43924
 17 O1    0.63977 0.50922 0.43924
 18 O1    0.30869 0.00922 0.93924
 19 O2    0.16877 0.38000 0.16990
 20 O2    0.61887 0.12000 0.33010
 21 O2    0.21009 0.49886 0.33010
 22 O2    0.78991 0.78877 0.16990
 23 O2    0.38113 0.00114 0.16990
 24 O2    0.83123 0.71123 0.33010
 25 Mn1   0.92668 0.96334 0.89003
 26 Mn1   0.07332 0.53666 0.60997
 27 Mn2   0.41313 0.20657 0.61970
 28 Mn2   0.58687 0.29343 0.88030
 29 Mn1   0.92668 0.46334 0.39003
 30 Mn1   0.07332 0.03666 0.10997
 31 Mn2   0.41313 0.70657 0.11970
 32 Mn2   0.58687 0.79343 0.38030
 33 Ni1   0.32401 0.66201 0.98602
 34 Ni1   0.67599 0.83799 0.51398
 35 Ni1   0.32401 0.16201 0.48602
 36 Ni1   0.67599 0.33799 0.01398
 37 Hg1   0.81531 0.90765 0.72296
 38 Hg1   0.18469 0.59235 0.77704
 39 Hg1   0.81531 0.40765 0.22296
 40 Hg1   0.18469 0.09235 0.27704
```

| Site | Atoms in the cell | Neighbours (within 1.2 times either atom's nearest, as they are or scaled by covalent radii, with no atom but hydrogen between; a cation among anions lists only those) |
| --- | --- | --- |
| O1 | 12 | 2 Mn at 1.93 Å; 2 Ni at 1.99–2.13 Å |
| O2 | 12 | 2 Mn at 1.85–1.90 Å; 2 Hg at 2.22–2.56 Å |
| Mn1 | 4 | 6 O at 1.90–1.93 Å |
| Mn2 | 4 | 6 O at 1.85–1.93 Å |
| Ni1 | 4 | 6 O at 1.99–2.13 Å |
| Hg1 | 4 | 6 O at 2.22–2.56 Å |

The main run is in r²SCAN+U, on a 6×5×2 mesh of k-points. Its settings, its last cycles and its gradients are:

```
ENCUT = 600
LASPH = True
EDIFF = 8e-06
ISMEAR = 0
SIGMA = 0.03
ISPIN = 2
LDAU = True
LDAUL = -1 2 2 -1
LDAUU = 0.0 1.8 3.2 0.0
METAGGA = R2SCAN
LEFG = True
LHYPERFINE = True
NGYROMAG = 1 1 1 1

       N       E                     dE             d eps       ncg     rms          rms(c)
DAV:  22    -0.571195688813E+03   -0.27950E-04   -0.13912E-04 38456   0.152E-01    0.192E-02
DAV:  23    -0.571195702805E+03   -0.13992E-04   -0.59707E-05 34216   0.977E-02    0.118E-02
DAV:  24    -0.571195708137E+03   -0.53317E-05   -0.27130E-05 31040   0.727E-02
   1 F= -.57119571E+03 E0= -.57119571E+03  d E =-.297603-109  mag=    31.9999

Electric field gradients (V/A^2)
---------------------------------------------------------------------
 ion       V_xx      V_yy      V_zz      V_xy      V_xz      V_yz
---------------------------------------------------------------------
   1      24.538   -18.617    -5.921   -29.424   -12.408   -46.940
   2     -33.282    39.204    -5.922     3.959   -46.856    12.727
   3      24.537   -18.619    -5.918    29.397    12.412   -46.942
   4     -33.283    39.204    -5.922    -3.986    46.861    12.726
   5      24.538   -18.617    -5.921   -29.424   -12.408   -46.940
   6      17.659   -11.738    -5.922   -33.396    34.449    34.220
   7     -34.518    20.149    14.369     0.214   -53.296     0.691
   8     -34.516    20.146    14.371    -0.228    53.296     0.692
   9       6.304   -20.669    14.365    23.782   -27.245    45.813
  10       6.682   -21.053    14.371    23.558    26.050   -46.499
  11       6.304   -20.674    14.370   -23.795    27.248    45.814
  12       6.681   -21.055    14.374   -23.576   -26.051   -46.501
  13     -33.282    39.204    -5.922     3.959   -46.856    12.727
  14      17.658   -11.738    -5.919    33.370   -34.448    34.220
  15     -33.283    39.204    -5.922    -3.986    46.861    12.726
  16      24.537   -18.619    -5.918    29.397    12.412   -46.942
  17      17.659   -11.738    -5.922   -33.396    34.449    34.220
  18      17.658   -11.738    -5.919    33.370   -34.448    34.220
  19     -34.516    20.146    14.371    -0.228    53.296     0.692
  20     -34.518    20.149    14.369     0.214   -53.296     0.691
  21       6.682   -21.053    14.371    23.558    26.050   -46.499
  22       6.304   -20.669    14.365    23.782   -27.245    45.813
  23       6.681   -21.055    14.374   -23.576   -26.051   -46.501
  24       6.304   -20.674    14.370   -23.795    27.248    45.814
  25      -2.500    -2.491     4.990     0.008    -0.001    -0.001
  26      -2.499    -2.491     4.990     0.008    -0.001    -0.001
  27      -4.293    -4.284     8.578     0.002     0.000    -0.000
  28      -4.290    -4.288     8.578     0.005    -0.001    -0.001
  29      -2.499    -2.491     4.990     0.008    -0.001    -0.001
  30      -2.500    -2.491     4.990     0.008    -0.001    -0.001
  31      -4.290    -4.288     8.578     0.005    -0.001    -0.001
  32      -4.293    -4.284     8.578     0.002     0.000    -0.000
  33      -0.346    -0.348     0.694    -0.000    -0.000     0.001
  34      -0.345    -0.346     0.691    -0.004     0.000     0.001
  35      -0.345    -0.346     0.691    -0.004     0.000     0.001
  36      -0.346    -0.348     0.694    -0.000    -0.000     0.001
  37     -31.429   -31.430    62.858     0.002    -0.000    -0.001
  38     -31.430   -31.428    62.857     0.000     0.000    -0.000
  39     -31.430   -31.428    62.857     0.000     0.000    -0.000
  40     -31.429   -31.430    62.858     0.002    -0.000    -0.001
```

For an error bar it is repeated in LAK+U, on a 6×5×2 mesh of k-points. Its settings, its last cycles and its gradients are:

```
ENCUT = 600
LASPH = True
EDIFF = 8e-06
ISMEAR = 0
SIGMA = 0.03
ISPIN = 2
LDAU = True
LDAUL = -1 2 2 -1
LDAUU = 0.0 1.8 3.2 0.0
METAGGA = LAK
LEFG = True
LHYPERFINE = True
NGYROMAG = 1 1 1 1

       N       E                     dE             d eps       ncg     rms          rms(c)
DAV:  25     0.949157499179E+02   -0.24369E-04   -0.14470E-05 29464   0.742E-02    0.763E-03
DAV:  26     0.949157271918E+02   -0.22726E-04   -0.79638E-06 27384   0.794E-02    0.275E-03
DAV:  27     0.949157263214E+02   -0.87040E-06   -0.78036E-06 25768   0.408E-02
   1 F= 0.94915726E+02 E0= 0.94915726E+02  d E =-.165316E-81  mag=    32.0001

Electric field gradients (V/A^2)
---------------------------------------------------------------------
 ion       V_xx      V_yy      V_zz      V_xy      V_xz      V_yz
---------------------------------------------------------------------
   1      24.061   -17.819    -6.242   -29.292   -12.335   -45.014
   2     -32.694    38.936    -6.242     3.475   -45.151    11.827
   3      24.060   -17.821    -6.239    29.271    12.338   -45.016
   4     -32.695    38.938    -6.243    -3.497    45.155    11.826
   5      24.061   -17.819    -6.242   -29.292   -12.335   -45.014
   6      18.024   -11.781    -6.243   -32.778    32.817    33.193
   7     -34.882    20.679    14.203    -0.294   -50.484    -0.345
   8     -34.881    20.676    14.205     0.283    50.484    -0.345
   9       7.049   -21.250    14.200    23.915   -24.942    43.896
  10       6.546   -20.751    14.205    24.201    25.542   -43.546
  11       7.050   -21.254    14.204   -23.925    24.944    43.896
  12       6.544   -20.752    14.208   -24.215   -25.542   -43.548
  13     -32.694    38.936    -6.242     3.475   -45.151    11.827
  14      18.023   -11.783    -6.240    32.757   -32.817    33.193
  15     -32.695    38.938    -6.243    -3.497    45.155    11.826
  16      24.060   -17.821    -6.239    29.271    12.338   -45.016
  17      18.024   -11.781    -6.243   -32.778    32.817    33.193
  18      18.023   -11.783    -6.240    32.757   -32.817    33.193
  19     -34.881    20.676    14.205     0.283    50.484    -0.345
  20     -34.882    20.679    14.203    -0.294   -50.484    -0.345
  21       6.546   -20.751    14.205    24.201    25.542   -43.546
  22       7.049   -21.250    14.200    23.915   -24.942    43.896
  23       6.544   -20.752    14.208   -24.215   -25.542   -43.548
  24       7.050   -21.254    14.204   -23.925    24.944    43.896
  25      -2.338    -2.328     4.666     0.009    -0.001    -0.001
  26      -2.337    -2.328     4.665     0.009    -0.002    -0.001
  27      -4.165    -4.156     8.321     0.002     0.000    -0.001
  28      -4.162    -4.160     8.322     0.005    -0.001    -0.001
  29      -2.337    -2.328     4.665     0.009    -0.002    -0.001
  30      -2.338    -2.328     4.666     0.009    -0.001    -0.001
  31      -4.162    -4.160     8.322     0.005    -0.001    -0.001
  32      -4.165    -4.156     8.321     0.002     0.000    -0.001
  33      -0.769    -0.770     1.539    -0.000    -0.000     0.000
  34      -0.768    -0.768     1.537    -0.003     0.001     0.001
  35      -0.768    -0.768     1.537    -0.003     0.001     0.001
  36      -0.769    -0.770     1.539    -0.000    -0.000     0.000
  37     -29.434   -29.436    58.870     0.002    -0.000    -0.000
  38     -29.435   -29.434    58.869    -0.000     0.000     0.000
  39     -29.435   -29.434    58.869    -0.000     0.000     0.000
  40     -29.434   -29.436    58.870     0.002    -0.000    -0.000
```

In r²SCAN, every nucleus was given a gyromagnetic ratio of 1 MHz/T, so a coupling in MHz, times half of the cell's moment of 32.000 μB, is a field in tesla.

```
Fermi contact (isotropic) hyperfine coupling parameter (MHz)
 -------------------------------------------------------------
  ion      A_pw      A_1PS     A_1AE     A_1c      A_tot
 -------------------------------------------------------------
   1       0.055     0.054     0.570    -0.025     0.570
   2       0.055     0.054     0.570    -0.025     0.570
   3       0.055     0.054     0.570    -0.025     0.570
   4       0.055     0.054     0.570    -0.025     0.570
   5       0.055     0.054     0.570    -0.025     0.570
   6       0.055     0.054     0.570    -0.025     0.570
   7      -0.007    -0.007     0.147     0.017     0.147
   8      -0.007    -0.007     0.147     0.017     0.147
   9      -0.007    -0.007     0.147     0.017     0.147
  10      -0.007    -0.007     0.147     0.017     0.147
  11      -0.007    -0.007     0.147     0.017     0.147
  12      -0.007    -0.007     0.147     0.017     0.147
  13       0.055     0.054     0.570    -0.025     0.570
  14       0.055     0.054     0.570    -0.025     0.570
  15       0.055     0.054     0.570    -0.025     0.570
  16       0.055     0.054     0.570    -0.025     0.570
  17       0.055     0.054     0.570    -0.025     0.570
  18       0.055     0.054     0.570    -0.025     0.570
  19      -0.007    -0.007     0.147     0.017     0.147
  20      -0.007    -0.007     0.147     0.017     0.147
  21      -0.007    -0.007     0.147     0.017     0.147
  22      -0.007    -0.007     0.147     0.017     0.147
  23      -0.007    -0.007     0.147     0.017     0.147
  24      -0.007    -0.007     0.147     0.017     0.147
  25       2.600     2.599     3.558    -4.362     3.559
  26       2.600     2.599     3.558    -4.362     3.559
  27       2.530     2.528     3.440    -4.244     3.441
  28       2.530     2.528     3.440    -4.244     3.441
  29       2.600     2.599     3.558    -4.362     3.559
  30       2.600     2.599     3.558    -4.362     3.559
  31       2.530     2.528     3.440    -4.244     3.441
  32       2.530     2.528     3.440    -4.244     3.441
  33       2.108     2.109     2.543    -3.377     2.542
  34       2.108     2.109     2.543    -3.377     2.542
  35       2.108     2.109     2.543    -3.377     2.542
  36       2.108     2.109     2.543    -3.377     2.542
  37       0.001     0.001     8.392     0.035     8.392
  38       0.001     0.001     8.392     0.035     8.392
  39       0.001     0.001     8.392     0.035     8.392
  40       0.001     0.001     8.392     0.035     8.392

Dipolar hyperfine coupling parameters (MHz)
 ---------------------------------------------------------------------
  ion      A_xx      A_yy      A_zz      A_xy      A_xz      A_yz
 ---------------------------------------------------------------------
   1      -0.031     0.036    -0.005     0.144     0.078     0.035
   2       0.144    -0.139    -0.005     0.043     0.069     0.050
   3      -0.031     0.036    -0.005    -0.144    -0.078     0.035
   4       0.144    -0.139    -0.005    -0.043    -0.069     0.050
   5      -0.031     0.036    -0.005     0.144     0.078     0.035
   6      -0.106     0.111    -0.005     0.101     0.009    -0.085
   7       0.124    -0.097    -0.027     0.014     0.046     0.019
   8       0.124    -0.097    -0.027    -0.014    -0.046     0.019
   9      -0.054     0.081    -0.027    -0.089     0.006    -0.050
  10      -0.030     0.057    -0.027    -0.103    -0.040     0.030
  11      -0.054     0.081    -0.027     0.089    -0.006    -0.050
  12      -0.030     0.057    -0.027     0.103     0.040     0.030
  13       0.144    -0.139    -0.005     0.043     0.069     0.050
  14      -0.106     0.111    -0.005    -0.101    -0.009    -0.085
  15       0.144    -0.139    -0.005    -0.043    -0.069     0.050
  16      -0.031     0.036    -0.005    -0.144    -0.078     0.035
  17      -0.106     0.111    -0.005     0.101     0.009    -0.085
  18      -0.106     0.111    -0.005    -0.101    -0.009    -0.085
  19       0.124    -0.097    -0.027    -0.014    -0.046     0.019
  20       0.124    -0.097    -0.027     0.014     0.046     0.019
  21      -0.030     0.057    -0.027    -0.103    -0.040     0.030
  22      -0.054     0.081    -0.027    -0.089     0.006    -0.050
  23      -0.030     0.057    -0.027     0.103     0.040     0.030
  24      -0.054     0.081    -0.027     0.089    -0.006    -0.050
  25       0.018     0.018    -0.037     0.000    -0.000    -0.000
  26       0.018     0.018    -0.037     0.000    -0.000    -0.000
  27       0.006     0.006    -0.013     0.000    -0.000    -0.000
  28       0.006     0.006    -0.013     0.000    -0.000    -0.000
  29       0.018     0.018    -0.037     0.000    -0.000    -0.000
  30       0.018     0.018    -0.037     0.000    -0.000    -0.000
  31       0.006     0.006    -0.013     0.000    -0.000    -0.000
  32       0.006     0.006    -0.013     0.000    -0.000    -0.000
  33       0.018     0.018    -0.035     0.000    -0.000    -0.000
  34       0.018     0.018    -0.035     0.000     0.000    -0.000
  35       0.018     0.018    -0.035     0.000     0.000    -0.000
  36       0.018     0.018    -0.035     0.000    -0.000    -0.000
  37      -0.012    -0.012     0.025    -0.000     0.000     0.000
  38      -0.012    -0.012     0.025     0.000     0.000     0.000
  39      -0.012    -0.012     0.025     0.000     0.000     0.000
  40      -0.012    -0.012     0.025    -0.000     0.000     0.000
```

In LAK, every nucleus was given a gyromagnetic ratio of 1 MHz/T, so a coupling in MHz, times half of the cell's moment of 32.000 μB, is a field in tesla.

```
Fermi contact (isotropic) hyperfine coupling parameter (MHz)
 -------------------------------------------------------------
  ion      A_pw      A_1PS     A_1AE     A_1c      A_tot
 -------------------------------------------------------------
   1       0.050     0.050     0.582    -0.020     0.582
   2       0.050     0.050     0.582    -0.020     0.582
   3       0.050     0.050     0.582    -0.020     0.582
   4       0.050     0.050     0.582    -0.020     0.582
   5       0.050     0.050     0.582    -0.020     0.582
   6       0.050     0.050     0.582    -0.020     0.582
   7      -0.013    -0.012     0.145     0.023     0.145
   8      -0.013    -0.012     0.145     0.023     0.145
   9      -0.013    -0.012     0.145     0.023     0.145
  10      -0.013    -0.012     0.145     0.023     0.145
  11      -0.013    -0.012     0.145     0.023     0.145
  12      -0.013    -0.012     0.145     0.023     0.145
  13       0.050     0.050     0.582    -0.020     0.582
  14       0.050     0.050     0.582    -0.020     0.582
  15       0.050     0.050     0.582    -0.020     0.582
  16       0.050     0.050     0.582    -0.020     0.582
  17       0.050     0.050     0.582    -0.020     0.582
  18       0.050     0.050     0.582    -0.020     0.582
  19      -0.013    -0.012     0.145     0.023     0.145
  20      -0.013    -0.012     0.145     0.023     0.145
  21      -0.013    -0.012     0.145     0.023     0.145
  22      -0.013    -0.012     0.145     0.023     0.145
  23      -0.013    -0.012     0.145     0.023     0.145
  24      -0.013    -0.012     0.145     0.023     0.145
  25       2.659     2.655     4.113    -4.437     4.117
  26       2.659     2.655     4.113    -4.437     4.117
  27       2.593     2.589     4.002    -4.324     4.007
  28       2.593     2.589     4.002    -4.324     4.007
  29       2.659     2.655     4.113    -4.437     4.117
  30       2.659     2.655     4.113    -4.437     4.117
  31       2.593     2.589     4.002    -4.324     4.007
  32       2.593     2.589     4.002    -4.324     4.007
  33       2.146     2.146     2.140    -3.448     2.140
  34       2.146     2.146     2.140    -3.448     2.140
  35       2.146     2.146     2.140    -3.448     2.140
  36       2.146     2.146     2.140    -3.448     2.140
  37      -0.000    -0.000     8.329     0.034     8.329
  38      -0.000    -0.000     8.329     0.034     8.329
  39      -0.000    -0.000     8.329     0.034     8.329
  40      -0.000    -0.000     8.329     0.034     8.329

Dipolar hyperfine coupling parameters (MHz)
 ---------------------------------------------------------------------
  ion      A_xx      A_yy      A_zz      A_xy      A_xz      A_yz
 ---------------------------------------------------------------------
   1      -0.027     0.035    -0.009     0.138     0.075     0.033
   2       0.140    -0.131    -0.009     0.042     0.066     0.049
   3      -0.027     0.035    -0.009    -0.138    -0.075     0.033
   4       0.140    -0.131    -0.009    -0.042    -0.066     0.049
   5      -0.027     0.035    -0.009     0.138     0.075     0.033
   6      -0.100     0.109    -0.009     0.096     0.009    -0.082
   7       0.120    -0.094    -0.027     0.013     0.045     0.018
   8       0.120    -0.094    -0.027    -0.013    -0.045     0.018
   9      -0.052     0.078    -0.027    -0.086     0.007    -0.049
  10      -0.029     0.055    -0.027    -0.099    -0.039     0.030
  11      -0.052     0.078    -0.027     0.086    -0.007    -0.049
  12      -0.029     0.055    -0.027     0.099     0.039     0.030
  13       0.140    -0.131    -0.009     0.042     0.066     0.049
  14      -0.100     0.109    -0.009    -0.096    -0.009    -0.082
  15       0.140    -0.131    -0.009    -0.042    -0.066     0.049
  16      -0.027     0.035    -0.009    -0.138    -0.075     0.033
  17      -0.100     0.109    -0.009     0.096     0.009    -0.082
  18      -0.100     0.109    -0.009    -0.096    -0.009    -0.082
  19       0.120    -0.094    -0.027    -0.013    -0.045     0.018
  20       0.120    -0.094    -0.027     0.013     0.045     0.018
  21      -0.029     0.055    -0.027    -0.099    -0.039     0.030
  22      -0.052     0.078    -0.027    -0.086     0.007    -0.049
  23      -0.029     0.055    -0.027     0.099     0.039     0.030
  24      -0.052     0.078    -0.027     0.086    -0.007    -0.049
  25       0.018     0.018    -0.037     0.000    -0.000    -0.000
  26       0.018     0.018    -0.037     0.000    -0.000    -0.000
  27       0.007     0.007    -0.014     0.000    -0.000    -0.000
  28       0.007     0.007    -0.014     0.000    -0.000    -0.000
  29       0.018     0.018    -0.037     0.000    -0.000    -0.000
  30       0.018     0.018    -0.037     0.000    -0.000    -0.000
  31       0.007     0.007    -0.014     0.000    -0.000    -0.000
  32       0.007     0.007    -0.014     0.000    -0.000    -0.000
  33       0.017     0.017    -0.035     0.000    -0.000    -0.000
  34       0.017     0.017    -0.035    -0.000     0.000     0.000
  35       0.017     0.017    -0.035    -0.000     0.000     0.000
  36       0.017     0.017    -0.035     0.000    -0.000    -0.000
  37      -0.014    -0.014     0.027    -0.000    -0.000    -0.000
  38      -0.014    -0.014     0.027    -0.000    -0.000    -0.000
  39      -0.014    -0.014     0.027    -0.000    -0.000    -0.000
  40      -0.014    -0.014     0.027    -0.000    -0.000    -0.000
```

At Hg1, atom 37 of the table, the tensor's principal values are -31.43, -31.43 and 62.86 V/Å². As 1 V/Å² is 10²⁰ V/m², Vzz = 6.286×10²¹ V/m², and η = |-3.143 − (-3.143)|/6.286 = 0.00. Its coupling is C_Q = eQVzz/h = 0.02418 × (387) × (6.286) = 58.820 MHz.

| Site | Atoms | Vzz (10²¹ V/m²) | η |
| --- | --- | --- | --- |
| O1 | 12 | -6.950 ± 0.206 | 0.27 ± 0.01 |
| O2 | 12 | -6.872 ± 0.224 | 0.41 ± 0.04 |
| Mn1 | 4 | +0.499 ± 0.032 | 0.00 ± <0.01 |
| Mn2 | 4 | +0.858 ± 0.026 | 0.00 ± <0.01 |
| Ni1 | 4 | +0.069 ± 0.085 | 0.01 ± <0.01 |
| Hg1 | 4 | +6.286 ± 0.399 | 0.00 ± <0.01 |

| Site | Nucleus | C_Q (MHz) | Lines with no applied or hyperfine field (MHz) |
| --- | --- | --- | --- |
| O1 | ¹⁷O | +4.30 ± 0.13 | 0.70, 1.27 |
| O2 | ¹⁷O | +4.25 ± 0.14 | 0.75, 1.24 |
| Mn1 | ⁵⁵Mn | +3.98 ± 0.26 | 0.60, 1.19 |
| Mn2 | ⁵⁵Mn | +6.84 ± 0.20 | 1.03, 2.05 |
| Ni1 | ⁶¹Ni | +0.271 ± 0.331 | 0.136 |
| Hg1 | ²⁰¹Hg | +58.8 ± 3.7 | 29.4 |

A contact field is the valence coupling A_tot and the core's A_1c together. The table's values are r²SCAN's, but for its last column. At Mn1 the field is (3.559 + (-4.362)) × 16.000 = -12.85 T. A negative field opposes the cell's net magnetic moment. Moments are those inside a sphere round each atom.

| Site | Moment (μB) | Valence part (T) | Core part (T) | Contact field (T) | Largest dipolar part (T) | Contact field in LAK (T) |
| --- | --- | --- | --- | --- | --- | --- |
| O1 | +0.042 | +9.12 | -0.40 | +8.72 ± 0.27 | +2.91 | +8.99 |
| O2 | -0.015 | +2.35 | +0.27 | +2.62 ± 0.06 | +2.22 | +2.69 |
| Mn1 | +2.674 | +56.94 | -69.79 | -12.85 ± 7.73 | -0.59 | -5.12 |
| Mn2 | +2.599 | +55.06 | -67.90 | -12.85 ± 7.78 | -0.21 | -5.07 |
| Ni1 | +1.702 | +40.67 | -54.03 | -13.36 ± 7.57 | -0.56 | -20.93 |
| Hg1 | +0.013 | +134.27 | +0.56 | +134.83 ± 1.02 | +0.40 | +133.81 |

### MnNiO3, a competing phase

Within 0.02 Å its space group is R-3, and its cell of 10 atoms has these vectors in Å, which fix x, y and z: a₁ = (-2.4503, 4.2441, 0.0000); a₂ = (2.4503, 4.2441, 0.0000); a₃ = (-2.4503, -1.4147, -4.5149). Each atom's number in VASP's tables for this cell (a supercell has its own), its site and its fractional coordinates are:

```
  1 O1    0.94622 0.49245 0.26419
  2 O1    0.22827 0.82551 0.26419
  3 O1    0.56133 0.21041 0.26419
  4 O1    0.05378 0.50754 0.73581
  5 O1    0.43868 0.78959 0.73581
  6 O1    0.77173 0.17449 0.73581
  7 Mn1   0.15723 0.68554 0.52832
  8 Mn1   0.84277 0.31446 0.47169
  9 Ni1   0.35305 0.29390 0.94084
 10 Ni1   0.64695 0.70610 0.05916
```

| Site | Atoms in the cell | Neighbours (within 1.2 times either atom's nearest, as they are or scaled by covalent radii, with no atom but hydrogen between; a cation among anions lists only those) |
| --- | --- | --- |
| O1 | 6 | 2 Mn at 1.89–1.92 Å; 2 Ni at 1.99–2.10 Å |
| Mn1 | 2 | 6 O at 1.89–1.92 Å |
| Ni1 | 2 | 6 O at 1.99–2.10 Å |

The main run is in r²SCAN+U, on a 6×7×5 mesh of k-points. Its settings, its last cycles and its gradients are:

```
ENCUT = 600
LASPH = True
EDIFF = 2e-06
ISMEAR = 0
SIGMA = 0.03
ISPIN = 2
LDAU = True
LDAUL = -1 2 2
LDAUU = 0.0 1.8 3.2
METAGGA = R2SCAN
LEFG = True
LHYPERFINE = True
NGYROMAG = 1 1 1

       N       E                     dE             d eps       ncg     rms          rms(c)
DAV:  22    -0.107333333623E+03    0.13601E-04   -0.11742E-05 26328   0.152E-01    0.379E-03
DAV:  23    -0.107333331252E+03    0.23717E-05   -0.19206E-05 34984   0.617E-02    0.318E-03
DAV:  24    -0.107333331634E+03   -0.38226E-06   -0.99578E-07 20296   0.326E-02
   1 F= -.10733333E+03 E0= -.10733333E+03  d E =-.598010E-28  mag=     9.9999

Electric field gradients (V/A^2)
---------------------------------------------------------------------
 ion       V_xx      V_yy      V_zz      V_xy      V_xz      V_yz
---------------------------------------------------------------------
   1     -37.497    36.455     1.041    -1.380    50.589     7.697
   2      16.753   -17.796     1.043    32.716   -31.958    39.966
   3      19.155   -20.196     1.042   -31.317   -18.630   -47.659
   4     -37.497    36.456     1.041    -1.380    50.589     7.697
   5      19.155   -20.196     1.041   -31.317   -18.630   -47.659
   6      16.753   -17.796     1.043    32.716   -31.957    39.966
   7      -2.128    -2.132     4.259    -0.001    -0.003    -0.003
   8      -2.128    -2.131     4.259    -0.001    -0.003    -0.003
   9       0.287     0.287    -0.574    -0.000     0.002    -0.000
  10       0.287     0.287    -0.574    -0.000     0.002    -0.000
```

For an error bar it is repeated in LAK+U, on a 6×7×5 mesh of k-points. Its settings, its last cycles and its gradients are:

```
ENCUT = 600
LASPH = True
EDIFF = 2e-06
ISMEAR = 0
SIGMA = 0.03
ISPIN = 2
LDAU = True
LDAUL = -1 2 2
LDAUU = 0.0 1.8 3.2
METAGGA = LAK
LEFG = True
LHYPERFINE = True
NGYROMAG = 1 1 1

       N       E                     dE             d eps       ncg     rms          rms(c)
DAV:  25    -0.280990003368E+02    0.48486E-05   -0.89124E-07 20656   0.297E-02    0.771E-04
DAV:  26    -0.280989963397E+02    0.39971E-05   -0.84171E-07 20520   0.334E-02    0.540E-04
DAV:  27    -0.280989958321E+02    0.50761E-06   -0.18058E-06 21488   0.255E-02
   1 F= -.28098996E+02 E0= -.28098996E+02  d E =-.168556E-98  mag=    10.0000

Electric field gradients (V/A^2)
---------------------------------------------------------------------
 ion       V_xx      V_yy      V_zz      V_xy      V_xz      V_yz
---------------------------------------------------------------------
   1     -36.931    36.126     0.805    -0.914    49.106     6.936
   2      17.055   -17.862     0.807    32.095   -30.558    39.062
   3      18.647   -19.452     0.805   -31.165   -18.548   -45.995
   4     -36.932    36.127     0.805    -0.913    49.106     6.936
   5      18.646   -19.452     0.805   -31.166   -18.549   -45.995
   6      17.055   -17.862     0.807    32.096   -30.558    39.063
   7      -1.977    -1.982     3.958    -0.002    -0.003    -0.003
   8      -1.977    -1.981     3.958    -0.002    -0.003    -0.003
   9       0.362     0.361    -0.724    -0.000     0.002    -0.000
  10       0.362     0.361    -0.723    -0.000     0.001    -0.000
```

In r²SCAN, every nucleus was given a gyromagnetic ratio of 1 MHz/T, so a coupling in MHz, times half of the cell's moment of 10.000 μB, is a field in tesla.

```
Fermi contact (isotropic) hyperfine coupling parameter (MHz)
 -------------------------------------------------------------
  ion      A_pw      A_1PS     A_1AE     A_1c      A_tot
 -------------------------------------------------------------
   1       0.182     0.182     1.920    -0.082     1.920
   2       0.182     0.182     1.920    -0.082     1.920
   3       0.182     0.182     1.920    -0.082     1.920
   4       0.182     0.182     1.920    -0.082     1.920
   5       0.182     0.182     1.920    -0.082     1.920
   6       0.182     0.182     1.920    -0.082     1.920
   7       8.336     8.331    11.465   -13.979    11.471
   8       8.336     8.331    11.465   -13.979    11.471
   9       6.739     6.742     8.332   -10.793     8.329
  10       6.739     6.742     8.332   -10.793     8.329

Dipolar hyperfine coupling parameters (MHz)
 ---------------------------------------------------------------------
  ion      A_xx      A_yy      A_zz      A_xy      A_xz      A_yz
 ---------------------------------------------------------------------
   1       0.432    -0.430    -0.002    -0.155    -0.224     0.182
   2      -0.349     0.351    -0.002    -0.295    -0.046    -0.285
   3      -0.080     0.082    -0.002     0.451     0.270     0.103
   4       0.432    -0.430    -0.002    -0.155    -0.224     0.182
   5      -0.080     0.082    -0.002     0.451     0.270     0.103
   6      -0.349     0.351    -0.002    -0.295    -0.046    -0.285
   7       0.020     0.020    -0.041    -0.000    -0.000    -0.000
   8       0.020     0.020    -0.041    -0.000    -0.000    -0.000
   9      -0.037    -0.037     0.075    -0.000    -0.000    -0.000
  10      -0.037    -0.037     0.075    -0.000    -0.000    -0.000
```

In LAK, every nucleus was given a gyromagnetic ratio of 1 MHz/T, so a coupling in MHz, times half of the cell's moment of 10.000 μB, is a field in tesla.

```
Fermi contact (isotropic) hyperfine coupling parameter (MHz)
 -------------------------------------------------------------
  ion      A_pw      A_1PS     A_1AE     A_1c      A_tot
 -------------------------------------------------------------
   1       0.166     0.166     1.950    -0.064     1.950
   2       0.166     0.166     1.950    -0.064     1.950
   3       0.166     0.166     1.950    -0.064     1.950
   4       0.166     0.166     1.950    -0.064     1.950
   5       0.166     0.166     1.950    -0.064     1.950
   6       0.166     0.166     1.950    -0.064     1.950
   7       8.519     8.506    13.231   -14.205    13.244
   8       8.519     8.506    13.231   -14.205    13.244
   9       6.859     6.860     7.013   -11.023     7.012
  10       6.859     6.860     7.013   -11.023     7.012

Dipolar hyperfine coupling parameters (MHz)
 ---------------------------------------------------------------------
  ion      A_xx      A_yy      A_zz      A_xy      A_xz      A_yz
 ---------------------------------------------------------------------
   1       0.415    -0.412    -0.004    -0.150    -0.214     0.176
   2      -0.335     0.339    -0.004    -0.283    -0.045    -0.273
   3      -0.075     0.079    -0.004     0.433     0.260     0.097
   4       0.415    -0.412    -0.004    -0.150    -0.214     0.176
   5      -0.075     0.079    -0.004     0.433     0.260     0.097
   6      -0.335     0.339    -0.004    -0.283    -0.045    -0.273
   7       0.019     0.019    -0.038    -0.000    -0.000    -0.000
   8       0.019     0.019    -0.038    -0.000    -0.000    -0.000
   9      -0.035    -0.035     0.069     0.000    -0.000    -0.000
  10      -0.035    -0.035     0.069     0.000    -0.000    -0.000
```

At Mn1, atom 7 of the table, the tensor's principal values are -2.13, -2.13 and 4.26 V/Å². As 1 V/Å² is 10²⁰ V/m², Vzz = 0.426×10²¹ V/m², and η = |-0.213 − (-0.213)|/0.426 = 0.00. Its coupling is C_Q = eQVzz/h = 0.02418 × (330) × (0.426) = 3.398 MHz.

| Site | Atoms | Vzz (10²¹ V/m²) | η |
| --- | --- | --- | --- |
| O1 | 6 | -7.264 ± 0.176 | 0.15 ± <0.01 |
| Mn1 | 2 | +0.426 ± 0.030 | 0.00 ± <0.01 |
| Ni1 | 2 | -0.057 ± 0.015 | 0.00 ± <0.01 |

| Site | Nucleus | C_Q (MHz) | Lines with no applied or hyperfine field (MHz) |
| --- | --- | --- | --- |
| O1 | ¹⁷O | +4.50 ± 0.11 | 0.69, 1.34 |
| Mn1 | ⁵⁵Mn | +3.40 ± 0.24 | 0.51, 1.02 |
| Ni1 | ⁶¹Ni | -0.225 ± 0.059 | 0.112 |

A contact field is the valence coupling A_tot and the core's A_1c together. The table's values are r²SCAN's, but for its last column. At Mn1 the field is (11.471 + (-13.979)) × 5.000 = -12.54 T. A negative field opposes the cell's net magnetic moment. Moments are those inside a sphere round each atom.

| Site | Moment (μB) | Valence part (T) | Core part (T) | Contact field (T) | Largest dipolar part (T) | Contact field in LAK (T) |
| --- | --- | --- | --- | --- | --- | --- |
| O1 | +0.045 | +9.60 | -0.41 | +9.19 ± 0.24 | +2.87 | +9.43 |
| Mn1 | +2.708 | +57.35 | -69.89 | -12.54 ± 7.73 | -0.20 | -4.81 |
| Ni1 | +1.698 | +41.64 | -53.96 | -12.32 ± 7.74 | +0.37 | -20.06 |

### Mn3Hg2O8, a competing phase

Within 0.02 Å its space group is C2/m, and its cell of 13 atoms has these vectors in Å, which fix x, y and z: a₁ = (1.5231, 0.0000, -4.7077); a₂ = (0.0000, -5.7940, 0.0000); a₃ = (-5.4912, 2.8970, -0.0145). Each atom's number in VASP's tables for this cell (a supercell has its own), its site and its fractional coordinates are:

```
  1 O1    0.54920 0.39905 0.79811
  2 O1    0.45080 0.60095 0.20189
  3 O2    0.60519 0.90566 0.81132
  4 O2    0.39481 0.09434 0.18868
  5 O3    0.88296 0.32144 0.19757
  6 O3    0.88296 0.87613 0.19757
  7 O3    0.11704 0.12387 0.80243
  8 O3    0.11704 0.67856 0.80243
  9 Mn1   0.00000 0.00000 0.00000
 10 Mn2   0.50000 0.74239 0.00000
 11 Mn2   0.50000 0.25761 0.00000
 12 Hg1   0.16375 0.72242 0.44484
 13 Hg1   0.83625 0.27758 0.55516
```

| Site | Atoms in the cell | Neighbours (within 1.2 times either atom's nearest, as they are or scaled by covalent radii, with no atom but hydrogen between; a cation among anions lists only those) |
| --- | --- | --- |
| O1 | 2 | 2 Mn at 1.85 Å; 1 Hg at 2.23 Å |
| O2 | 2 | 3 Mn at 1.91–1.98 Å; 1 Hg at 2.48 Å |
| O3 | 4 | 2 Mn at 1.89 Å; 2 Hg at 2.28–2.42 Å |
| Mn1 | 1 | 6 O at 1.89–1.91 Å |
| Mn2 | 2 | 6 O at 1.85–1.98 Å |
| Hg1 | 2 | 6 O at 2.23–2.48 Å |

The main run is in r²SCAN+U, on a 5×5×5 mesh of k-points. Its settings, its last cycles and its gradients are:

```
ENCUT = 600
LASPH = True
EDIFF = 2.5999999999999997e-06
ISMEAR = 0
SIGMA = 0.03
ISPIN = 2
LDAU = True
LDAUL = -1 2 -1
LDAUU = 0.0 1.8 0.0
METAGGA = R2SCAN
LEFG = True
LHYPERFINE = True
NGYROMAG = 1 1 1

       N       E                     dE             d eps       ncg     rms          rms(c)
DAV:  19    -0.212236606681E+03   -0.39328E-05   -0.19791E-06  9256   0.301E-02    0.212E-02
DAV:  20    -0.212236609920E+03   -0.32388E-05   -0.26520E-06  8944   0.412E-02    0.134E-02
DAV:  21    -0.212236610169E+03   -0.24976E-06   -0.43358E-06  9176   0.301E-02
   1 F= -.21223661E+03 E0= -.21223661E+03  d E =-.315779E-21  mag=     9.0000

Electric field gradients (V/A^2)
---------------------------------------------------------------------
 ion       V_xx      V_yy      V_zz      V_xy      V_xz      V_yz
---------------------------------------------------------------------
   1      40.237    41.601   -81.838    -0.001   -48.440     0.000
   2      40.237    41.600   -81.837     0.000   -48.441     0.000
   3     -23.604     6.812    16.792     0.001     7.382     0.001
   4     -23.604     6.811    16.793     0.001     7.382     0.000
   5       5.173   -27.172    21.999    40.336    20.516   -13.326
   6       5.173   -27.173    22.000   -40.336    20.516    13.325
   7       5.173   -27.173    22.000   -40.337    20.516    13.326
   8       5.173   -27.173    22.000    40.337    20.516   -13.326
   9      -3.851    -9.547    13.398     0.001    29.110     0.000
  10      26.474    -3.801   -22.673    -0.002   -16.423    -0.000
  11      26.474    -3.801   -22.673    -0.001   -16.423    -0.000
  12    -144.419    85.904    58.515    -0.002   -11.430    -0.000
  13    -144.420    85.904    58.516    -0.002   -11.431    -0.000
```

For an error bar it is repeated in LAK+U, on a 5×5×5 mesh of k-points. Its settings, its last cycles and its gradients are:

```
ENCUT = 600
LASPH = True
EDIFF = 2.5999999999999997e-06
ISMEAR = 0
SIGMA = 0.03
ISPIN = 2
LDAU = True
LDAUL = -1 2 -1
LDAUU = 0.0 1.8 0.0
METAGGA = LAK
LEFG = True
LHYPERFINE = True
NGYROMAG = 1 1 1

       N       E                     dE             d eps       ncg     rms          rms(c)
DAV:  19     0.596511606089E+02    0.12698E-04   -0.10986E-06  9072   0.310E-02    0.242E-02
DAV:  20     0.596511571518E+02   -0.34572E-05   -0.94542E-06 12192   0.564E-02    0.577E-03
DAV:  21     0.596511547364E+02   -0.24154E-05   -0.42105E-06  9088   0.310E-02
   1 F= 0.59651155E+02 E0= 0.59651155E+02  d E =-.755895E-29  mag=     9.0000

Electric field gradients (V/A^2)
---------------------------------------------------------------------
 ion       V_xx      V_yy      V_zz      V_xy      V_xz      V_yz
---------------------------------------------------------------------
   1      38.915    41.855   -80.770    -0.000   -44.754     0.000
   2      38.915    41.854   -80.769     0.000   -44.754     0.000
   3     -22.291     7.248    15.043     0.000     5.879     0.000
   4     -22.291     7.247    15.044     0.001     5.879     0.000
   5       4.569   -27.074    22.505    39.672    19.753   -14.436
   6       4.569   -27.075    22.506   -39.672    19.753    14.436
   7       4.569   -27.075    22.506   -39.672    19.753    14.437
   8       4.568   -27.074    22.506    39.673    19.753   -14.437
   9      -4.405    -9.702    14.107     0.002    28.998     0.001
  10      26.176    -3.423   -22.753    -0.001   -16.597    -0.000
  11      26.176    -3.423   -22.753    -0.001   -16.597    -0.000
  12    -142.586    87.287    55.299    -0.002   -10.273    -0.000
  13    -142.587    87.287    55.300    -0.002   -10.274    -0.000
```

In r²SCAN, every nucleus was given a gyromagnetic ratio of 1 MHz/T, so a coupling in MHz, times half of the cell's moment of 9.000 μB, is a field in tesla.

```
Fermi contact (isotropic) hyperfine coupling parameter (MHz)
 -------------------------------------------------------------
  ion      A_pw      A_1PS     A_1AE     A_1c      A_tot
 -------------------------------------------------------------
   1       0.055     0.055     0.551    -0.025     0.552
   2       0.055     0.055     0.551    -0.025     0.552
   3      -0.107    -0.107     0.356     0.142     0.356
   4      -0.107    -0.107     0.356     0.142     0.356
   5      -0.008    -0.008     0.484     0.040     0.484
   6      -0.008    -0.008     0.484     0.040     0.484
   7      -0.008    -0.008     0.484     0.040     0.484
   8      -0.008    -0.008     0.484     0.040     0.484
   9       9.092     9.086    12.471   -15.244    12.477
  10       8.972     8.966    12.959   -15.039    12.965
  11       8.972     8.966    12.959   -15.039    12.965
  12      -0.010    -0.010    29.640     0.117    29.640
  13      -0.010    -0.010    29.640     0.117    29.640

Dipolar hyperfine coupling parameters (MHz)
 ---------------------------------------------------------------------
  ion      A_xx      A_yy      A_zz      A_xy      A_xz      A_yz
 ---------------------------------------------------------------------
   1      -0.275    -0.381     0.656     0.000     0.078     0.000
   2      -0.275    -0.381     0.656    -0.000     0.078     0.000
   3       0.167     0.030    -0.196     0.000    -0.037    -0.000
   4       0.167     0.030    -0.196    -0.000    -0.037     0.000
   5      -0.023     0.111    -0.088    -0.247    -0.059     0.316
   6      -0.023     0.111    -0.088     0.247    -0.059    -0.316
   7      -0.023     0.111    -0.088     0.247    -0.059    -0.316
   8      -0.023     0.111    -0.088    -0.247    -0.059     0.316
   9      -0.080     0.123    -0.044     0.000     0.193     0.000
  10       0.061    -0.129     0.068    -0.000    -0.117    -0.000
  11       0.061    -0.129     0.068    -0.000    -0.117    -0.000
  12       0.312    -0.090    -0.222     0.000     0.069     0.000
  13       0.312    -0.090    -0.222     0.000     0.069     0.000
```

In LAK, every nucleus was given a gyromagnetic ratio of 1 MHz/T, so a coupling in MHz, times half of the cell's moment of 9.000 μB, is a field in tesla.

```
Fermi contact (isotropic) hyperfine coupling parameter (MHz)
 -------------------------------------------------------------
  ion      A_pw      A_1PS     A_1AE     A_1c      A_tot
 -------------------------------------------------------------
   1       0.026     0.026     0.596     0.009     0.595
   2       0.026     0.026     0.596     0.009     0.595
   3      -0.130    -0.128     0.351     0.166     0.350
   4      -0.130    -0.128     0.351     0.166     0.350
   5      -0.028    -0.027     0.499     0.063     0.499
   6      -0.028    -0.027     0.499     0.063     0.499
   7      -0.028    -0.027     0.499     0.063     0.499
   8      -0.028    -0.027     0.499     0.063     0.499
   9       9.319     9.304    14.468   -15.537    14.483
  10       9.206     9.191    14.985   -15.342    14.999
  11       9.206     9.191    14.985   -15.342    14.999
  12      -0.015    -0.015    29.379     0.114    29.379
  13      -0.015    -0.015    29.379     0.114    29.379

Dipolar hyperfine coupling parameters (MHz)
 ---------------------------------------------------------------------
  ion      A_xx      A_yy      A_zz      A_xy      A_xz      A_yz
 ---------------------------------------------------------------------
   1      -0.282    -0.352     0.634     0.000     0.073     0.000
   2      -0.282    -0.352     0.634    -0.000     0.073    -0.000
   3       0.148     0.037    -0.184    -0.000    -0.046    -0.000
   4       0.148     0.037    -0.184    -0.000    -0.046    -0.000
   5      -0.023     0.104    -0.081    -0.241    -0.064     0.303
   6      -0.023     0.104    -0.081     0.241    -0.064    -0.303
   7      -0.023     0.104    -0.081     0.241    -0.064    -0.303
   8      -0.023     0.104    -0.081    -0.241    -0.064     0.303
   9      -0.080     0.107    -0.028     0.000     0.168     0.000
  10       0.042    -0.103     0.061     0.000    -0.112    -0.000
  11       0.042    -0.103     0.061    -0.000    -0.112    -0.000
  12       0.322    -0.077    -0.245     0.000     0.075     0.000
  13       0.322    -0.077    -0.245     0.000     0.075     0.000
```

At Hg1, atom 12 of the table, the tensor's principal values are 59.16, 85.90 and -145.06 V/Å². As 1 V/Å² is 10²⁰ V/m², Vzz = -14.506×10²¹ V/m², and η = |5.916 − (8.590)|/14.506 = 0.18. Its coupling is C_Q = eQVzz/h = 0.02418 × (387) × (-14.506) = -135.743 MHz.

| Site | Atoms | Vzz (10²¹ V/m²) | η |
| --- | --- | --- | --- |
| O1 | 2 | -9.872 ± 0.307 | 0.16 ± 0.03 |
| O2 | 2 | -2.491 ± 0.172 | 0.45 ± 0.08 |
| O3 | 4 | -6.067 ± 0.025 | 0.31 ± 0.04 |
| Mn1 | 1 | +3.513 ± 0.016 | 0.46 ± 0.01 |
| Mn2 | 2 | +3.146 ± 0.018 | 0.76 ± 0.02 |
| Hg1 | 2 | -14.506 ± 0.194 | 0.18 ± 0.04 |

| Site | Nucleus | C_Q (MHz) | Lines with no applied or hyperfine field (MHz) |
| --- | --- | --- | --- |
| O1 | ¹⁷O | +6.11 ± 0.19 | 0.94, 1.82 |
| O2 | ¹⁷O | +1.54 ± 0.11 | 0.28, 0.45 |
| O3 | ¹⁷O | +3.76 ± 0.02 | 0.62, 1.11 |
| Mn1 | ⁵⁵Mn | +28.03 ± 0.12 | 5.07, 8.10 |
| Mn2 | ⁵⁵Mn | +25.10 ± 0.15 | 5.63, 6.91 |
| Hg1 | ²⁰¹Hg | -135.7 ± 1.8 | 68.3 |

A contact field is the valence coupling A_tot and the core's A_1c together. The table's values are r²SCAN's, but for its last column. At Mn1 the field is (12.477 + (-15.244)) × 4.500 = -12.45 T. A negative field opposes the cell's net magnetic moment. Moments are those inside a sphere round each atom.

| Site | Moment (μB) | Valence part (T) | Core part (T) | Contact field (T) | Largest dipolar part (T) | Contact field in LAK (T) |
| --- | --- | --- | --- | --- | --- | --- |
| O1 | +0.009 | +2.48 | -0.11 | +2.37 ± 0.35 | +2.98 | +2.72 |
| O2 | -0.041 | +1.60 | +0.64 | +2.24 ± 0.08 | -0.90 | +2.32 |
| O3 | -0.009 | +2.18 | +0.18 | +2.36 ± 0.17 | +2.07 | +2.53 |
| Mn1 | +2.628 | +56.15 | -68.60 | -12.45 ± 7.71 | -1.15 | -4.74 |
| Mn2 | +2.589 | +58.34 | -67.68 | -9.33 ± 7.79 | +0.82 | -1.54 |
| Hg1 | +0.004 | +133.38 | +0.53 | +133.91 ± 1.19 | +1.44 | +132.72 |

### HgO, a competing phase

Within 0.02 Å its space group is Pnma, and its cell of 8 atoms has these vectors in Å, which fix x, y and z: a₁ = (0.0000, 0.0000, -3.5205); a₂ = (0.0000, -5.4971, 0.0000); a₃ = (-6.6438, 0.0000, 0.0000). Each atom's number in VASP's tables for this cell (a supercell has its own), its site and its fractional coordinates are:

```
  1 O1    0.91463 0.75000 0.36372
  2 O1    0.08537 0.25000 0.63628
  3 O1    0.41463 0.25000 0.13628
  4 O1    0.58537 0.75000 0.86372
  5 Hg1   0.75124 0.25000 0.38526
  6 Hg1   0.24876 0.75000 0.61474
  7 Hg1   0.74876 0.25000 0.88526
  8 Hg1   0.25124 0.75000 0.11474
```

| Site | Atoms in the cell | Neighbours (within 1.2 times either atom's nearest, as they are or scaled by covalent radii, with no atom but hydrogen between; a cation among anions lists only those) |
| --- | --- | --- |
| O1 | 4 | 2 Hg at 2.03–2.04 Å |
| Hg1 | 4 | 2 O at 2.03–2.04 Å |

The main run is in r²SCAN, on a 7×4×4 mesh of k-points. Its settings, its last cycles and its gradients are:

```
ENCUT = 600
LASPH = True
EDIFF = 1.6e-06
ISMEAR = 0
SIGMA = 0.03
METAGGA = R2SCAN
LEFG = True

       N       E                     dE             d eps       ncg     rms          rms(c)
DAV:   7    -0.224405801703E+03   -0.18429E-05   -0.26591E-06  2908   0.261E-02    0.342E-03
DAV:   8    -0.224405803401E+03   -0.16981E-05   -0.12646E-06  2624   0.120E-02    0.127E-03
DAV:   9    -0.224405803583E+03   -0.18193E-06   -0.56644E-07  2524   0.949E-03
   1 F= -.22440580E+03 E0= -.22440580E+03  d E =-.355281E-20

Electric field gradients (V/A^2)
---------------------------------------------------------------------
 ion       V_xx      V_yy      V_zz      V_xy      V_xz      V_yz
---------------------------------------------------------------------
   1      94.237  -124.827    30.591     0.000    -1.281    -0.000
   2      94.237  -124.827    30.591     0.000    -1.281     0.000
   3      94.237  -124.827    30.591    -0.000     1.281     0.000
   4      94.237  -124.827    30.591     0.000     1.281    -0.000
   5    -330.112   261.487    68.624    -0.000  -505.279    -0.000
   6    -330.112   261.487    68.624    -0.000  -505.279    -0.000
   7    -330.112   261.487    68.624    -0.000   505.279     0.000
   8    -330.112   261.487    68.624     0.000   505.279     0.000
```

For an error bar it is repeated in LAK, on a 7×4×4 mesh of k-points. Its settings, its last cycles and its gradients are:

```
ENCUT = 600
LASPH = True
EDIFF = 1.6e-06
ISMEAR = 0
SIGMA = 0.03
METAGGA = LAK
LEFG = True

       N       E                     dE             d eps       ncg     rms          rms(c)
DAV:   6     0.210511111396E+03   -0.33979E-05   -0.29513E-04  6024   0.128E-01    0.392E-02
DAV:   7     0.210511108302E+03   -0.30934E-05   -0.41231E-05  5020   0.857E-02    0.198E-02
DAV:   8     0.210511108576E+03    0.27395E-06   -0.10392E-05  4164   0.445E-02
   1 F= 0.21051111E+03 E0= 0.21051111E+03  d E =-.163128E-39

Electric field gradients (V/A^2)
---------------------------------------------------------------------
 ion       V_xx      V_yy      V_zz      V_xy      V_xz      V_yz
---------------------------------------------------------------------
   1      91.683  -121.065    29.382     0.000    -1.389    -0.000
   2      91.683  -121.065    29.382     0.000    -1.389     0.000
   3      91.683  -121.065    29.382    -0.000     1.389     0.000
   4      91.683  -121.065    29.382     0.000     1.389    -0.000
   5    -334.268   268.396    65.872    -0.000  -510.663    -0.000
   6    -334.268   268.396    65.872    -0.000  -510.663    -0.000
   7    -334.268   268.396    65.872     0.000   510.663     0.000
   8    -334.268   268.396    65.872     0.000   510.663     0.000
```

At Hg1, atom 5 of the table, the tensor's principal values are 261.49, 412.45 and -673.93 V/Å². As 1 V/Å² is 10²⁰ V/m², Vzz = -67.393×10²¹ V/m², and η = |26.149 − (41.245)|/67.393 = 0.22. Its coupling is C_Q = eQVzz/h = 0.02418 × (387) × (-67.393) = -630.641 MHz.

| Site | Atoms | Vzz (10²¹ V/m²) | η |
| --- | --- | --- | --- |
| O1 | 4 | -12.483 ± 0.376 | 0.51 ± <0.01 |
| Hg1 | 4 | -67.393 ± 0.872 | 0.22 ± 0.01 |

| Site | Nucleus | C_Q (MHz) | Lines with no applied or hyperfine field (MHz) |
| --- | --- | --- | --- |
| O1 | ¹⁷O | +7.73 ± 0.23 | 1.45, 2.22 |
| Hg1 | ²⁰¹Hg | -630.6 ± 8.2 | 317.9 |

### Mössbauer parameters from our DFT code

A Mössbauer spectrum senses three things at a nucleus. The electrons' density there moves the centre of the lines, which is the isomer shift. An electric field gradient splits them through the nucleus's quadrupole moment, and a magnetic field splits them through its magnetic moment.

The VASP runs don't give the electrons' total density at a nucleus, so a second plane-wave program, our DFT code, was given the same cell and atomic positions for S2 and MnNiO3. It was set to use r²SCAN and HSE06, a cutoff of 500 eV, Gaussian smearing and no spin–orbit coupling, with the atoms held still. Its PAW datasets are its own defaults, not VASP's. It was given no Hubbard U, since a value found for VASP doesn't carry over to it, so for S2 and MnNiO3 the two programs also differ in that. Spins in S2 and MnNiO3 were collinear and started from the same moments as in VASP's runs for the field gradients.

Our DFT code returns values at every nucleus. Those at Ni, which this study treats as a Mössbauer element, are listed below, rounded and with the atoms numbered as in VASP's tables. The column 'density' is the electrons' density at the nucleus in e/Å³. The column 'spin' is the density of spin-up minus spin-down electrons there, inner shells included, in the same unit, and 'moment' is the atom's spin moment in μB. The last six columns are the Cartesian components of the electric field gradient in 10²¹ V/m².

```
S2, r²SCAN, 4×4×1 k-points, smearing of 0.03 eV
warnings on these values: symmetry_narrowed_by_mesh, gradients_without_spin_orbit, stability_check_not_made
atom site       density      spin  moment       xx       yy       zz       xy       xz       yz
  33 Ni1     130263.694   -1.0109   1.612   -0.104   -0.105    0.210    0.001   -0.001    0.000
  34 Ni1     130263.694   -1.0109   1.612   -0.105   -0.105    0.210    0.001   -0.001   -0.001
  35 Ni1     130263.694   -1.0109   1.612   -0.105   -0.105    0.210    0.001   -0.001   -0.001
  36 Ni1     130263.694   -1.0109   1.612   -0.104   -0.105    0.210    0.001   -0.001    0.000

S2, HSE06, 4×4×1 k-points, smearing of 0.03 eV
warnings on these values: symmetry_narrowed_by_mesh, gradients_without_spin_orbit, stability_check_not_made
atom site       density      spin  moment       xx       yy       zz       xy       xz       yz
  33 Ni1     130242.931   -2.4564   1.691    0.146    0.145   -0.292    0.001   -0.001    0.000
  34 Ni1     130242.931   -2.4564   1.691    0.147    0.145   -0.292    0.001   -0.001   -0.001
  35 Ni1     130242.931   -2.4564   1.691    0.147    0.145   -0.292    0.001   -0.001   -0.001
  36 Ni1     130242.931   -2.4564   1.691    0.146    0.145   -0.292    0.001   -0.001    0.000
```

```
MnNiO3, r²SCAN, 5×5×4 k-points, smearing of 0.03 eV
warnings on these values: symmetry_narrowed_by_mesh, stability_check_not_made
atom site       density      spin  moment       xx       yy       zz       xy       xz       yz
   9 Ni1     130263.705   -0.8766   1.610   -0.011   -0.012    0.023    0.000   -0.001   -0.001
  10 Ni1     130263.705   -0.8766   1.610   -0.011   -0.012    0.023    0.000   -0.001   -0.001

MnNiO3, HSE06, 5×5×4 k-points, smearing of 0.03 eV
warnings on these values: symmetry_narrowed_by_mesh, stability_check_not_made
atom site       density      spin  moment       xx       yy       zz       xy       xz       yz
   9 Ni1     130242.968   -2.3360   1.688    0.072    0.072   -0.144    0.000   -0.001   -0.001
  10 Ni1     130242.968   -2.3360   1.688    0.072    0.072   -0.144    0.000   -0.001   -0.001
```

The warning gradients_without_spin_orbit means that spin–orbit coupling, which was left out, can change the field gradients at and near heavy atoms. The warning stability_check_not_made means that the run didn't test whether a lower electronic state lies close to the one that it found. The warning symmetry_narrowed_by_mesh means that the k-mesh has less symmetry than the crystal and the electrons take the mesh's, so like atoms can differ and a gradient can gain parts that the crystal's symmetry forbids.

Where a site has several atoms, its value is their mean. Where r²SCAN gives a and HSE06 gives b, the result is (a + b)/2 ± |a − b|/2. That ± shows how much the choice of functional matters. It leaves out any error that both runs share, such as from the structure or from the atoms' vibrations.

The isomer shift between two sites of one isotope is δ = α Δρ, where Δρ is the difference between the electrons' densities at their nuclei. The factor α depends on how the nucleus's size changes when it is excited, and can have either sign. These runs don't give α, so no shift is stated in mm/s, and whether a spectrometer would resolve two sites is left open. The ratios between one element's differences in density are still those between its differences in isomer shift. A measured line also moves with the atoms' vibrations (the second-order Doppler shift), which isn't included.

Nearly all of the density at a nucleus comes from the innermost shells, which bonding hardly changes, and its total depends on the functional. So a difference is only taken within one functional, from a calculated site that serves as the element's zero. The zero for Ni is Ni1 of MnNiO3. There r²SCAN's total minus HSE06's is 130263.705 − 130242.968 = +20.737 e/Å³.

| Phase | Site | Atoms | r²SCAN | HSE06 | Density difference Δρ (e/Å³) |
| --- | --- | --- | --- | --- | --- |
| S2 | Ni1 | 4 | 130263.694 − 130263.705 = -0.011 | 130242.931 − 130242.968 = -0.037 | -0.02 ± 0.01 |
| MnNiO3 | Ni1 | 2 | 130263.705 − 130263.705 = +0.000 | 130242.968 − 130242.968 = +0.000 | 0 (by definition) |

The field gradient sets the quadrupole splitting, and our DFT code's is a second program's value to set beside VASP's. Each atom's tensor above is diagonalised by itself, and the site's eigenvalues are named so that |Vzz| ≥ |Vyy| ≥ |Vxx|. The asymmetry is η = (Vxx − Vyy)/Vzz. It is left out where |Vzz| is under 0.05 × 10²¹ V/m², since it is then a ratio of two nearly vanishing numbers. The eigenvalues are in 10²¹ V/m².

| Phase | Site | Functional | Vxx | Vyy | Vzz | η |
| --- | --- | --- | --- | --- | --- | --- |
| S2 | Ni1 | r²SCAN | -0.104 | -0.106 | +0.210 | (-0.104 − (-0.106))/0.210 = 0.010 |
| S2 | Ni1 | HSE06 | +0.144 | +0.147 | -0.292 | (0.144 − 0.147)/(-0.292) = 0.010 |
| MnNiO3 | Ni1 | r²SCAN | -0.011 | -0.012 | +0.023 | none |
| MnNiO3 | Ni1 | HSE06 | +0.072 | +0.072 | -0.144 | (0.072 − 0.072)/(-0.144) = 0.000 |



### Pictures

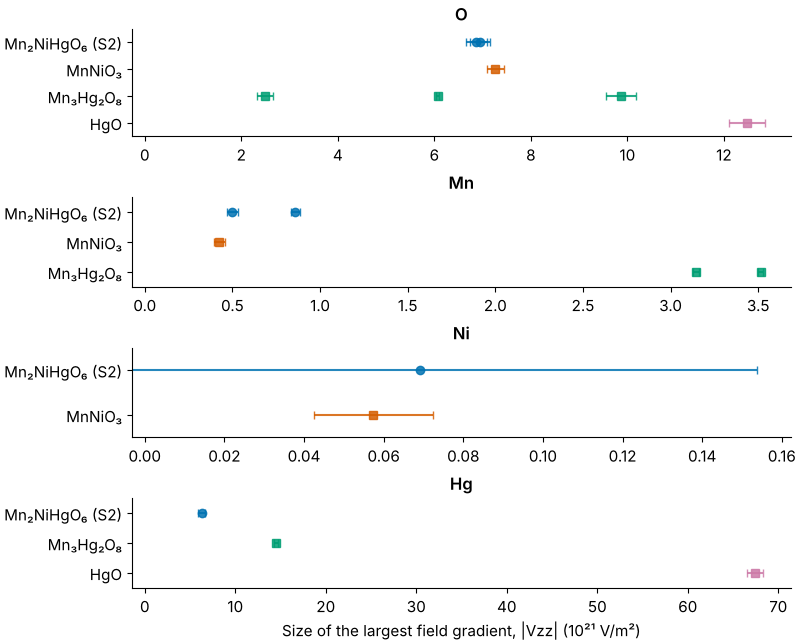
The size of the largest principal field gradient, |Vzz|, at each site of Mn2NiHgO6 (S2), as circles, and of its competing phases, as squares, in VASP's r²SCAN+U. A bar is the change to LAK. Each element has its own scale.


Each is the whole time from the start to the converged result. Like runs can differ several times over from one machine to another.

```
Our DFT code, r²SCAN, densities at the nuclei, Mn2NiHgO6 (S2), 40 atoms, 500 eV, 4×4×1 k-points: 0.50 min on 16 virtual CPU cores (Intel(R) Xeon(R) Processor)
Our DFT code, HSE06, densities at the nuclei, Mn2NiHgO6 (S2), 40 atoms, 500 eV, 4×4×1 k-points: 5.4 min on 16 virtual CPU cores (Intel(R) Xeon(R) Processor)
Our DFT code, r²SCAN, densities at the nuclei, MnNiO3, 10 atoms, 500 eV, 5×5×4 k-points: 0.40 min on 16 virtual CPU cores (Intel(R) Xeon(R) Processor @ 2.50GHz)
Our DFT code, HSE06, densities at the nuclei, MnNiO3, 10 atoms, 500 eV, 5×5×4 k-points: 3.3 min on 16 virtual CPU cores (Intel(R) Xeon(R) Processor @ 2.50GHz)
```

## Core-level photoemission of Mn2NiHgO6, polymorph S2

A core electron's binding energy is the cost of taking it out, and has two parts. The first is the depth of its level in the ground state, which follows the electrostatic potential at the atom. The second is the energy that the other electrons gain as they screen the hole. The second's change between crystals can outweigh the first's, so both are calculated. What the hole adds to the depth is E(hole) − E(ground) + the level in that supercell + the images' correction, or in a metal less the Fermi level in place of that correction. Softer PAW files move the zero of all levels, so a supercell's level differs from that in the crystal's own cell.

The depths come from the crystal's own cell, in r²SCAN+U at a cutoff of 500 eV, on the structure that r²SCAN+rVV10 relaxed. They are repeated in LAK, a meta-GGA of another design, for an error bar. A level includes exchange and correlation, and feels the potential over its own shell, so its shifts differ from shell to shell, and from those of the electrostatic potential at the core. The holes are made one at a time in supercells, in the same functional at 450 eV with the atoms held, and with softer PAW files for the atoms that only screen. They are made on sites that are picked to differ in depth and in neighbours, and each other site takes the screening of the one that is most like it in both.

Every energy with a hole holds a constant of that atom's PAW file, so the sums below aren't binding energies, and only their differences between crystals or sites have meaning. Each crystal's energies are counted from its own valence top, or from its Fermi level if it has no gap. A spectrometer counts from the Fermi level, whose place in a gap depends on the sample, so a measurement would shift all of one insulator's lines together, and their spacings are the safer test. Spin–orbit partners, multiplets and satellites aren't calculated.

Polymorph S2 has the space group R-3c and 40 atoms in its cell.

Spins in S2 are parallel (ferromagnetic), the lowest order found in this cell; in MnNiO3 are parallel (ferromagnetic), as relaxed, which need not be the lowest order; in Mn3Hg2O8 are parallel (ferromagnetic), as relaxed, which need not be the lowest order. U − J is 1.8 eV on Mn (set by HSE06's moment) and 3.2 eV on Ni (set by HSE06's moment), in r²SCAN and LAK alike. The orbitals' filling isn't controlled, so a shell that can be filled in several ways need not be in the lowest, or in the same one in every run.

For reference, MnNiO3, Mn3Hg2O8 and HgO are relaxed in the same way and put through the same calculation. They made up the lowest mixture of competing phases at 0 K in the learned potential of the structure search. DFT may favour another mixture, so a sample that split could hold other phases, with other spectra.

### Mn2NiHgO6, polymorph S2

Within 0.02 Å its space group is R-3c, and its cell of 40 atoms has these vectors in Å, which fix x, y and z: a₁ = (-4.9983, 0.0000, 0.0000); a₂ = (2.4992, -4.3287, 0.0000); a₃ = (2.4992, 1.4429, 19.4191). Each atom's number in VASP's tables for this cell (a supercell has its own), its site and its fractional coordinates are:

(This output is printed above, under “Field gradients and hyperfine fields at the nuclei of Mn2NiHgO6, polymorph S2”.)

(This table is printed above, under “Field gradients and hyperfine fields at the nuclei of Mn2NiHgO6, polymorph S2”.)

The ground state in r²SCAN+U, on a 6×5×2 mesh, where the highest filled level is at 5.2747 and the lowest empty one at 6.9401 eV. Its core levels, by atom, are:

```
       N       E                     dE             d eps       ncg     rms          rms(c)
DAV:  23    -0.570984278328E+03   -0.65704E-05   -0.31977E-05 33512   0.759E-02
   1 F= -.57098428E+03 E0= -.57098428E+03  d E =-.227127E-55  mag=    31.9996

the core state eigenenergies are
   1-  1s   -512.6121
   2-  1s   -512.6121
   3-  1s   -512.6121
   4-  1s   -512.6121
   5-  1s   -512.6121
   6-  1s   -512.6121
   7-  1s   -512.9103
   8-  1s   -512.9103
   9-  1s   -512.9103
  10-  1s   -512.9103
  11-  1s   -512.9103
  12-  1s   -512.9103
  13-  1s   -512.6121
  14-  1s   -512.6121
  15-  1s   -512.6121
  16-  1s   -512.6121
  17-  1s   -512.6121
  18-  1s   -512.6121
  19-  1s   -512.9103
  20-  1s   -512.9103
  21-  1s   -512.9103
  22-  1s   -512.9103
  23-  1s   -512.9103
  24-  1s   -512.9103
  25-  1s  -6470.5813  2s   -749.8941  2p   -636.9844
  26-  1s  -6470.5813  2s   -749.8941  2p   -636.9844
  27-  1s  -6470.3925  2s   -749.7423  2p   -636.8292
  28-  1s  -6470.3925  2s   -749.7423  2p   -636.8292
  29-  1s  -6470.5813  2s   -749.8941  2p   -636.9844
  30-  1s  -6470.5813  2s   -749.8941  2p   -636.9844
  31-  1s  -6470.3925  2s   -749.7423  2p   -636.8292
  32-  1s  -6470.3925  2s   -749.7423  2p   -636.8292
  33-  1s  -8256.9672  2s   -986.6700  2p   -850.6358
  34-  1s  -8256.9672  2s   -986.6700  2p   -850.6358
  35-  1s  -8256.9672  2s   -986.6700  2p   -850.6358
  36-  1s  -8256.9672  2s   -986.6700  2p   -850.6358
  37-  1s -83353.4108  2s -14808.5088  2p -12776.3617  3s  -3527.1721  3p  -2938.4488
       3d  -2321.0595  4s   -780.3364  4p   -586.2728  4d   -355.7952  4f   -100.0876
  38-  1s -83353.4108  2s -14808.5088  2p -12776.3617  3s  -3527.1721  3p  -2938.4488
       3d  -2321.0595  4s   -780.3364  4p   -586.2728  4d   -355.7952  4f   -100.0876
  39-  1s -83353.4108  2s -14808.5088  2p -12776.3617  3s  -3527.1721  3p  -2938.4488
       3d  -2321.0595  4s   -780.3364  4p   -586.2728  4d   -355.7952  4f   -100.0876
  40-  1s -83353.4108  2s -14808.5088  2p -12776.3617  3s  -3527.1721  3p  -2938.4488
       3d  -2321.0595  4s   -780.3364  4p   -586.2728  4d   -355.7952  4f   -100.0876
```

The ground state in LAK+U, on a 6×5×2 mesh, where the highest filled level is at 5.4826 and the lowest empty one at 7.2244 eV. Its core levels, by atom, are:

```
       N       E                     dE             d eps       ncg     rms          rms(c)
DAV:  26     0.950670461701E+02   -0.78740E-05   -0.58011E-06 25248   0.445E-02
   1 F= 0.95067046E+02 E0= 0.95067046E+02  d E =-.286231E-47  mag=    32.0000

the core state eigenenergies are
   1-  1s   -512.9479
   2-  1s   -512.9479
   3-  1s   -512.9476
   4-  1s   -512.9479
   5-  1s   -512.9479
   6-  1s   -512.9479
   7-  1s   -513.2261
   8-  1s   -513.2260
   9-  1s   -513.2258
  10-  1s   -513.2258
  11-  1s   -513.2260
  12-  1s   -513.2261
  13-  1s   -512.9479
  14-  1s   -512.9476
  15-  1s   -512.9479
  16-  1s   -512.9476
  17-  1s   -512.9479
  18-  1s   -512.9476
  19-  1s   -513.2260
  20-  1s   -513.2261
  21-  1s   -513.2258
  22-  1s   -513.2258
  23-  1s   -513.2261
  24-  1s   -513.2260
  25-  1s  -6480.1433  2s   -754.2627  2p   -641.8919
  26-  1s  -6480.1433  2s   -754.2627  2p   -641.8919
  27-  1s  -6479.9594  2s   -754.1136  2p   -641.7403
  28-  1s  -6479.9594  2s   -754.1136  2p   -641.7404
  29-  1s  -6480.1433  2s   -754.2627  2p   -641.8919
  30-  1s  -6480.1433  2s   -754.2627  2p   -641.8919
  31-  1s  -6479.9594  2s   -754.1136  2p   -641.7404
  32-  1s  -6479.9594  2s   -754.1136  2p   -641.7403
  33-  1s  -8267.8201  2s   -991.6890  2p   -856.3305
  34-  1s  -8267.8201  2s   -991.6890  2p   -856.3305
  35-  1s  -8267.8201  2s   -991.6890  2p   -856.3305
  36-  1s  -8267.8201  2s   -991.6890  2p   -856.3305
  37-  1s -83387.9284  2s -14830.2919  2p -12800.3333  3s  -3536.8685  3p  -2948.7324
       3d  -2332.7054  4s   -784.8389  4p   -590.7123  4d   -360.2971  4f   -103.9979
  38-  1s -83387.9284  2s -14830.2919  2p -12800.3333  3s  -3536.8685  3p  -2948.7324
       3d  -2332.7054  4s   -784.8389  4p   -590.7123  4d   -360.2971  4f   -103.9979
  39-  1s -83387.9284  2s -14830.2919  2p -12800.3333  3s  -3536.8685  3p  -2948.7324
       3d  -2332.7054  4s   -784.8389  4p   -590.7123  4d   -360.2971  4f   -103.9979
  40-  1s -83387.9284  2s -14830.2919  2p -12800.3333  3s  -3536.8685  3p  -2948.7324
       3d  -2332.7054  4s   -784.8389  4p   -590.7123  4d   -360.2971  4f   -103.9979
```

A level's depth is the highest filled level less its own energy:

| Site | Shell | Depth in r²SCAN (eV) | Depth in LAK (eV) |
| --- | --- | --- | --- |
| O1 | 1s | 517.887 | 518.430 |
| O2 | 1s | 518.185 | 518.709 |
| Mn1 | 2p | 642.259 | 647.375 |
| Mn2 | 2p | 642.104 | 647.223 |
| Ni1 | 2p | 855.911 | 861.813 |
| Hg1 | 4f | 105.362 | 109.481 |

Its holes are made in a supercell of 120 atoms, in which a hole's images lie at least 8.7 Å away. The electron leaves the cell, whose charge a uniform background cancels.

The charge's images are screened by the electrons' permittivity, which r²SCAN gives, for independent particles and at zero frequency, as:

```
  frequency dependent      REAL DIELECTRIC FUNCTION (independent particle, no local field effects) density-density
     E(ev)        X           Y           Z          XY          YZ          ZX
  --------------------------------------------------------------------------------------------------------------
    0.000000    7.959384    7.959384    7.855267    0.000000    0.000000   -0.000000
```

With it, Ewald's sum for a point charge in this supercell gives 0.156 eV, which the images have taken off the hole's energy and is added back.

A hole in O1's 1s shell, on a 3×3×1 mesh, with a net moment of 96 μB before it. The net moment is held, since making a hole flips no spin. The settings with the hole are below, and then the last cycles without it and with it.

```
ENCUT = 450
LREAL = Auto
NBANDS = 642
ISMEAR = 0
SIGMA = 0.03
ISPIN = 2
LDAU = True
LDAUL = -1 -1 2 2 -1
LDAUU = 0.0 0.0 1.8 3.2 0.0
METAGGA = R2SCAN
ICORELEVEL = 2
CLNT = 1
CLN = 1
CLL = 0
CLZ = 1
NELECT = 1152.0
NUPDOWN = 96

       N       E                     dE             d eps       ncg     rms          rms(c)
DAV:  41    -0.171181672005E+04   -0.12041E-03   -0.11278E-03 10080   0.140E-01    0.708E-03
DAV:  42    -0.171181679144E+04   -0.71389E-04   -0.78908E-04  9390   0.111E-01
   1 F= -.17118168E+04 E0= -.17118168E+04  d E =-.100794E-67  mag=    96.0000
the core state eigenenergies are
   1-  1s   -514.1269

       N       E                     dE             d eps       ncg     rms          rms(c)
DAV:  21    -0.184362167768E+04   -0.10634E-03   -0.13394E-03 12225   0.175E-01    0.495E-02
DAV:  22    -0.184362174333E+04   -0.65654E-04   -0.66138E-04 10185   0.180E-01
   1 F= -.18436217E+04 E0= -.18436217E+04  d E =-.225016E-39  mag=    96.0000
```

VASP's list of core levels for the supercell without the hole has it at -514.1269 eV. So the hole adds (-1843.622) − (-1711.817) + (-514.127) + 0.156 = -645.776 eV to the level's depth.

A hole in O2's 1s shell, on a 3×3×1 mesh, with a net moment of 96 μB before it. The net moment is held, since making a hole flips no spin. The settings with the hole are below, and then the last cycles without it and with it.

```
ENCUT = 450
LREAL = Auto
NBANDS = 642
ISMEAR = 0
SIGMA = 0.03
ISPIN = 2
LDAU = True
LDAUL = -1 -1 2 2 -1
LDAUU = 0.0 0.0 1.8 3.2 0.0
METAGGA = R2SCAN
ICORELEVEL = 2
CLNT = 1
CLN = 1
CLL = 0
CLZ = 1
NELECT = 1152.0
NUPDOWN = 96

       N       E                     dE             d eps       ncg     rms          rms(c)
DAV:  40    -0.171181539791E+04   -0.16565E-03   -0.16472E-03  9600   0.116E-01    0.346E-02
DAV:  41    -0.171181551519E+04   -0.11728E-03   -0.11984E-03  9495   0.108E-01
   1 F= -.17118155E+04 E0= -.17118155E+04  d E =-.431807E-76  mag=    96.0001
the core state eigenenergies are
   1-  1s   -514.4228

       N       E                     dE             d eps       ncg     rms          rms(c)
DAV:  19    -0.184363048229E+04   -0.19967E-03   -0.22704E-03 15795   0.221E-01    0.262E-02
DAV:  20    -0.184363057976E+04   -0.97472E-04   -0.11587E-03 11325   0.173E-01
   1 F= -.18436306E+04 E0= -.18436306E+04  d E =-.108707E-20  mag=    96.0000
```

VASP's list of core levels for the supercell without the hole has it at -514.4228 eV. So the hole adds (-1843.631) − (-1711.816) + (-514.423) + 0.156 = -646.082 eV to the level's depth.

A hole in Mn1's 2p shell, on a 3×3×1 mesh, with a net moment of 96 μB before it. The atom's own moment goes from 2.67 to 3.25 μB. The net moment is held, since making a hole flips no spin. The hole pulls an empty level down to the valence top or below it, and the gap, which is negative if an empty level of one spin lies under a filled one of the other, goes from 1.68 to 0.12 eV. Electrons flow into that level, and the charge may spread. The settings with the hole are below, and then the last cycles without it and with it.

```
ENCUT = 450
LREAL = Auto
NBANDS = 642
ISMEAR = 0
SIGMA = 0.1
ISPIN = 2
LDAU = True
LDAUL = -1 2 2 2 -1
LDAUU = 0.0 1.8 1.8 3.2 0.0
METAGGA = R2SCAN
ICORELEVEL = 2
CLNT = 2
CLN = 2
CLL = 1
CLZ = 1
NELECT = 1152.0
NUPDOWN = 96

       N       E                     dE             d eps       ncg     rms          rms(c)
DAV:  42    -0.171183071177E+04   -0.14698E-03   -0.14665E-03  9392   0.114E-01    0.184E-02
DAV:  43    -0.171183081917E+04   -0.10740E-03   -0.10879E-03  9344   0.125E-01
   1 F= -.17118308E+04 E0= -.17118308E+04  d E =-.875857E-23  mag=    95.9994
the core state eigenenergies are
  73-  1s  -6471.9064  2s   -751.2408  2p   -638.3278

       N       E                     dE             d eps       ncg     rms          rms(c)
DAV:  30    -0.210230583668E+04   -0.15164E-03   -0.15095E-03  9480   0.913E-02    0.731E-03
DAV:  31    -0.210230595440E+04   -0.11772E-03   -0.11628E-03  9504   0.117E-01
   1 F= -.21023060E+04 E0= -.21022822E+04  d E =-.475096E-01  mag=    96.0000
```

VASP's list of core levels for the supercell without the hole has it at -638.3278 eV. So the hole adds (-2102.282) − (-1711.831) + (-638.328) + 0.156 = -1028.623 eV to the level's depth.

A hole in Mn2's 2p shell, on a 3×3×1 mesh, with a net moment of 96 μB before it. The atom's own moment goes from 2.60 to 3.04 μB. The net moment is held, since making a hole flips no spin. The hole pulls an empty level down to the valence top or below it, and the gap, which is negative if an empty level of one spin lies under a filled one of the other, goes from 1.68 to 0.21 eV. Electrons flow into that level, and the charge may spread. The settings with the hole are below, and then the last cycles without it and with it.

```
ENCUT = 450
LREAL = Auto
NBANDS = 642
ISMEAR = 0
SIGMA = 0.1
ISPIN = 2
LDAU = True
LDAUL = -1 2 2 2 -1
LDAUU = 0.0 1.8 1.8 3.2 0.0
METAGGA = R2SCAN
ICORELEVEL = 2
CLNT = 2
CLN = 2
CLL = 1
CLZ = 1
NELECT = 1152.0
NUPDOWN = 96

       N       E                     dE             d eps       ncg     rms          rms(c)
DAV:  42    -0.171183071176E+04   -0.14698E-03   -0.14665E-03  9392   0.114E-01    0.184E-02
DAV:  43    -0.171183081916E+04   -0.10740E-03   -0.10879E-03  9344   0.125E-01
   1 F= -.17118308E+04 E0= -.17118308E+04  d E =-.875856E-23  mag=    95.9994
the core state eigenenergies are
  73-  1s  -6471.7182  2s   -751.0887  2p   -638.1724

       N       E                     dE             d eps       ncg     rms          rms(c)
DAV:  63    -0.210230214331E+04   -0.18134E-03   -0.16872E-03 13624   0.175E-01    0.447E-01
DAV:  64    -0.210230219987E+04   -0.56554E-04   -0.61205E-04  8648   0.118E-01
   1 F= -.21023022E+04 E0= -.21022916E+04  d E =-.211431E-01  mag=    96.0000
```

VASP's list of core levels for the supercell without the hole has it at -638.1724 eV. So the hole adds (-2102.292) − (-1711.831) + (-638.172) + 0.156 = -1028.477 eV to the level's depth.

A hole in Ni1's 2p shell, on a 3×3×1 mesh, with a net moment of 96 μB before it. The atom's own moment goes from 1.70 to 0.92 μB. The net moment is held, since making a hole flips no spin. The hole pulls an empty level down to the valence top or below it, and the gap, which is negative if an empty level of one spin lies under a filled one of the other, goes from 1.68 to -0.40 eV. Electrons flow into that level, and the charge may spread. The settings with the hole are below, and then the last cycles without it and with it.

```
ENCUT = 450
LREAL = Auto
NBANDS = 642
ISMEAR = 0
SIGMA = 0.1
ISPIN = 2
LDAU = True
LDAUL = -1 2 2 2 -1
LDAUU = 0.0 1.8 3.2 3.2 0.0
METAGGA = R2SCAN
ICORELEVEL = 2
CLNT = 3
CLN = 2
CLL = 1
CLZ = 1
NELECT = 1152.0
NUPDOWN = 96

       N       E                     dE             d eps       ncg     rms          rms(c)
DAV:  42    -0.171183071176E+04   -0.14698E-03   -0.14665E-03  9392   0.114E-01    0.184E-02
DAV:  43    -0.171183081916E+04   -0.10741E-03   -0.10879E-03  9344   0.125E-01
   1 F= -.17118308E+04 E0= -.17118308E+04  d E =-.875856E-23  mag=    95.9994
the core state eigenenergies are
  97-  1s  -8258.2762  2s   -988.0050  2p   -851.9665

       N       E                     dE             d eps       ncg     rms          rms(c)
DAV:  28    -0.228166399612E+04    0.40459E-04   -0.14321E-03 14672   0.184E-01    0.758E-02
DAV:  29    -0.228166401255E+04   -0.16439E-04   -0.45473E-04 10104   0.196E-01
   1 F= -.22816640E+04 E0= -.22816623E+04  d E =-.337192E-02  mag=    96.0000
```

VASP's list of core levels for the supercell without the hole has it at -851.9665 eV. So the hole adds (-2281.662) − (-1711.831) + (-851.966) + 0.156 = -1421.642 eV to the level's depth.

A hole in Hg1's 4f shell, on a 3×3×1 mesh, with a net moment of 96 μB before it. The net moment is held, since making a hole flips no spin. The settings with the hole are below, and then the last cycles without it and with it.

```
ENCUT = 450
LREAL = Auto
NBANDS = 646
ISMEAR = 0
SIGMA = 0.03
ISPIN = 2
LDAU = True
LDAUL = -1 2 2 -1 -1
LDAUU = 0.0 1.8 3.2 0.0 0.0
NELECT = 1160.0
METAGGA = R2SCAN
ICORELEVEL = 2
CLNT = 4
CLN = 4
CLL = 3
CLZ = 1
NUPDOWN = 96

       N       E                     dE             d eps       ncg     rms          rms(c)
DAV:  42    -0.171184124851E+04   -0.13557E-03   -0.13521E-03  9616   0.149E-01    0.224E-02
DAV:  43    -0.171184134538E+04   -0.96863E-04   -0.96797E-04  9456   0.100E-01
   1 F= -.17118413E+04 E0= -.17118413E+04  d E =-.493582E-99  mag=    96.0001
the core state eigenenergies are
 109-  1s -83354.6359  2s -14809.7471  2p -12777.5988  3s  -3528.4286  3p  -2939.7056
       3d  -2322.3143  4s   -781.6193  4p   -587.5585  4d   -357.0833  4f   -101.3784

       N       E                     dE             d eps       ncg     rms          rms(c)
DAV:  38    -0.211287590126E+04    0.66717E-03   -0.32807E-04  9896   0.281E-01    0.984E-01
DAV:  39    -0.211287586958E+04    0.31684E-04   -0.64241E-04 10944   0.152E-01
   1 F= -.21128759E+04 E0= -.21128759E+04  d E =-.426089E-45  mag=    96.0000
```

VASP's list of core levels for the supercell without the hole has it at -101.3784 eV. So the hole adds (-2112.876) − (-1711.841) + (-101.378) + 0.156 = -502.257 eV to the level's depth.

| Site | Depth (eV) | Hole taken from | What it adds (eV) | Sum (eV) |
| --- | --- | --- | --- | --- |
| O1 | 517.887 | O1 | -645.776 | -127.889 |
| O2 | 518.185 | O2 | -646.082 | -127.897 |
| Mn1 | 642.259 | Mn1 | -1028.623 | -386.364 |
| Mn2 | 642.104 | Mn2 | -1028.477 | -386.373 |
| Ni1 | 855.911 | Ni1 | -1421.642 | -565.732 |
| Hg1 | 105.362 | Hg1 | -502.257 | -396.895 |

### MnNiO3, a competing phase

Within 0.02 Å its space group is R-3, and its cell of 10 atoms has these vectors in Å, which fix x, y and z: a₁ = (-2.4503, 4.2441, 0.0000); a₂ = (2.4503, 4.2441, 0.0000); a₃ = (-2.4503, -1.4147, -4.5149). Each atom's number in VASP's tables for this cell (a supercell has its own), its site and its fractional coordinates are:

(This output is printed above, under “Field gradients and hyperfine fields at the nuclei of Mn2NiHgO6, polymorph S2”.)

(This table is printed above, under “Field gradients and hyperfine fields at the nuclei of Mn2NiHgO6, polymorph S2”.)

The ground state in r²SCAN+U, on a 6×7×5 mesh, where the highest filled level is at 5.6413 and the lowest empty one at 7.5920 eV. Its core levels, by atom, are:

```
       N       E                     dE             d eps       ncg     rms          rms(c)
DAV:  23    -0.107263762589E+03    0.15332E-05   -0.91501E-06 28760   0.569E-02
   1 F= -.10726376E+03 E0= -.10726376E+03  d E =-.250895E-60  mag=    10.0000

the core state eigenenergies are
   1-  1s   -512.3523
   2-  1s   -512.3523
   3-  1s   -512.3524
   4-  1s   -512.3525
   5-  1s   -512.3524
   6-  1s   -512.3525
   7-  1s  -6470.1823  2s   -749.5074  2p   -636.5961
   8-  1s  -6470.1822  2s   -749.5073  2p   -636.5960
   9-  1s  -8256.6422  2s   -986.3494  2p   -850.3146
  10-  1s  -8256.6423  2s   -986.3495  2p   -850.3147
```

The ground state in LAK+U, on a 6×7×5 mesh, where the highest filled level is at 5.8503 and the lowest empty one at 7.8538 eV. Its core levels, by atom, are:

```
       N       E                     dE             d eps       ncg     rms          rms(c)
DAV:  24    -0.280411248629E+02    0.19805E-05   -0.25687E-06 22168   0.411E-02
   1 F= -.28041125E+02 E0= -.28041125E+02  d E =-.337673E-17  mag=     9.9999

the core state eigenenergies are
   1-  1s   -512.6927
   2-  1s   -512.6927
   3-  1s   -512.6928
   4-  1s   -512.6929
   5-  1s   -512.6928
   6-  1s   -512.6929
   7-  1s  -6479.7493  2s   -753.8799  2p   -641.5077
   8-  1s  -6479.7492  2s   -753.8798  2p   -641.5076
   9-  1s  -8267.4975  2s   -991.3691  2p   -856.0101
  10-  1s  -8267.4976  2s   -991.3692  2p   -856.0102
```

A level's depth is the highest filled level less its own energy:

| Site | Shell | Depth in r²SCAN (eV) | Depth in LAK (eV) |
| --- | --- | --- | --- |
| O1 | 1s | 517.994 | 518.543 |
| Mn1 | 2p | 642.237 | 647.358 |
| Ni1 | 2p | 855.956 | 861.860 |

Its holes are made in a supercell of 60 atoms, in which a hole's images lie at least 8.7 Å away. The electron leaves the cell, whose charge a uniform background cancels.

The charge's images are screened by the electrons' permittivity, which r²SCAN gives, for independent particles and at zero frequency, as:

```
  frequency dependent      REAL DIELECTRIC FUNCTION (independent particle, no local field effects) density-density
     E(ev)        X           Y           Z          XY          YZ          ZX
  --------------------------------------------------------------------------------------------------------------
    0.000000    7.713028    7.713028    7.415813   -0.000103   -0.000000    0.000000
```

With it, Ewald's sum for a point charge in this supercell gives 0.329 eV, which the images have taken off the hole's energy and is added back.

A hole in O1's 1s shell, on a 3×3×3 mesh, with a net moment of 60 μB before it. The net moment is held, since making a hole flips no spin. The settings with the hole are below, and then the last cycles without it and with it.

```
ENCUT = 450
LREAL = Auto
NBANDS = 351
ISMEAR = 0
SIGMA = 0.03
ISPIN = 2
LDAU = True
LDAUL = -1 -1 2 2
LDAUU = 0.0 0.0 1.8 3.2
METAGGA = R2SCAN
ICORELEVEL = 2
CLNT = 1
CLN = 1
CLL = 0
CLZ = 1
NELECT = 612.0
NUPDOWN = 60

       N       E                     dE             d eps       ncg     rms          rms(c)
DAV:  41    -0.643054177058E+03   -0.60640E-04   -0.60719E-04 15208   0.110E-01    0.398E-03
DAV:  42    -0.643054221573E+03   -0.44515E-04   -0.44282E-04 15168   0.896E-02
   1 F= -.64305422E+03 E0= -.64305422E+03  d E =-.593471E-43  mag=    60.0000
the core state eigenenergies are
   1-  1s   -513.2069

       N       E                     dE             d eps       ncg     rms          rms(c)
DAV:  16    -0.775897861526E+03   -0.62580E-04   -0.43889E-04 17568   0.165E-01    0.421E-02
DAV:  17    -0.775897908163E+03   -0.46637E-04   -0.30161E-04 16848   0.154E-01
   1 F= -.77589791E+03 E0= -.77589791E+03  d E =-.405158E-13  mag=    60.0000
```

VASP's list of core levels for the supercell without the hole has it at -513.2069 eV. So the hole adds (-775.898) − (-643.054) + (-513.207) + 0.329 = -645.721 eV to the level's depth.

A hole in Mn1's 2p shell, on a 3×3×3 mesh, with a net moment of 60 μB before it. The atom's own moment goes from 2.71 to 3.22 μB. The net moment is held, since making a hole flips no spin. The settings with the hole are below, and then the last cycles without it and with it.

```
ENCUT = 450
LREAL = Auto
NBANDS = 351
ISMEAR = 0
SIGMA = 0.1
ISPIN = 2
LDAU = True
LDAUL = -1 2 2 2
LDAUU = 0.0 1.8 1.8 3.2
METAGGA = R2SCAN
ICORELEVEL = 2
CLNT = 2
CLN = 2
CLL = 1
CLZ = 1
NELECT = 612.0
NUPDOWN = 60

       N       E                     dE             d eps       ncg     rms          rms(c)
DAV:  40    -0.643069702678E+03   -0.80443E-04   -0.79376E-04 15312   0.120E-01    0.741E-03
DAV:  41    -0.643069760063E+03   -0.57385E-04   -0.57665E-04 15184   0.875E-02
   1 F= -.64306976E+03 E0= -.64306976E+03  d E =-.476060E-21  mag=    60.0000
the core state eigenenergies are
  37-  1s  -6470.8597  2s   -750.2065  2p   -637.2920

       N       E                     dE             d eps       ncg     rms          rms(c)
DAV:  37    -0.103462101442E+04   -0.69432E-04   -0.36191E-04 17136   0.148E-01    0.246E-02
DAV:  38    -0.103462106805E+04   -0.53631E-04   -0.50153E-04 21528   0.119E-01
   1 F= -.10346211E+04 E0= -.10346209E+04  d E =-.273160E-03  mag=    60.0000
```

VASP's list of core levels for the supercell without the hole has it at -637.2920 eV. So the hole adds (-1034.621) − (-643.070) + (-637.292) + 0.329 = -1028.514 eV to the level's depth.

A hole in Ni1's 2p shell, on a 3×3×3 mesh, with a net moment of 60 μB before it. The atom's own moment goes from 1.70 to 0.94 μB. The net moment is held, since making a hole flips no spin. The settings with the hole are below, and then the last cycles without it and with it.

```
ENCUT = 450
LREAL = Auto
NBANDS = 351
ISMEAR = 0
SIGMA = 0.1
ISPIN = 2
LDAU = True
LDAUL = -1 2 2 2
LDAUU = 0.0 1.8 3.2 3.2
METAGGA = R2SCAN
ICORELEVEL = 2
CLNT = 3
CLN = 2
CLL = 1
CLZ = 1
NELECT = 612.0
NUPDOWN = 60

       N       E                     dE             d eps       ncg     rms          rms(c)
DAV:  40    -0.643069702677E+03   -0.80443E-04   -0.79376E-04 15312   0.120E-01    0.741E-03
DAV:  41    -0.643069760062E+03   -0.57386E-04   -0.57665E-04 15184   0.875E-02
   1 F= -.64306976E+03 E0= -.64306976E+03  d E =-.476071E-21  mag=    60.0000
the core state eigenenergies are
  49-  1s  -8257.3025  2s   -987.0354  2p   -850.9964

       N       E                     dE             d eps       ncg     rms          rms(c)
DAV:  32    -0.121391628802E+04   -0.18074E-04   -0.71393E-04 25320   0.375E-01    0.600E-02
DAV:  33    -0.121391629981E+04   -0.11790E-04   -0.14142E-04 15496   0.143E-01
   1 F= -.12139163E+04 E0= -.12139163E+04  d E =-.154269E-04  mag=    60.0000
```

VASP's list of core levels for the supercell without the hole has it at -850.9964 eV. So the hole adds (-1213.916) − (-643.070) + (-850.996) + 0.329 = -1421.514 eV to the level's depth.

| Site | Depth (eV) | Hole taken from | What it adds (eV) | Sum (eV) |
| --- | --- | --- | --- | --- |
| O1 | 517.994 | O1 | -645.721 | -127.728 |
| Mn1 | 642.237 | Mn1 | -1028.514 | -386.277 |
| Ni1 | 855.956 | Ni1 | -1421.514 | -565.558 |

### Mn3Hg2O8, a competing phase

Within 0.02 Å its space group is C2/m, and its cell of 13 atoms has these vectors in Å, which fix x, y and z: a₁ = (1.5231, 0.0000, -4.7077); a₂ = (0.0000, -5.7940, 0.0000); a₃ = (-5.4912, 2.8970, -0.0145). Each atom's number in VASP's tables for this cell (a supercell has its own), its site and its fractional coordinates are:

(This output is printed above, under “Field gradients and hyperfine fields at the nuclei of Mn2NiHgO6, polymorph S2”.)

(This table is printed above, under “Field gradients and hyperfine fields at the nuclei of Mn2NiHgO6, polymorph S2”.)

The ground state in r²SCAN+U, on a 5×5×5 mesh, where the highest filled level is at 4.7452 and the lowest empty one at 6.2516 eV. Its core levels, by atom, are:

```
       N       E                     dE             d eps       ncg     rms          rms(c)
DAV:  21    -0.212180796264E+03    0.49075E-06   -0.28183E-06  8120   0.355E-02
   1 F= -.21218080E+03 E0= -.21218080E+03  d E =-.149344E-14  mag=     9.0000

the core state eigenenergies are
   1-  1s   -513.4355
   2-  1s   -513.4351
   3-  1s   -513.7408
   4-  1s   -513.7403
   5-  1s   -513.4078
   6-  1s   -513.4077
   7-  1s   -513.4080
   8-  1s   -513.4079
   9-  1s  -6471.1397  2s   -750.4828  2p   -637.5704
  10-  1s  -6471.2034  2s   -750.5329  2p   -637.6220
  11-  1s  -6471.2035  2s   -750.5330  2p   -637.6220
  12-  1s -83353.5762  2s -14808.6654  2p -12776.5185  3s  -3527.3273  3p  -2938.6040
       3d  -2321.2144  4s   -780.4895  4p   -586.4255  4d   -355.9473  4f   -100.2393
  13-  1s -83353.5762  2s -14808.6654  2p -12776.5185  3s  -3527.3272  3p  -2938.6039
       3d  -2321.2144  4s   -780.4895  4p   -586.4255  4d   -355.9472  4f   -100.2393
```

The ground state in LAK+U, on a 5×5×5 mesh, where the highest filled level is at 4.9304 and the lowest empty one at 6.4998 eV. Its core levels, by atom, are:

```
       N       E                     dE             d eps       ncg     rms          rms(c)
DAV:  22     0.596862957698E+02   -0.10823E-05   -0.16463E-06  7800   0.287E-02
   1 F= 0.59686296E+02 E0= 0.59686296E+02  d E =-.245006E-49  mag=     9.0000

the core state eigenenergies are
   1-  1s   -513.8108
   2-  1s   -513.8104
   3-  1s   -514.1232
   4-  1s   -514.1227
   5-  1s   -513.7381
   6-  1s   -513.7381
   7-  1s   -513.7384
   8-  1s   -513.7382
   9-  1s  -6480.7229  2s   -754.8695  2p   -642.4969
  10-  1s  -6480.7990  2s   -754.9337  2p   -642.5624
  11-  1s  -6480.7990  2s   -754.9338  2p   -642.5624
  12-  1s -83388.1001  2s -14830.4549  2p -12800.4965  3s  -3537.0294  3p  -2948.8933
       3d  -2332.8662  4s   -784.9964  4p   -590.8690  4d   -360.4529  4f   -104.1534
  13-  1s -83388.1000  2s -14830.4548  2p -12800.4964  3s  -3537.0294  3p  -2948.8932
       3d  -2332.8661  4s   -784.9963  4p   -590.8689  4d   -360.4528  4f   -104.1533
```

A level's depth is the highest filled level less its own energy:

| Site | Shell | Depth in r²SCAN (eV) | Depth in LAK (eV) |
| --- | --- | --- | --- |
| O1 | 1s | 518.181 | 518.741 |
| O2 | 1s | 518.486 | 519.053 |
| O3 | 1s | 518.153 | 518.669 |
| Mn1 | 2p | 642.316 | 647.427 |
| Mn2 | 2p | 642.367 | 647.493 |
| Hg1 | 4f | 104.984 | 109.084 |

Its holes are made in a supercell of 65 atoms, in which a hole's images lie at least 8.9 Å away. The electron leaves the cell, whose charge a uniform background cancels.

The charge's images are screened by the electrons' permittivity, which r²SCAN gives, for independent particles and at zero frequency, as:

```
  frequency dependent      REAL DIELECTRIC FUNCTION (independent particle, no local field effects) density-density
     E(ev)        X           Y           Z          XY          YZ          ZX
  --------------------------------------------------------------------------------------------------------------
    0.000000    7.142983    7.389111    7.727096    0.000000    0.000000   -0.033091
```

With it, Ewald's sum for a point charge in this supercell gives 0.307 eV, which the images have taken off the hole's energy and is added back.

A hole in O1's 1s shell, on a 3×3×3 mesh, with a net moment of 45 μB before it. The net moment is held, since making a hole flips no spin. The settings with the hole are below, and then the last cycles without it and with it.

```
ENCUT = 450
LREAL = Auto
NBANDS = 333
ISMEAR = 0
SIGMA = 0.03
ISPIN = 2
LDAU = True
LDAUL = -1 -1 2 -1
LDAUU = 0.0 0.0 1.8 0.0
METAGGA = R2SCAN
ICORELEVEL = 2
CLNT = 1
CLN = 1
CLL = 0
CLZ = 1
NELECT = 585.0
NUPDOWN = 45

       N       E                     dE             d eps       ncg     rms          rms(c)
DAV:  20    -0.106028737614E+04   -0.30577E-04   -0.17162E-03 27090   0.139E-01    0.924E-02
DAV:  21    -0.106028738484E+04   -0.87036E-05   -0.28270E-04 13970   0.120E-01
   1 F= -.10602874E+04 E0= -.10602874E+04  d E =-.324999E-11  mag=    45.0004
the core state eigenenergies are
   1-  1s   -515.1895

       N       E                     dE             d eps       ncg     rms          rms(c)
DAV:  14    -0.119137695586E+04   -0.11729E-03   -0.98309E-04 22420   0.186E-01    0.769E-02
DAV:  15    -0.119137696283E+04   -0.69692E-05   -0.12508E-04 14090   0.984E-02
   1 F= -.11913770E+04 E0= -.11913770E+04  d E =-.274533E-12  mag=    45.0000
```

VASP's list of core levels for the supercell without the hole has it at -515.1895 eV. So the hole adds (-1191.377) − (-1060.287) + (-515.189) + 0.307 = -645.972 eV to the level's depth.

A hole in O2's 1s shell, on a 3×3×3 mesh, with a net moment of 45 μB before it. The net moment is held, since making a hole flips no spin. The settings with the hole are below, and then the last cycles without it and with it.

```
ENCUT = 450
LREAL = Auto
NBANDS = 333
ISMEAR = 0
SIGMA = 0.03
ISPIN = 2
LDAU = True
LDAUL = -1 -1 2 -1
LDAUU = 0.0 0.0 1.8 0.0
METAGGA = R2SCAN
ICORELEVEL = 2
CLNT = 1
CLN = 1
CLL = 0
CLZ = 1
NELECT = 585.0
NUPDOWN = 45

       N       E                     dE             d eps       ncg     rms          rms(c)
DAV:  20    -0.106029215791E+04   -0.47570E-04   -0.18118E-03 28200   0.140E-01    0.909E-02
DAV:  21    -0.106029215451E+04    0.34059E-05   -0.29364E-04 13950   0.122E-01
   1 F= -.10602922E+04 E0= -.10602922E+04  d E =-.213825E-11  mag=    45.0004
the core state eigenenergies are
   1-  1s   -515.4911

       N       E                     dE             d eps       ncg     rms          rms(c)
DAV:  14    -0.119108477043E+04   -0.87985E-04   -0.10372E-03 23280   0.134E-01    0.605E-02
DAV:  15    -0.119108476764E+04    0.27819E-05   -0.85929E-05 13200   0.933E-02
   1 F= -.11910848E+04 E0= -.11910848E+04  d E =-.254127E-14  mag=    45.0000
```

VASP's list of core levels for the supercell without the hole has it at -515.4911 eV. So the hole adds (-1191.085) − (-1060.292) + (-515.491) + 0.307 = -645.976 eV to the level's depth.

A hole in Mn1's 2p shell, on a 3×3×3 mesh, with a net moment of 45 μB before it. The atom's own moment goes from 2.63 to 3.03 μB. The net moment is held, since making a hole flips no spin. The settings with the hole are below, and then the last cycles without it and with it.

```
ENCUT = 450
LREAL = Auto
NBANDS = 333
ISMEAR = 0
SIGMA = 0.1
ISPIN = 2
LDAU = True
LDAUL = -1 2 2 -1
LDAUU = 0.0 1.8 1.8 0.0
METAGGA = R2SCAN
ICORELEVEL = 2
CLNT = 2
CLN = 2
CLL = 1
CLZ = 1
NELECT = 585.0
NUPDOWN = 45

       N       E                     dE             d eps       ncg     rms          rms(c)
DAV:  19    -0.106030853480E+04   -0.15030E-03   -0.84681E-04 21520   0.247E-01    0.786E-02
DAV:  20    -0.106030850444E+04    0.30355E-04   -0.41265E-04 17608   0.126E-01
   1 F= -.10603085E+04 E0= -.10603085E+04  d E =-.181730E-15  mag=    45.0005
the core state eigenenergies are
  41-  1s  -6472.7132  2s   -752.0781  2p   -639.1623

       N       E                     dE             d eps       ncg     rms          rms(c)
DAV:  29    -0.144990605507E+04   -0.69099E-04   -0.32656E-04 17968   0.105E-01    0.274E-02
DAV:  30    -0.144990607126E+04   -0.16195E-04   -0.73369E-05 13498   0.675E-02
   1 F= -.14499061E+04 E0= -.14499046E+04  d E =-.286645E-02  mag=    45.0000
```

VASP's list of core levels for the supercell without the hole has it at -639.1623 eV. So the hole adds (-1449.905) − (-1060.309) + (-639.162) + 0.307 = -1028.451 eV to the level's depth.

A hole in Hg1's 4f shell, on a 3×3×3 mesh, with a net moment of 45 μB before it. The net moment is held, since making a hole flips no spin. The settings with the hole are below, and then the last cycles without it and with it.

```
ENCUT = 450
LREAL = Auto
NBANDS = 337
ISMEAR = 0
SIGMA = 0.03
ISPIN = 2
LDAU = True
LDAUL = -1 2 -1 -1
LDAUU = 0.0 1.8 0.0 0.0
NELECT = 593.0
METAGGA = R2SCAN
ICORELEVEL = 2
CLNT = 3
CLN = 4
CLL = 3
CLZ = 1
NUPDOWN = 45

       N       E                     dE             d eps       ncg     rms          rms(c)
DAV:  22    -0.106030698731E+04   -0.66056E-04   -0.88307E-04 14720   0.135E-01    0.180E-01
DAV:  23    -0.106030702765E+04   -0.40341E-04   -0.49190E-04 14320   0.870E-02
   1 F= -.10603070E+04 E0= -.10603070E+04  d E =-.226386E-22  mag=    45.0001
the core state eigenenergies are
  56-  1s -83355.0153  2s -14810.1174  2p -12777.9694  3s  -3528.7967  3p  -2940.0736
       3d  -2322.6821  4s   -781.9841  4p   -587.9227  4d   -357.4468  4f   -101.7414

       N       E                     dE             d eps       ncg     rms          rms(c)
DAV:  19    -0.146103202934E+04    0.16362E-03   -0.25350E-03 30984   0.248E-01    0.351E-01
DAV:  20    -0.146103206223E+04   -0.32891E-04   -0.44051E-04 18224   0.151E-01
   1 F= -.14610321E+04 E0= -.14610321E+04  d E =-.291457E-27  mag=    45.0000
```

VASP's list of core levels for the supercell without the hole has it at -101.7414 eV. So the hole adds (-1461.032) − (-1060.307) + (-101.741) + 0.307 = -502.159 eV to the level's depth.

| Site | Depth (eV) | Hole taken from | What it adds (eV) | Sum (eV) |
| --- | --- | --- | --- | --- |
| O1 | 518.181 | O1 | -645.972 | -127.791 |
| O2 | 518.486 | O2 | -645.976 | -127.491 |
| O3 | 518.153 | O1 | -645.972 | -127.819 |
| Mn1 | 642.316 | Mn1 | -1028.451 | -386.136 |
| Mn2 | 642.367 | Mn1 | -1028.451 | -386.084 |
| Hg1 | 104.984 | Hg1 | -502.159 | -397.175 |

### HgO, a competing phase

Within 0.02 Å its space group is Pnma, and its cell of 8 atoms has these vectors in Å, which fix x, y and z: a₁ = (0.0000, 0.0000, -3.5205); a₂ = (0.0000, -5.4971, 0.0000); a₃ = (-6.6438, 0.0000, 0.0000). Each atom's number in VASP's tables for this cell (a supercell has its own), its site and its fractional coordinates are:

```
  1 O1    0.91463 0.75000 0.36372
  2 O1    0.08537 0.25000 0.63628
  3 O1    0.41463 0.25000 0.13628
  4 O1    0.58537 0.75000 0.86372
  5 Hg1   0.75124 0.25000 0.38526
  6 Hg1   0.24876 0.75000 0.61474
  7 Hg1   0.74876 0.25000 0.88526
  8 Hg1   0.25124 0.75000 0.11474
```

| Site | Atoms in the cell | Neighbours (within 1.2 times either atom's nearest, as they are or scaled by covalent radii, with no atom but hydrogen between; a cation among anions lists only those) |
| --- | --- | --- |
| O1 | 4 | 2 Hg at 2.03–2.04 Å |
| Hg1 | 4 | 2 O at 2.03–2.04 Å |

The ground state in r²SCAN, on a 7×4×4 mesh, where the highest filled level is at 3.7496 and the lowest empty one at 5.2892 eV. Its core levels, by atom, are:

```
       N       E                     dE             d eps       ncg     rms          rms(c)
DAV:   7    -0.224378729004E+03    0.67202E-06   -0.41803E-06  3428   0.184E-02
   1 F= -.22437873E+03 E0= -.22437873E+03  d E =-.339626E-20

the core state eigenenergies are
   1-  1s   -514.5090
   2-  1s   -514.5090
   3-  1s   -514.5090
   4-  1s   -514.5090
   5-  1s -83355.2149  2s -14810.3552  2p -12778.2087  3s  -3528.9997  3p  -2940.2761
       3d  -2322.8919  4s   -782.1380  4p   -588.0736  4d   -357.5963  4f   -101.8840
   6-  1s -83355.2149  2s -14810.3552  2p -12778.2087  3s  -3528.9997  3p  -2940.2761
       3d  -2322.8919  4s   -782.1380  4p   -588.0736  4d   -357.5963  4f   -101.8840
   7-  1s -83355.2149  2s -14810.3552  2p -12778.2087  3s  -3528.9997  3p  -2940.2761
       3d  -2322.8919  4s   -782.1380  4p   -588.0736  4d   -357.5963  4f   -101.8840
   8-  1s -83355.2149  2s -14810.3552  2p -12778.2087  3s  -3528.9997  3p  -2940.2761
       3d  -2322.8919  4s   -782.1380  4p   -588.0736  4d   -357.5963  4f   -101.8840
```

The ground state in LAK, on a 7×4×4 mesh, where the highest filled level is at 3.9573 and the lowest empty one at 5.5956 eV. Its core levels, by atom, are:

```
       N       E                     dE             d eps       ncg     rms          rms(c)
DAV:  11     0.210529780470E+03    0.29524E-06   -0.46540E-07  2452   0.716E-03
   1 F= 0.21052978E+03 E0= 0.21052978E+03  d E =-.597427E-40

the core state eigenenergies are
   1-  1s   -514.8180
   2-  1s   -514.8180
   3-  1s   -514.8180
   4-  1s   -514.8180
   5-  1s -83389.7744  2s -14832.1829  2p -12802.2253  3s  -3538.7355  3p  -2950.5989
       3d  -2334.5774  4s   -786.6735  4p   -592.5473  4d   -362.1335  4f   -105.8273
   6-  1s -83389.7744  2s -14832.1829  2p -12802.2253  3s  -3538.7355  3p  -2950.5989
       3d  -2334.5774  4s   -786.6735  4p   -592.5473  4d   -362.1335  4f   -105.8273
   7-  1s -83389.7744  2s -14832.1829  2p -12802.2253  3s  -3538.7355  3p  -2950.5989
       3d  -2334.5774  4s   -786.6735  4p   -592.5473  4d   -362.1335  4f   -105.8273
   8-  1s -83389.7744  2s -14832.1829  2p -12802.2253  3s  -3538.7355  3p  -2950.5989
       3d  -2334.5774  4s   -786.6735  4p   -592.5473  4d   -362.1335  4f   -105.8273
```

A level's depth is the highest filled level less its own energy:

| Site | Shell | Depth in r²SCAN (eV) | Depth in LAK (eV) |
| --- | --- | --- | --- |
| O1 | 1s | 518.259 | 518.775 |
| Hg1 | 4f | 105.634 | 109.785 |

Its holes are made in a supercell of 32 atoms, in which a hole's images lie at least 8.6 Å away. The electron leaves the cell, whose charge a uniform background cancels.

The charge's images are screened by the electrons' permittivity, which r²SCAN gives, for independent particles and at zero frequency, as:

```
  frequency dependent      REAL DIELECTRIC FUNCTION (independent particle, no local field effects) density-density
     E(ev)        X           Y           Z          XY          YZ          ZX
  --------------------------------------------------------------------------------------------------------------
    0.000000    6.904270    4.944346    5.982648    0.000000    0.000000    0.000000
```

With it, Ewald's sum for a point charge in this supercell gives 0.440 eV, which the images have taken off the hole's energy and is added back.

A hole in O1's 1s shell, on a 3×3×3 mesh. The settings with the hole are below, and then the last cycles without it and with it.

```
ENCUT = 450
LREAL = Auto
NBANDS = 152
ISMEAR = 0
SIGMA = 0.03
METAGGA = R2SCAN
ICORELEVEL = 2
CLNT = 1
CLN = 1
CLL = 0
CLZ = 1
NELECT = 288.0

       N       E                     dE             d eps       ncg     rms          rms(c)
DAV:   5    -0.896798490719E+03    0.59129E-04   -0.16542E-03  3816   0.173E-01    0.557E-02
DAV:   6    -0.896798495961E+03   -0.52420E-05   -0.14453E-04  2472   0.474E-02
   1 F= -.89679850E+03 E0= -.89679850E+03  d E =-.238330E-15
the core state eigenenergies are
   1-  1s   -517.3403

       N       E                     dE             d eps       ncg     rms          rms(c)
DAV:  13    -0.102597506833E+04   -0.44035E-04   -0.45339E-04  3200   0.864E-02    0.850E-02
DAV:  14    -0.102597508299E+04   -0.14660E-04   -0.64815E-05  2208   0.354E-02
   1 F= -.10259751E+04 E0= -.10259751E+04  d E =-.799313E-14
```

VASP's list of core levels for the supercell without the hole has it at -517.3403 eV. So the hole adds (-1025.975) − (-896.798) + (-517.340) + 0.440 = -646.076 eV to the level's depth.

A hole in Hg1's 4f shell, on a 3×3×3 mesh. The settings with the hole are below, and then the last cycles without it and with it.

```
ENCUT = 450
LREAL = Auto
NBANDS = 156
ISMEAR = 0
SIGMA = 0.03
NELECT = 296.0
METAGGA = R2SCAN
ICORELEVEL = 2
CLNT = 2
CLN = 4
CLL = 3
CLZ = 1

       N       E                     dE             d eps       ncg     rms          rms(c)
DAV:   7    -0.896832980545E+03    0.75296E-04   -0.75849E-04  4344   0.151E-01    0.287E-02
DAV:   8    -0.896832990981E+03   -0.10436E-04   -0.80804E-05  2112   0.379E-02
   1 F= -.89683299E+03 E0= -.89683299E+03  d E =-.294348E-24
the core state eigenenergies are
  17-  1s -83357.7012  2s -14812.8545  2p -12780.7069  3s  -3531.5168  3p  -2942.7935
       3d  -2325.4072  4s   -784.6808  4p   -590.6190  4d   -360.1441  4f   -104.4345

       N       E                     dE             d eps       ncg     rms          rms(c)
DAV:  11    -0.129499599538E+04    0.42791E-04   -0.46365E-04  3728   0.828E-02    0.995E-02
DAV:  12    -0.129499600246E+04   -0.70771E-05   -0.14683E-04  2696   0.437E-02
   1 F= -.12949960E+04 E0= -.12949960E+04  d E =-.188050E-87
```

VASP's list of core levels for the supercell without the hole has it at -104.4345 eV. So the hole adds (-1294.996) − (-896.833) + (-104.434) + 0.440 = -502.157 eV to the level's depth.

| Site | Depth (eV) | Hole taken from | What it adds (eV) | Sum (eV) |
| --- | --- | --- | --- | --- |
| O1 | 518.259 | O1 | -646.076 | -127.818 |
| Hg1 | 105.634 | Hg1 | -502.157 | -396.523 |

### Shifts

The mean of O's sums in MnNiO3, weighted by atoms, is -127.728 eV. So O1's line lies at -127.889 − (-127.728) = -0.16 eV from it. The column without the hole is the same difference of the depths alone, and the error bar is how much that changes in LAK.

| Element | Reference | Mean of its sums (eV) |
| --- | --- | --- |
| O | MnNiO3 | -127.728 |
| Mn | MnNiO3 | -386.277 |
| Ni | MnNiO3 | -565.558 |
| Hg | Mn3Hg2O8 | -397.175 |

| Line | Phase | Site | Atoms | Reference | Shift (eV) | That shell's level, without the hole (eV) | Own hole |
| --- | --- | --- | --- | --- | --- | --- | --- |
| O 1s | S2 | O1 | 12 | MnNiO3 | -0.16 ± 0.01 | -0.11 | yes |
| O 1s | S2 | O2 | 12 | MnNiO3 | -0.17 ± 0.03 | +0.19 | yes |
| O 1s | Mn3Hg2O8 | O1 | 2 | MnNiO3 | -0.06 ± 0.01 | +0.19 | yes |
| O 1s | Mn3Hg2O8 | O2 | 2 | MnNiO3 | +0.24 ± 0.02 | +0.49 | yes |
| O 1s | Mn3Hg2O8 | O3 | 4 | MnNiO3 | -0.09 ± 0.03 | +0.16 | no |
| O 1s | HgO | O1 | 4 | MnNiO3 | -0.09 ± 0.03 | +0.26 | yes |
| Mn 2p | S2 | Mn1 | 4 | MnNiO3 | -0.09 ± 0.16 | +0.02 | yes |
| Mn 2p | S2 | Mn2 | 4 | MnNiO3 | -0.10 ± 0.16 | -0.13 | yes |
| Mn 2p | Mn3Hg2O8 | Mn1 | 1 | MnNiO3 | +0.14 ± 0.01 | +0.08 | yes |
| Mn 2p | Mn3Hg2O8 | Mn2 | 2 | MnNiO3 | +0.19 ± 0.01 | +0.13 | no |
| Ni 2p | S2 | Ni1 | 4 | MnNiO3 | -0.17 ± 0.16 | -0.05 | yes |
| Hg 4f | S2 | Hg1 | 4 | Mn3Hg2O8 | +0.28 ± 0.02 | +0.38 | yes |
| Hg 4f | HgO | Hg1 | 4 | Mn3Hg2O8 | +0.65 ± 0.05 | +0.65 | yes |

Where a hole closes the gap in one of two crystals that are compared, that crystal's correction for images is added to the ± of that line's shifts and spacings, and where it does in both, the difference between their corrections is.

The spacing of two elements' lines needs no valence top, and no correction for images while both holes stay compact, so its change from a competing phase is the surer mark. Its error bar is how much the same change, taken from the depths alone, differs in LAK.

| Lines | Phase | Competing phase | Difference of the mean sums (eV) | The same in the competing phase (eV) | Change (eV) |
| --- | --- | --- | --- | --- | --- |
| Mn 2p − O 1s | S2 | MnNiO3 | -258.476 | -258.549 | +0.07 ± 0.17 |
| Mn 2p − O 1s | S2 | Mn3Hg2O8 | -258.476 | -258.371 | -0.10 ± 0.16 |
| Ni 2p − O 1s | S2 | MnNiO3 | -437.839 | -437.830 | -0.01 ± 0.17 |
| Hg 4f − O 1s | S2 | Mn3Hg2O8 | -269.002 | -269.445 | +0.44 ± 0.03 |
| Hg 4f − O 1s | S2 | HgO | -269.002 | -268.706 | -0.30 ± 0.05 |
| Ni 2p − Mn 2p | S2 | MnNiO3 | -179.363 | -179.281 | -0.08 ± 0.16 |
| Hg 4f − Mn 2p | S2 | Mn3Hg2O8 | -10.526 | -11.074 | +0.55 ± 0.18 |

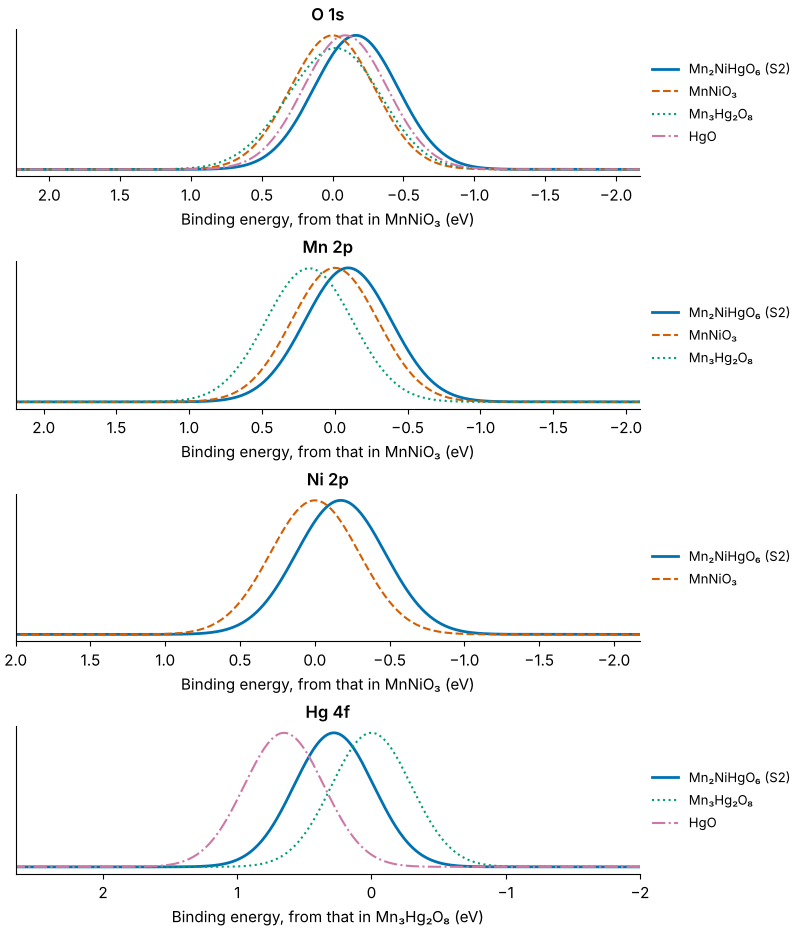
The core-level photoemission lines of Mn2NiHgO6 (S2) and of its competing phases, with a core hole, in r²SCAN+U. Each crystal's energies are counted from its own valence top, or Fermi level if it has no gap, so unless both are metals, an offset between two crystals' lines includes the difference between those zeros. Each panel's zero is the mean line of the phase that its axis names. Lines are drawn 0.7 eV wide, without spin–orbit partners or satellites.


Each is the whole time from the start to the converged result. Like runs can differ several times over from one machine to another.

```
```

## Valence photoemission of Mn2NiHgO6, polymorph S2

An X-ray ejects a valence electron from close to a nucleus, where its orbital is much as in the free atom. So the spectrum is the density of filled states, with each element's s, p, d and f parts weighted by that atomic shell's cross-section: I(E) = Σ (σ/s) × D(E), with s the share that is explained below. The weights fall at different rates as the photons harden, so two photon energies tell the orbitals apart.

The states are from r²SCAN+U, at a cutoff of 500 eV, on the structure that r²SCAN+rVV10 relaxed, and are repeated in LAK, a meta-GGA of another design, for an error bar. Their energies are Kohn–Sham levels, which put localised bands at too small a binding energy. Spin–orbit splitting, satellites, lifetimes and the angle of emission are left out. Spectra are broadened to 0.6 eV at half height.

A cross-section is for a whole electron, while D(E) counts only the part of each state that lies inside the atoms' spheres. So each cross-section is divided by the share of the free atom's orbital that lies inside the same sphere. That is rough where the share is small, as for a cation's empty outer shells.

Nothing bound by more than 34 eV is shown.

Polymorph S2 has the space group R-3c and 40 atoms in its cell.

Spins in S2 are parallel (ferromagnetic), the lowest order found in this cell; in MnNiO3 are parallel (ferromagnetic), as relaxed, which need not be the lowest order; in Mn3Hg2O8 are parallel (ferromagnetic), as relaxed, which need not be the lowest order. U − J is 1.8 eV on Mn (set by HSE06's moment) and 3.2 eV on Ni (set by HSE06's moment), in r²SCAN and LAK alike. The orbitals' filling isn't controlled, so a shell that can be filled in several ways need not be in the lowest, or in the same one in every run.

For reference, MnNiO3, Mn3Hg2O8 and HgO are relaxed in the same way and put through the same calculation. They made up the lowest mixture of competing phases at 0 K in the learned potential of the structure search. DFT may favour another mixture, so a sample that split could hold other phases, with other spectra.

The cross-sections are calculated for free atoms in their ground configurations, in the Hartree–Fock–Slater model, without relativity. For each electron of a shell l they are σ = (4π²αω/3)[l R(l − 1)² + (l + 1) R(l + 1)²]/(2l + 1), with R the radial dipole integral to the continuum. Each orbital is given the cross-section of the element's outermost shell of that kind. Where the filled s or p shell beneath is in the valence too, states within 6 eV of that deep band's peak are given the deep shell's cross-section instead. A d or f part with no such shell in the valence is mostly the neighbours' tails, and gets no weight.

| Shell | Level in the free atom (eV) | Barns per electron at 1.5 keV | Barns per electron at 6 keV | Radius set for the sphere (Å) | Share inside it |
| --- | --- | --- | --- | --- | --- |
| O 2s | -29.2 | 934 | 18.3 | 0.85 | 0.85 |
| O 2p | -14.2 | 63.5 | 0.31 | 0.85 | 0.778 |
| Mn 4s | -7.2 | 308 | 14.9 | 1.39 | 0.402 |
| Mn 4p | -3.6 | 81 | 1.36 | 1.39 | 0.135 |
| Mn 3d | -12.1 | 278 | 1.03 | 1.39 | 0.973 |
| Ni 4s | -7.9 | 370 | 19.3 | 1.24 | 0.391 |
| Ni 4p | -3.7 | 98.6 | 1.93 | 1.24 | 0.119 |
| Ni 3d | -15.2 | 661 | 2.87 | 1.24 | 0.979 |
| Hg 6s | -7.7 | 355 | 27.6 | 1.32 | 0.361 |
| Hg 6p | -3.6 | 130 | 9.32 | 1.32 | 0.107 |
| Hg 5d | -17.3 | 2990 | 113 | 1.32 | 0.955 |

### Mn2NiHgO6, polymorph S2

In r²SCAN+U, on a 6×6×2 mesh, the highest filled level is at 5.2690 eV. The settings and the last cycles are below, and then, as a sample of VASP's projections, those of the highest filled band of spin up at the first k-point. The atoms are 24 O, 8 Mn, 4 Ni, 4 Hg, in that order.

```
ENCUT = 500
ISMEAR = 0
SIGMA = 0.03
ISPIN = 2
LDAU = True
LDAUL = -1 2 2 -1
LDAUU = 0.0 1.8 3.2 0.0
METAGGA = R2SCAN
LORBIT = 1
RWIGS = 0.85 1.39 1.24 1.32

       N       E                     dE             d eps       ncg     rms          rms(c)
DAV:  21    -0.570985331368E+03   -0.47532E-04   -0.19234E-04 24144   0.221E-01    0.378E-02
DAV:  22    -0.570985355280E+03   -0.23911E-04   -0.67840E-05 19672   0.172E-01
   1 F= -.57098536E+03 E0= -.57098536E+03  d E =-.879954E-50  mag=    32.0001

band   224 # energy    5.16963087 # occ.  1.00000000
ion      s     py     pz     px    dxy    dyz    dz2    dxz  x2-y2  fy3x2   fxyz   fyz2    fz3   fxz2   fzx2    fx3    tot
    1  0.000  0.025  0.000  0.019  0.000  0.000  0.000  0.000  0.000  0.000  0.000  0.000  0.000  0.000  0.000  0.000  0.044
    2  0.000  0.012  0.006  0.029  0.000  0.000  0.000  0.000  0.000  0.000  0.000  0.000  0.000  0.000  0.000  0.000  0.048
    3  0.000  0.004  0.006  0.004  0.000  0.000  0.000  0.000  0.000  0.000  0.000  0.000  0.000  0.000  0.000  0.000  0.014
    4  0.000  0.005  0.005  0.003  0.000  0.000  0.000  0.000  0.000  0.000  0.000  0.000  0.000  0.000  0.000  0.000  0.014
    5  0.000  0.025  0.000  0.019  0.000  0.000  0.000  0.000  0.000  0.000  0.000  0.000  0.000  0.000  0.000  0.000  0.044
    6  0.000  0.033  0.000  0.006  0.000  0.000  0.000  0.000  0.000  0.000  0.000  0.000  0.000  0.000  0.000  0.000  0.039
    7  0.000  0.012  0.002  0.000  0.000  0.000  0.000  0.000  0.000  0.000  0.000  0.000  0.000  0.000  0.000  0.000  0.014
    8  0.000  0.003  0.000  0.010  0.000  0.000  0.000  0.000  0.000  0.000  0.000  0.000  0.000  0.000  0.000  0.000  0.013
    9  0.000  0.003  0.002  0.010  0.000  0.000  0.000  0.000  0.000  0.000  0.000  0.000  0.000  0.000  0.000  0.000  0.014
   10  0.000  0.013  0.000  0.000  0.000  0.000  0.000  0.000  0.000  0.000  0.000  0.000  0.000  0.000  0.000  0.000  0.013
   11  0.000  0.012  0.001  0.000  0.000  0.000  0.000  0.000  0.000  0.000  0.000  0.000  0.000  0.000  0.000  0.000  0.013
   12  0.000  0.003  0.001  0.009  0.000  0.000  0.000  0.000  0.000  0.000  0.000  0.000  0.000  0.000  0.000  0.000  0.013
   13  0.000  0.012  0.006  0.029  0.000  0.000  0.000  0.000  0.000  0.000  0.000  0.000  0.000  0.000  0.000  0.000  0.048
   14  0.000  0.035  0.007  0.000  0.000  0.000  0.000  0.000  0.000  0.000  0.000  0.000  0.000  0.000  0.000  0.000  0.043
   15  0.000  0.005  0.005  0.003  0.000  0.000  0.000  0.000  0.000  0.000  0.000  0.000  0.000  0.000  0.000  0.000  0.014
   16  0.000  0.004  0.006  0.004  0.000  0.000  0.000  0.000  0.000  0.000  0.000  0.000  0.000  0.000  0.000  0.000  0.014
   17  0.000  0.033  0.000  0.006  0.000  0.000  0.000  0.000  0.000  0.000  0.000  0.000  0.000  0.000  0.000  0.000  0.039
   18  0.000  0.035  0.007  0.000  0.000  0.000  0.000  0.000  0.000  0.000  0.000  0.000  0.000  0.000  0.000  0.000  0.043
   19  0.000  0.003  0.000  0.010  0.000  0.000  0.000  0.000  0.000  0.000  0.000  0.000  0.000  0.000  0.000  0.000  0.013
   20  0.000  0.012  0.002  0.000  0.000  0.000  0.000  0.000  0.000  0.000  0.000  0.000  0.000  0.000  0.000  0.000  0.014
   21  0.000  0.013  0.000  0.000  0.000  0.000  0.000  0.000  0.000  0.000  0.000  0.000  0.000  0.000  0.000  0.000  0.013
   22  0.000  0.003  0.002  0.010  0.000  0.000  0.000  0.000  0.000  0.000  0.000  0.000  0.000  0.000  0.000  0.000  0.014
   23  0.000  0.003  0.001  0.009  0.000  0.000  0.000  0.000  0.000  0.000  0.000  0.000  0.000  0.000  0.000  0.000  0.013
   24  0.000  0.012  0.001  0.000  0.000  0.000  0.000  0.000  0.000  0.000  0.000  0.000  0.000  0.000  0.000  0.000  0.013
   25  0.000  0.001  0.000  0.001  0.000  0.002  0.000  0.006  0.003  0.000  0.002  0.000  0.000  0.000  0.001  0.000  0.017
   26  0.000  0.002  0.000  0.000  0.003  0.008  0.000  0.000  0.001  0.000  0.003  0.000  0.000  0.000  0.001  0.000  0.017
   27  0.000  0.001  0.000  0.000  0.002  0.001  0.000  0.001  0.005  0.000  0.002  0.001  0.000  0.000  0.000  0.000  0.013
   28  0.000  0.000  0.000  0.001  0.002  0.000  0.000  0.002  0.004  0.000  0.001  0.000  0.000  0.001  0.001  0.000  0.013
   29  0.000  0.002  0.000  0.000  0.003  0.008  0.000  0.000  0.001  0.000  0.003  0.000  0.000  0.000  0.001  0.000  0.017
   30  0.000  0.001  0.000  0.001  0.000  0.002  0.000  0.006  0.003  0.000  0.002  0.000  0.000  0.000  0.001  0.000  0.017
   31  0.000  0.000  0.000  0.001  0.002  0.000  0.000  0.002  0.004  0.000  0.001  0.000  0.000  0.001  0.001  0.000  0.013
   32  0.000  0.001  0.000  0.000  0.002  0.001  0.000  0.001  0.005  0.000  0.002  0.001  0.000  0.000  0.000  0.000  0.013
   33  0.000  0.001  0.000  0.000  0.017  0.016  0.000  0.005  0.004  0.000  0.000  0.000  0.000  0.000  0.000  0.000  0.043
   34  0.000  0.000  0.000  0.000  0.012  0.013  0.000  0.008  0.009  0.000  0.000  0.000  0.000  0.000  0.000  0.000  0.043
   35  0.000  0.000  0.000  0.000  0.012  0.013  0.000  0.008  0.009  0.000  0.000  0.000  0.000  0.000  0.000  0.000  0.043
   36  0.000  0.001  0.000  0.000  0.017  0.016  0.000  0.005  0.004  0.000  0.000  0.000  0.000  0.000  0.000  0.000  0.043
   37  0.000  0.000  0.000  0.000  0.003  0.002  0.000  0.000  0.000  0.000  0.000  0.000  0.000  0.000  0.000  0.000  0.006
   38  0.000  0.000  0.000  0.000  0.001  0.001  0.000  0.001  0.002  0.000  0.000  0.000  0.000  0.000  0.000  0.000  0.006
   39  0.000  0.000  0.000  0.000  0.001  0.001  0.000  0.001  0.002  0.000  0.000  0.000  0.000  0.000  0.000  0.000  0.006
   40 -0.000  0.000  0.000  0.000  0.003  0.002  0.000  0.000  0.000  0.000  0.000  0.000  0.000  0.000  0.000  0.000  0.006
tot    0.003  0.326  0.063  0.185  0.080  0.086  0.000  0.048  0.057  0.000  0.016  0.003  0.000  0.002  0.008  0.000  0.878
```

In LAK+U, on a 6×6×2 mesh, the highest filled level is at 5.4788 eV. The settings and the last cycles are below, and then, as a sample of VASP's projections, those of the highest filled band of spin up at the first k-point. The atoms are 24 O, 8 Mn, 4 Ni, 4 Hg, in that order.

```
ENCUT = 500
ISMEAR = 0
SIGMA = 0.03
ISPIN = 2
LDAU = True
LDAUL = -1 2 2 -1
LDAUU = 0.0 1.8 3.2 0.0
METAGGA = LAK
LORBIT = 1
RWIGS = 0.85 1.39 1.24 1.32

       N       E                     dE             d eps       ncg     rms          rms(c)
DAV:  21     0.950662636247E+02    0.11645E-03   -0.21667E-04 24016   0.256E-01    0.246E-02
DAV:  22     0.950662544185E+02   -0.92062E-05   -0.20078E-04 24928   0.154E-01
   1 F= 0.95066254E+02 E0= 0.95066254E+02  d E =-.638748E-23  mag=    31.9989

band   224 # energy    5.39699890 # occ.  1.00000000
ion      s     py     pz     px    dxy    dyz    dz2    dxz  x2-y2  fy3x2   fxyz   fyz2    fz3   fxz2   fzx2    fx3    tot
    1  0.000  0.026  0.000  0.017  0.000  0.000  0.000  0.000  0.000  0.000  0.000  0.000  0.000  0.000  0.000  0.000  0.043
    2  0.000  0.011  0.006  0.035  0.000  0.000  0.000  0.000  0.000  0.000  0.000  0.000  0.000  0.000  0.000  0.000  0.052
    3  0.000  0.002  0.007  0.007  0.000  0.000  0.000  0.000  0.000  0.000  0.000  0.000  0.000  0.000  0.000  0.000  0.016
    4  0.000  0.006  0.006  0.002  0.000  0.000  0.000  0.000  0.000  0.000  0.000  0.000  0.000  0.000  0.000  0.000  0.014
    5  0.000  0.026  0.000  0.017  0.000  0.000  0.000  0.000  0.000  0.000  0.000  0.000  0.000  0.000  0.000  0.000  0.043
    6  0.000  0.027  0.000  0.007  0.000  0.000  0.000  0.000  0.000  0.000  0.000  0.000  0.000  0.000  0.000  0.000  0.035
    7  0.000  0.011  0.002  0.000  0.000  0.000  0.000  0.000  0.000  0.000  0.000  0.000  0.000  0.000  0.000  0.000  0.014
    8  0.000  0.004  0.000  0.008  0.000  0.000  0.000  0.000  0.000  0.000  0.000  0.000  0.000  0.000  0.000  0.000  0.012
    9  0.000  0.003  0.002  0.010  0.000  0.000  0.000  0.000  0.000  0.000  0.000  0.000  0.000  0.000  0.000  0.000  0.014
   10  0.000  0.012  0.000  0.001  0.000  0.000  0.000  0.000  0.000  0.000  0.000  0.000  0.000  0.000  0.000  0.000  0.013
   11  0.000  0.009  0.001  0.001  0.000  0.000  0.000  0.000  0.000  0.000  0.000  0.000  0.000  0.000  0.000  0.000  0.011
   12  0.000  0.003  0.001  0.007  0.000  0.000  0.000  0.000  0.000  0.000  0.000  0.000  0.000  0.000  0.000  0.000  0.011
   13  0.000  0.011  0.006  0.035  0.000  0.000  0.000  0.000  0.000  0.000  0.000  0.000  0.000  0.000  0.000  0.000  0.052
   14  0.000  0.038  0.008  0.000  0.000  0.000  0.000  0.000  0.000  0.000  0.000  0.000  0.000  0.000  0.000  0.000  0.046
   15  0.000  0.006  0.006  0.002  0.000  0.000  0.000  0.000  0.000  0.000  0.000  0.000  0.000  0.000  0.000  0.000  0.014
   16  0.000  0.002  0.007  0.007  0.000  0.000  0.000  0.000  0.000  0.000  0.000  0.000  0.000  0.000  0.000  0.000  0.016
   17  0.000  0.027  0.000  0.007  0.000  0.000  0.000  0.000  0.000  0.000  0.000  0.000  0.000  0.000  0.000  0.000  0.035
   18  0.000  0.038  0.008  0.000  0.000  0.000  0.000  0.000  0.000  0.000  0.000  0.000  0.000  0.000  0.000  0.000  0.046
   19  0.000  0.004  0.000  0.008  0.000  0.000  0.000  0.000  0.000  0.000  0.000  0.000  0.000  0.000  0.000  0.000  0.012
   20  0.000  0.011  0.002  0.000  0.000  0.000  0.000  0.000  0.000  0.000  0.000  0.000  0.000  0.000  0.000  0.000  0.014
   21  0.000  0.012  0.000  0.001  0.000  0.000  0.000  0.000  0.000  0.000  0.000  0.000  0.000  0.000  0.000  0.000  0.013
   22  0.000  0.003  0.002  0.010  0.000  0.000  0.000  0.000  0.000  0.000  0.000  0.000  0.000  0.000  0.000  0.000  0.014
   23  0.000  0.003  0.001  0.007  0.000  0.000  0.000  0.000  0.000  0.000  0.000  0.000  0.000  0.000  0.000  0.000  0.011
   24  0.000  0.009  0.001  0.001  0.000  0.000  0.000  0.000  0.000  0.000  0.000  0.000  0.000  0.000  0.000  0.000  0.011
   25  0.000  0.001  0.000  0.001  0.000  0.003  0.000  0.005  0.003  0.000  0.003  0.000  0.000  0.000  0.001  0.000  0.016
   26  0.000  0.002  0.000  0.000  0.002  0.007  0.000  0.001  0.000  0.000  0.003  0.000  0.000  0.000  0.001  0.000  0.016
   27  0.000  0.001  0.000  0.000  0.002  0.001  0.000  0.001  0.003  0.000  0.002  0.001  0.000  0.000  0.000  0.000  0.011
   28  0.000  0.000  0.000  0.001  0.002  0.000  0.000  0.001  0.003  0.000  0.001  0.000  0.000  0.001  0.001  0.000  0.011
   29  0.000  0.002  0.000  0.000  0.002  0.007  0.000  0.001  0.000  0.000  0.003  0.000  0.000  0.000  0.001  0.000  0.016
   30  0.000  0.001  0.000  0.001  0.000  0.003  0.000  0.005  0.003  0.000  0.003  0.000  0.000  0.000  0.001  0.000  0.016
   31  0.000  0.000  0.000  0.001  0.002  0.000  0.000  0.001  0.003  0.000  0.001  0.000  0.000  0.001  0.001  0.000  0.011
   32  0.000  0.001  0.000  0.000  0.002  0.001  0.000  0.001  0.003  0.000  0.002  0.001  0.000  0.000  0.000  0.000  0.011
   33  0.000  0.001  0.000  0.000  0.018  0.018  0.000  0.005  0.003  0.000  0.000  0.000  0.000  0.000  0.000  0.000  0.046
   34  0.000  0.000  0.000  0.000  0.009  0.012  0.000  0.011  0.012  0.000  0.000  0.000  0.000  0.000  0.000  0.000  0.046
   35  0.000  0.000  0.000  0.000  0.009  0.012  0.000  0.011  0.012  0.000  0.000  0.000  0.000  0.000  0.000  0.000  0.046
   36  0.000  0.001  0.000  0.000  0.018  0.018  0.000  0.005  0.003  0.000  0.000  0.000  0.000  0.000  0.000  0.000  0.046
   37  0.000  0.000  0.000  0.000  0.002  0.002  0.000  0.000  0.000  0.000  0.000  0.000  0.000  0.000  0.000  0.000  0.005
   38  0.000  0.000  0.000  0.000  0.001  0.001  0.000  0.001  0.001  0.000  0.000  0.000  0.000  0.000  0.000  0.000  0.005
   39  0.000  0.000  0.000  0.000  0.001  0.001  0.000  0.001  0.001  0.000  0.000  0.000  0.000  0.000  0.000  0.000  0.005
   40  0.000  0.000  0.000  0.000  0.002  0.002  0.000  0.000  0.000  0.000  0.000  0.000  0.000  0.000  0.000  0.000  0.005
tot    0.003  0.311  0.068  0.197  0.075  0.086  0.000  0.051  0.055  0.000  0.015  0.003  0.000  0.002  0.008  0.000  0.875
```

The filled states of r²SCAN+U, per eV and atom, summed from VASP's projections with a Gaussian of standard deviation 0.15 eV, and the two spectra in barns per eV and atom, are below. Rows with next to no filled states are left out.

| Binding energy (eV) | O s | O p | Mn s | Mn p | Mn d | Mn f | Ni s | Ni p | Ni d | Hg s | Hg p | Hg d | At 1.5 keV | At 6 keV |
| --- | --- | --- | --- | --- | --- | --- | --- | --- | --- | --- | --- | --- | --- | --- |
| -0.4 | 0.000 | 0.001 | 0.000 | 0.000 | 0.000 | 0.000 | 0.000 | 0.000 | 0.000 | 0.000 | 0.000 | 0.000 | 5.19 | 0.0723 |
| -0.2 | 0.000 | 0.017 | 0.000 | 0.000 | 0.005 | 0.001 | 0.000 | 0.000 | 0.005 | 0.000 | 0.000 | 0.001 | 19.3 | 0.294 |
| 0.0 | 0.001 | 0.079 | 0.000 | 0.002 | 0.022 | 0.002 | 0.000 | 0.000 | 0.024 | 0.000 | 0.000 | 0.003 | 47.9 | 0.816 |
| 0.2 | 0.001 | 0.140 | 0.000 | 0.004 | 0.038 | 0.004 | 0.000 | 0.001 | 0.038 | 0.000 | 0.001 | 0.009 | 89.3 | 1.69 |
| 0.4 | 0.002 | 0.204 | 0.000 | 0.007 | 0.054 | 0.006 | 0.000 | 0.001 | 0.051 | 0.000 | 0.002 | 0.018 | 142 | 2.82 |
| 0.6 | 0.003 | 0.282 | 0.001 | 0.009 | 0.058 | 0.010 | 0.001 | 0.002 | 0.091 | 0.001 | 0.002 | 0.026 | 208 | 4.11 |
| 0.8 | 0.003 | 0.398 | 0.001 | 0.013 | 0.066 | 0.016 | 0.001 | 0.003 | 0.162 | 0.001 | 0.003 | 0.037 | 275 | 5.34 |
| 1.0 | 0.004 | 0.440 | 0.002 | 0.015 | 0.078 | 0.017 | 0.001 | 0.003 | 0.196 | 0.001 | 0.004 | 0.041 | 321 | 6.17 |
| 1.2 | 0.004 | 0.396 | 0.003 | 0.015 | 0.082 | 0.014 | 0.001 | 0.004 | 0.193 | 0.001 | 0.004 | 0.041 | 341 | 6.56 |
| 1.4 | 0.004 | 0.371 | 0.003 | 0.018 | 0.087 | 0.012 | 0.002 | 0.004 | 0.193 | 0.002 | 0.003 | 0.042 | 353 | 6.76 |
| 1.6 | 0.005 | 0.384 | 0.004 | 0.021 | 0.102 | 0.012 | 0.002 | 0.005 | 0.215 | 0.003 | 0.003 | 0.042 | 365 | 6.83 |
| 1.8 | 0.005 | 0.410 | 0.005 | 0.024 | 0.117 | 0.013 | 0.002 | 0.005 | 0.229 | 0.004 | 0.003 | 0.038 | 368 | 6.72 |
| 2.0 | 0.005 | 0.417 | 0.005 | 0.028 | 0.118 | 0.014 | 0.003 | 0.006 | 0.215 | 0.004 | 0.004 | 0.035 | 354 | 6.45 |
| 2.2 | 0.005 | 0.404 | 0.006 | 0.030 | 0.114 | 0.015 | 0.003 | 0.006 | 0.169 | 0.004 | 0.004 | 0.031 | 333 | 6.21 |
| 2.4 | 0.006 | 0.385 | 0.007 | 0.029 | 0.104 | 0.014 | 0.004 | 0.005 | 0.149 | 0.004 | 0.004 | 0.031 | 328 | 6.3 |
| 2.6 | 0.006 | 0.360 | 0.009 | 0.025 | 0.114 | 0.012 | 0.004 | 0.005 | 0.189 | 0.004 | 0.004 | 0.037 | 344 | 6.73 |
| 2.8 | 0.006 | 0.329 | 0.010 | 0.022 | 0.134 | 0.011 | 0.003 | 0.005 | 0.206 | 0.004 | 0.004 | 0.042 | 359 | 7.15 |
| 3.0 | 0.005 | 0.282 | 0.012 | 0.019 | 0.147 | 0.009 | 0.002 | 0.004 | 0.173 | 0.005 | 0.003 | 0.041 | 363 | 7.48 |
| 3.2 | 0.005 | 0.266 | 0.015 | 0.019 | 0.176 | 0.009 | 0.002 | 0.004 | 0.160 | 0.006 | 0.002 | 0.046 | 367 | 8.05 |
| 3.4 | 0.005 | 0.255 | 0.014 | 0.020 | 0.193 | 0.007 | 0.001 | 0.004 | 0.127 | 0.007 | 0.002 | 0.056 | 379 | 8.99 |
| 3.6 | 0.005 | 0.236 | 0.011 | 0.020 | 0.218 | 0.006 | 0.002 | 0.004 | 0.079 | 0.007 | 0.002 | 0.066 | 405 | 10.3 |
| 3.8 | 0.006 | 0.263 | 0.011 | 0.022 | 0.247 | 0.006 | 0.002 | 0.005 | 0.073 | 0.006 | 0.001 | 0.084 | 454 | 12.2 |
| 4.0 | 0.006 | 0.287 | 0.011 | 0.023 | 0.270 | 0.006 | 0.003 | 0.005 | 0.082 | 0.004 | 0.001 | 0.107 | 515 | 14.3 |
| 4.2 | 0.005 | 0.300 | 0.011 | 0.023 | 0.264 | 0.005 | 0.002 | 0.004 | 0.084 | 0.004 | 0.002 | 0.119 | 562 | 16 |
| 4.4 | 0.005 | 0.289 | 0.011 | 0.022 | 0.237 | 0.005 | 0.002 | 0.004 | 0.081 | 0.005 | 0.003 | 0.132 | 590 | 17.5 |
| 4.6 | 0.004 | 0.250 | 0.010 | 0.018 | 0.202 | 0.004 | 0.002 | 0.005 | 0.071 | 0.004 | 0.003 | 0.144 | 603 | 18.5 |
| 4.8 | 0.004 | 0.222 | 0.010 | 0.015 | 0.162 | 0.003 | 0.002 | 0.005 | 0.061 | 0.004 | 0.002 | 0.141 | 626 | 19.9 |
| 5.0 | 0.003 | 0.219 | 0.011 | 0.015 | 0.142 | 0.003 | 0.003 | 0.006 | 0.059 | 0.004 | 0.002 | 0.165 | 708 | 23.2 |
| 5.2 | 0.003 | 0.227 | 0.012 | 0.014 | 0.148 | 0.003 | 0.004 | 0.006 | 0.066 | 0.005 | 0.002 | 0.234 | 841 | 28.1 |
| 5.4 | 0.003 | 0.243 | 0.012 | 0.014 | 0.149 | 0.003 | 0.008 | 0.005 | 0.088 | 0.005 | 0.002 | 0.272 | 942 | 31.6 |
| 5.6 | 0.003 | 0.247 | 0.012 | 0.015 | 0.140 | 0.003 | 0.011 | 0.005 | 0.119 | 0.004 | 0.002 | 0.255 | 962 | 32.2 |
| 5.8 | 0.003 | 0.214 | 0.012 | 0.013 | 0.121 | 0.002 | 0.009 | 0.004 | 0.107 | 0.003 | 0.002 | 0.242 | 946 | 31.9 |
| 6.0 | 0.002 | 0.192 | 0.016 | 0.011 | 0.105 | 0.002 | 0.006 | 0.003 | 0.067 | 0.004 | 0.002 | 0.254 | 956 | 33 |
| 6.2 | 0.002 | 0.202 | 0.018 | 0.012 | 0.107 | 0.002 | 0.006 | 0.003 | 0.045 | 0.005 | 0.002 | 0.282 | 1010 | 35.8 |
| 6.4 | 0.002 | 0.190 | 0.016 | 0.013 | 0.097 | 0.002 | 0.005 | 0.002 | 0.025 | 0.005 | 0.002 | 0.323 | 1080 | 38.9 |
| 6.6 | 0.002 | 0.189 | 0.016 | 0.013 | 0.100 | 0.002 | 0.003 | 0.001 | 0.016 | 0.007 | 0.002 | 0.341 | 1120 | 40.5 |
| 6.8 | 0.002 | 0.208 | 0.018 | 0.014 | 0.118 | 0.002 | 0.003 | 0.002 | 0.016 | 0.013 | 0.003 | 0.340 | 1040 | 37.7 |
| 7.0 | 0.001 | 0.167 | 0.014 | 0.011 | 0.101 | 0.001 | 0.003 | 0.001 | 0.011 | 0.012 | 0.002 | 0.248 | 798 | 29 |
| 7.2 | 0.001 | 0.099 | 0.008 | 0.006 | 0.071 | 0.001 | 0.003 | 0.001 | 0.005 | 0.011 | 0.001 | 0.111 | 477 | 17.3 |
| 7.4 | 0.000 | 0.048 | 0.004 | 0.003 | 0.039 | 0.000 | 0.001 | 0.000 | 0.002 | 0.009 | 0.000 | 0.036 | 217 | 7.87 |
| 7.6 | 0.000 | 0.009 | 0.001 | 0.000 | 0.007 | 0.000 | 0.000 | 0.000 | 0.000 | 0.002 | 0.000 | 0.006 | 73 | 2.65 |
| 7.8 | 0.000 | 0.000 | 0.000 | 0.000 | 0.000 | 0.000 | 0.000 | 0.000 | 0.000 | 0.000 | 0.000 | 0.000 | 16.9 | 0.616 |
| 17.8 | 0.013 | 0.000 | 0.000 | 0.000 | 0.001 | 0.000 | 0.000 | 0.000 | 0.000 | 0.000 | 0.000 | 0.000 | 118 | 2.29 |
| 18.0 | 0.191 | 0.000 | 0.001 | 0.007 | 0.012 | 0.003 | 0.000 | 0.001 | 0.002 | 0.000 | 0.000 | 0.000 | 381 | 7.41 |
| 18.2 | 0.744 | 0.001 | 0.002 | 0.029 | 0.045 | 0.012 | 0.001 | 0.006 | 0.008 | 0.000 | 0.001 | 0.002 | 765 | 14.9 |
| 18.4 | 1.102 | 0.001 | 0.002 | 0.051 | 0.068 | 0.019 | 0.003 | 0.007 | 0.007 | 0.002 | 0.002 | 0.004 | 996 | 19.6 |
| 18.6 | 0.839 | 0.001 | 0.004 | 0.047 | 0.050 | 0.014 | 0.004 | 0.003 | 0.002 | 0.002 | 0.002 | 0.004 | 890 | 17.7 |
| 18.8 | 0.418 | 0.001 | 0.009 | 0.025 | 0.019 | 0.006 | 0.003 | 0.001 | 0.001 | 0.001 | 0.001 | 0.002 | 603 | 12.2 |
| 19.0 | 0.253 | 0.001 | 0.012 | 0.015 | 0.008 | 0.003 | 0.002 | 0.001 | 0.001 | 0.001 | 0.001 | 0.001 | 374 | 7.73 |
| 19.2 | 0.175 | 0.001 | 0.015 | 0.008 | 0.004 | 0.002 | 0.001 | 0.001 | 0.000 | 0.000 | 0.000 | 0.001 | 272 | 5.8 |
| 19.4 | 0.215 | 0.001 | 0.025 | 0.006 | 0.003 | 0.001 | 0.001 | 0.001 | 0.000 | 0.001 | 0.001 | 0.001 | 243 | 5.33 |
| 19.6 | 0.194 | 0.001 | 0.025 | 0.004 | 0.002 | 0.001 | 0.001 | 0.001 | 0.000 | 0.001 | 0.001 | 0.001 | 211 | 4.7 |
| 19.8 | 0.118 | 0.000 | 0.017 | 0.002 | 0.001 | 0.001 | 0.001 | 0.000 | 0.000 | 0.001 | 0.000 | 0.000 | 146 | 3.29 |
| 20.0 | 0.045 | 0.000 | 0.007 | 0.000 | 0.000 | 0.000 | 0.001 | 0.000 | 0.000 | 0.000 | 0.000 | 0.000 | 75 | 1.71 |
| 20.2 | 0.007 | 0.000 | 0.001 | 0.000 | 0.000 | 0.000 | 0.000 | 0.000 | 0.000 | 0.000 | 0.000 | 0.000 | 27.2 | 0.624 |

The peaks at 1.5 keV are below. A peak's place in LAK is the energy that has the same share of the electrons above it.

| Phase | Binding energy (eV) | In LAK (eV) | Height (b/eV per atom) | Made of |
| --- | --- | --- | --- | --- |
| S2 | 6.6 ± <0.1 | 6.6 | 1120 | Hg d 91% |
| S2 | 18.4 ± 0.5 | 18.9 | 996 | O s 94% |

### MnNiO3, a competing phase

In r²SCAN+U, on a 7×8×6 mesh, the highest filled level is at 5.6543 eV. The settings and the last cycles are below, and then, as a sample of VASP's projections, those of the highest filled band of spin up at the first k-point. The atoms are 6 O, 2 Mn, 2 Ni, in that order.

```
ENCUT = 500
ISMEAR = 0
SIGMA = 0.03
ISPIN = 2
LDAU = True
LDAUL = -1 2 2
LDAUU = 0.0 1.8 3.2
METAGGA = R2SCAN
LORBIT = 1
RWIGS = 0.85 1.39 1.24

       N       E                     dE             d eps       ncg     rms          rms(c)
DAV:  20    -0.107263570001E+03   -0.31232E-04   -0.19384E-05 34936   0.206E-01    0.144E-02
DAV:  21    -0.107263575993E+03   -0.59915E-05   -0.27206E-05 38816   0.201E-01
   1 F= -.10726358E+03 E0= -.10726358E+03  d E =-.458912E-19  mag=    10.0001

band    56 # energy    5.27933243 # occ.  1.00000000
ion      s     py     pz     px    dxy    dyz    dz2    dxz  x2-y2  fy3x2   fxyz   fyz2    fz3   fxz2   fzx2    fx3    tot
    1  0.000  0.000  0.062  0.102  0.000  0.000  0.000  0.000  0.000  0.000  0.000  0.000  0.000  0.000  0.000  0.000  0.164
    2  0.001  0.044  0.007  0.023  0.000  0.000  0.000  0.000  0.000  0.000  0.000  0.000  0.000  0.000  0.000  0.000  0.075
    3  0.001  0.002  0.028  0.002  0.000  0.000  0.000  0.000  0.000  0.000  0.000  0.000  0.000  0.000  0.000  0.000  0.034
    4  0.000  0.000  0.062  0.102  0.000  0.000  0.000  0.000  0.000  0.000  0.000  0.000  0.000  0.000  0.000  0.000  0.164
    5  0.001  0.002  0.028  0.002  0.000  0.000  0.000  0.000  0.000  0.000  0.000  0.000  0.000  0.000  0.000  0.000  0.034
    6  0.001  0.044  0.007  0.023  0.000  0.000  0.000  0.000  0.000  0.000  0.000  0.000  0.000  0.000  0.000  0.000  0.075
    7  0.000  0.000  0.000  0.003  0.003  0.025  0.000  0.015  0.007  0.000  0.001  0.003  0.000  0.000  0.000  0.000  0.058
    8  0.000  0.000  0.000  0.003  0.003  0.025  0.000  0.015  0.007  0.000  0.001  0.003  0.000  0.000  0.000  0.000  0.058
    9  0.000  0.000  0.000  0.001  0.004  0.048  0.000  0.023  0.017  0.000  0.000  0.000  0.000  0.000  0.000  0.000  0.092
   10  0.000  0.000  0.000  0.001  0.004  0.048  0.000  0.023  0.017  0.000  0.000  0.000  0.000  0.000  0.000  0.000  0.092
tot    0.005  0.092  0.193  0.263  0.014  0.147  0.000  0.075  0.048  0.000  0.003  0.007  0.000  0.001  0.000  0.000  0.846
```

In LAK+U, on a 7×8×6 mesh, the highest filled level is at 5.8624 eV. The settings and the last cycles are below, and then, as a sample of VASP's projections, those of the highest filled band of spin up at the first k-point. The atoms are 6 O, 2 Mn, 2 Ni, in that order.

```
ENCUT = 500
ISMEAR = 0
SIGMA = 0.03
ISPIN = 2
LDAU = True
LDAUL = -1 2 2
LDAUU = 0.0 1.8 3.2
METAGGA = LAK
LORBIT = 1
RWIGS = 0.85 1.39 1.24

       N       E                     dE             d eps       ncg     rms          rms(c)
DAV:  21    -0.280409356721E+02    0.12195E-04   -0.35329E-05 38880   0.354E-01    0.112E-02
DAV:  22    -0.280409289472E+02    0.67249E-05   -0.31553E-05 36680   0.172E-01
   1 F= -.28040929E+02 E0= -.28040929E+02  d E =-.142483E-44  mag=    10.0001

band    56 # energy    5.51366934 # occ.  1.00000000
ion      s     py     pz     px    dxy    dyz    dz2    dxz  x2-y2  fy3x2   fxyz   fyz2    fz3   fxz2   fzx2    fx3    tot
    1  0.000  0.000  0.065  0.095  0.000  0.000  0.000  0.000  0.000  0.000  0.000  0.000  0.000  0.000  0.000  0.000  0.161
    2  0.001  0.050  0.011  0.026  0.000  0.000  0.000  0.000  0.000  0.000  0.000  0.000  0.000  0.000  0.000  0.000  0.088
    3  0.001  0.000  0.022  0.001  0.000  0.000  0.000  0.000  0.000  0.000  0.000  0.000  0.000  0.000  0.000  0.000  0.026
    4  0.000  0.000  0.065  0.095  0.000  0.000  0.000  0.000  0.000  0.000  0.000  0.000  0.000  0.000  0.000  0.000  0.161
    5  0.001  0.000  0.022  0.001  0.000  0.000  0.000  0.000  0.000  0.000  0.000  0.000  0.000  0.000  0.000  0.000  0.026
    6  0.001  0.050  0.011  0.026  0.000  0.000  0.000  0.000  0.000  0.000  0.000  0.000  0.000  0.000  0.000  0.000  0.088
    7  0.000  0.001  0.000  0.003  0.003  0.026  0.000  0.010  0.005  0.000  0.001  0.003  0.000  0.000  0.000  0.000  0.052
    8  0.000  0.001  0.000  0.003  0.003  0.026  0.000  0.010  0.005  0.000  0.001  0.003  0.000  0.000  0.000  0.000  0.052
    9  0.000  0.000  0.000  0.001  0.006  0.054  0.000  0.019  0.016  0.000  0.000  0.000  0.000  0.000  0.000  0.000  0.096
   10  0.000  0.000  0.000  0.001  0.006  0.054  0.000  0.019  0.016  0.000  0.000  0.000  0.000  0.000  0.000  0.000  0.096
tot    0.005  0.102  0.197  0.252  0.018  0.160  0.000  0.057  0.042  0.000  0.003  0.006  0.000  0.001  0.000  0.000  0.843
```

The filled states of r²SCAN+U, per eV and atom, summed from VASP's projections with a Gaussian of standard deviation 0.15 eV, and the two spectra in barns per eV and atom, are below. Rows with next to no filled states are left out.

| Binding energy (eV) | O s | O p | Mn s | Mn p | Mn d | Mn f | Ni s | Ni p | Ni d | At 1.5 keV | At 6 keV |
| --- | --- | --- | --- | --- | --- | --- | --- | --- | --- | --- | --- |
| -0.4 | 0.000 | 0.000 | 0.000 | 0.000 | 0.000 | 0.000 | 0.000 | 0.000 | 0.000 | 4.5 | 0.0254 |
| -0.2 | 0.000 | 0.014 | 0.000 | 0.000 | 0.003 | 0.000 | 0.000 | 0.000 | 0.005 | 17.9 | 0.102 |
| 0.0 | 0.001 | 0.093 | 0.000 | 0.003 | 0.020 | 0.003 | 0.000 | 0.000 | 0.037 | 44 | 0.255 |
| 0.2 | 0.002 | 0.182 | 0.001 | 0.005 | 0.038 | 0.006 | 0.000 | 0.001 | 0.074 | 75 | 0.444 |
| 0.4 | 0.003 | 0.192 | 0.001 | 0.007 | 0.041 | 0.006 | 0.001 | 0.002 | 0.086 | 108 | 0.655 |
| 0.6 | 0.004 | 0.232 | 0.001 | 0.009 | 0.047 | 0.008 | 0.001 | 0.003 | 0.133 | 157 | 0.956 |
| 0.8 | 0.005 | 0.336 | 0.002 | 0.012 | 0.060 | 0.013 | 0.002 | 0.005 | 0.249 | 225 | 1.34 |
| 1.0 | 0.004 | 0.356 | 0.003 | 0.014 | 0.066 | 0.014 | 0.002 | 0.006 | 0.343 | 291 | 1.7 |
| 1.2 | 0.004 | 0.336 | 0.003 | 0.015 | 0.076 | 0.012 | 0.002 | 0.007 | 0.412 | 336 | 1.95 |
| 1.4 | 0.004 | 0.340 | 0.003 | 0.018 | 0.091 | 0.012 | 0.003 | 0.007 | 0.422 | 362 | 2.12 |
| 1.6 | 0.004 | 0.338 | 0.005 | 0.020 | 0.096 | 0.012 | 0.003 | 0.008 | 0.437 | 376 | 2.26 |
| 1.8 | 0.004 | 0.339 | 0.007 | 0.020 | 0.102 | 0.011 | 0.004 | 0.009 | 0.439 | 381 | 2.38 |
| 2.0 | 0.004 | 0.393 | 0.007 | 0.024 | 0.110 | 0.013 | 0.005 | 0.010 | 0.417 | 376 | 2.45 |
| 2.2 | 0.004 | 0.414 | 0.008 | 0.023 | 0.103 | 0.014 | 0.005 | 0.011 | 0.389 | 364 | 2.47 |
| 2.4 | 0.004 | 0.396 | 0.009 | 0.023 | 0.104 | 0.013 | 0.006 | 0.012 | 0.348 | 354 | 2.47 |
| 2.6 | 0.004 | 0.367 | 0.009 | 0.024 | 0.121 | 0.012 | 0.007 | 0.012 | 0.374 | 356 | 2.49 |
| 2.8 | 0.003 | 0.334 | 0.009 | 0.023 | 0.131 | 0.012 | 0.006 | 0.011 | 0.397 | 356 | 2.45 |
| 3.0 | 0.003 | 0.287 | 0.008 | 0.018 | 0.132 | 0.011 | 0.005 | 0.009 | 0.373 | 340 | 2.31 |
| 3.2 | 0.004 | 0.258 | 0.009 | 0.016 | 0.164 | 0.009 | 0.005 | 0.008 | 0.308 | 311 | 2.13 |
| 3.4 | 0.004 | 0.250 | 0.008 | 0.016 | 0.202 | 0.009 | 0.005 | 0.008 | 0.257 | 280 | 1.95 |
| 3.6 | 0.003 | 0.243 | 0.006 | 0.016 | 0.222 | 0.008 | 0.005 | 0.008 | 0.193 | 253 | 1.8 |
| 3.8 | 0.003 | 0.269 | 0.007 | 0.017 | 0.247 | 0.007 | 0.005 | 0.008 | 0.154 | 237 | 1.73 |
| 4.0 | 0.004 | 0.276 | 0.007 | 0.018 | 0.259 | 0.006 | 0.005 | 0.008 | 0.157 | 234 | 1.72 |
| 4.2 | 0.005 | 0.296 | 0.006 | 0.021 | 0.249 | 0.006 | 0.004 | 0.008 | 0.165 | 231 | 1.72 |
| 4.4 | 0.005 | 0.311 | 0.007 | 0.021 | 0.232 | 0.006 | 0.004 | 0.008 | 0.149 | 218 | 1.69 |
| 4.6 | 0.004 | 0.290 | 0.008 | 0.021 | 0.195 | 0.005 | 0.005 | 0.008 | 0.121 | 194 | 1.61 |
| 4.8 | 0.004 | 0.241 | 0.008 | 0.020 | 0.135 | 0.004 | 0.004 | 0.008 | 0.096 | 172 | 1.54 |
| 5.0 | 0.003 | 0.254 | 0.009 | 0.023 | 0.112 | 0.004 | 0.004 | 0.010 | 0.093 | 171 | 1.59 |
| 5.2 | 0.003 | 0.295 | 0.010 | 0.025 | 0.140 | 0.004 | 0.004 | 0.013 | 0.125 | 195 | 1.79 |
| 5.4 | 0.003 | 0.319 | 0.012 | 0.023 | 0.171 | 0.004 | 0.006 | 0.013 | 0.175 | 228 | 2.11 |
| 5.6 | 0.004 | 0.320 | 0.018 | 0.020 | 0.162 | 0.004 | 0.009 | 0.012 | 0.216 | 249 | 2.46 |
| 5.8 | 0.004 | 0.318 | 0.024 | 0.018 | 0.144 | 0.004 | 0.014 | 0.010 | 0.206 | 244 | 2.73 |
| 6.0 | 0.003 | 0.280 | 0.024 | 0.019 | 0.121 | 0.003 | 0.018 | 0.008 | 0.137 | 220 | 2.83 |
| 6.2 | 0.003 | 0.278 | 0.024 | 0.020 | 0.140 | 0.002 | 0.023 | 0.008 | 0.109 | 195 | 2.74 |
| 6.4 | 0.002 | 0.231 | 0.021 | 0.016 | 0.149 | 0.002 | 0.017 | 0.007 | 0.095 | 169 | 2.38 |
| 6.6 | 0.002 | 0.160 | 0.016 | 0.011 | 0.128 | 0.001 | 0.009 | 0.005 | 0.074 | 141 | 1.9 |
| 6.8 | 0.001 | 0.136 | 0.016 | 0.009 | 0.115 | 0.001 | 0.007 | 0.005 | 0.061 | 115 | 1.56 |
| 7.0 | 0.001 | 0.115 | 0.013 | 0.006 | 0.102 | 0.001 | 0.010 | 0.004 | 0.039 | 90.2 | 1.32 |
| 7.2 | 0.001 | 0.089 | 0.009 | 0.004 | 0.087 | 0.001 | 0.011 | 0.002 | 0.019 | 62.1 | 0.998 |
| 7.4 | 0.000 | 0.035 | 0.004 | 0.001 | 0.034 | 0.000 | 0.005 | 0.001 | 0.006 | 32.9 | 0.57 |
| 7.6 | 0.000 | 0.004 | 0.001 | 0.000 | 0.004 | 0.000 | 0.001 | 0.000 | 0.001 | 11.8 | 0.215 |
| 18.0 | 0.018 | 0.000 | 0.000 | 0.001 | 0.001 | 0.000 | 0.000 | 0.000 | 0.000 | 151 | 2.91 |
| 18.2 | 0.253 | 0.000 | 0.001 | 0.012 | 0.015 | 0.004 | 0.000 | 0.002 | 0.004 | 468 | 9.02 |
| 18.4 | 0.927 | 0.001 | 0.003 | 0.043 | 0.056 | 0.016 | 0.002 | 0.009 | 0.013 | 882 | 17 |
| 18.6 | 1.203 | 0.002 | 0.006 | 0.055 | 0.073 | 0.019 | 0.005 | 0.013 | 0.015 | 1040 | 20.2 |
| 18.8 | 0.682 | 0.001 | 0.008 | 0.033 | 0.037 | 0.010 | 0.005 | 0.008 | 0.007 | 828 | 16.2 |
| 19.0 | 0.326 | 0.001 | 0.009 | 0.018 | 0.011 | 0.005 | 0.005 | 0.004 | 0.002 | 514 | 10.2 |
| 19.2 | 0.223 | 0.001 | 0.011 | 0.012 | 0.005 | 0.003 | 0.004 | 0.002 | 0.002 | 325 | 6.68 |
| 19.4 | 0.191 | 0.001 | 0.017 | 0.007 | 0.003 | 0.001 | 0.003 | 0.002 | 0.001 | 253 | 5.35 |
| 19.6 | 0.193 | 0.001 | 0.022 | 0.005 | 0.002 | 0.001 | 0.003 | 0.002 | 0.001 | 219 | 4.75 |
| 19.8 | 0.148 | 0.001 | 0.019 | 0.003 | 0.001 | 0.001 | 0.003 | 0.002 | 0.001 | 176 | 3.88 |
| 20.0 | 0.092 | 0.000 | 0.013 | 0.001 | 0.000 | 0.000 | 0.003 | 0.001 | 0.000 | 119 | 2.66 |
| 20.2 | 0.044 | 0.000 | 0.006 | 0.000 | 0.000 | 0.000 | 0.002 | 0.000 | 0.000 | 65.1 | 1.47 |
| 20.4 | 0.011 | 0.000 | 0.002 | 0.000 | 0.000 | 0.000 | 0.000 | 0.000 | 0.000 | 27.1 | 0.618 |
| 20.6 | 0.001 | 0.000 | 0.000 | 0.000 | 0.000 | 0.000 | 0.000 | 0.000 | 0.000 | 7.84 | 0.18 |

The peaks at 1.5 keV are below. A peak's place in LAK is the energy that has the same share of the electrons above it.

| Phase | Binding energy (eV) | In LAK (eV) | Height (b/eV per atom) | Made of |
| --- | --- | --- | --- | --- |
| MnNiO3 | 1.8 ± <0.1 | 1.8 | 381 | Ni d 76% |
| MnNiO3 | 5.7 ± <0.1 | 5.7 | 250 | Ni d 52%, Mn d 17%, O p 10% |
| MnNiO3 | 18.6 ± 0.5 | 19.1 | 1040 | O s 94% |

### Mn3Hg2O8, a competing phase

In r²SCAN+U, on a 6×6×5 mesh, the highest filled level is at 4.7465 eV. The settings and the last cycles are below, and then, as a sample of VASP's projections, those of the highest filled band of spin up at the first k-point. The atoms are 8 O, 3 Mn, 2 Hg, in that order.

```
ENCUT = 500
ISMEAR = 0
SIGMA = 0.03
ISPIN = 2
LDAU = True
LDAUL = -1 2 -1
LDAUU = 0.0 1.8 0.0
METAGGA = R2SCAN
LORBIT = 1
RWIGS = 0.85 1.39 1.32

       N       E                     dE             d eps       ncg     rms          rms(c)
DAV:  17    -0.212180597354E+03    0.13022E-04   -0.80549E-05 37880   0.206E-01    0.372E-02
DAV:  18    -0.212180602846E+03   -0.54924E-05   -0.14392E-05 19360   0.786E-02
   1 F= -.21218060E+03 E0= -.21218060E+03  d E =-.242947E-13  mag=     8.9999

band    71 # energy    4.74649085 # occ.  1.00000000
ion      s     py     pz     px    dxy    dyz    dz2    dxz  x2-y2  fy3x2   fxyz   fyz2    fz3   fxz2   fzx2    fx3    tot
    1  0.000  0.001  0.000  0.000  0.000  0.000  0.000  0.000  0.000  0.000  0.000  0.000  0.000  0.000  0.000  0.000  0.001
    2  0.000  0.001  0.000  0.000  0.000  0.000  0.000  0.000  0.000  0.000  0.000  0.000  0.000  0.000  0.000  0.000  0.001
    3  0.000  0.004  0.000  0.000  0.000  0.000  0.000  0.000  0.000  0.000  0.000  0.000  0.000  0.000  0.000  0.000  0.004
    4  0.000  0.004  0.000  0.000  0.000  0.000  0.000  0.000  0.000  0.000  0.000  0.000  0.000  0.000  0.000  0.000  0.004
    5  0.000  0.079  0.033  0.036  0.000  0.000  0.000  0.000  0.000  0.000  0.000  0.000  0.000  0.000  0.000  0.000  0.149
    6  0.000  0.079  0.033  0.037  0.000  0.000  0.000  0.000  0.000  0.000  0.000  0.000  0.000  0.000  0.000  0.000  0.149
    7  0.000  0.079  0.033  0.036  0.000  0.000  0.000  0.000  0.000  0.000  0.000  0.000  0.000  0.000  0.000  0.000  0.149
    8  0.000  0.079  0.033  0.036  0.000  0.000  0.000  0.000  0.000  0.000  0.000  0.000  0.000  0.000  0.000  0.000  0.149
    9  0.000  0.000  0.000  0.000  0.014  0.003  0.000  0.000  0.000  0.000  0.000  0.000  0.000  0.000  0.000  0.000  0.017
   10  0.000  0.000  0.002  0.000  0.000  0.035  0.000  0.000  0.000  0.000  0.000  0.000  0.001  0.002  0.000  0.000  0.040
   11  0.000  0.000  0.002  0.000  0.000  0.035  0.000  0.000  0.000  0.000  0.000  0.000  0.001  0.002  0.000  0.000  0.040
   12  0.000  0.000  0.000  0.000  0.063  0.006  0.000  0.000  0.000  0.000  0.001  0.000  0.000  0.000  0.000  0.000  0.071
   13  0.000  0.000  0.000  0.000  0.063  0.006  0.000  0.000  0.000  0.000  0.001  0.000  0.000  0.000  0.000  0.000  0.071
tot    0.000  0.325  0.137  0.147  0.141  0.086  0.000  0.000  0.000  0.000  0.001  0.000  0.001  0.004  0.000  0.000  0.844
```

In LAK+U, on a 6×6×5 mesh, the highest filled level is at 4.9302 eV. The settings and the last cycles are below, and then, as a sample of VASP's projections, those of the highest filled band of spin up at the first k-point. The atoms are 8 O, 3 Mn, 2 Hg, in that order.

```
ENCUT = 500
ISMEAR = 0
SIGMA = 0.03
ISPIN = 2
LDAU = True
LDAUL = -1 2 -1
LDAUU = 0.0 1.8 0.0
METAGGA = LAK
LORBIT = 1
RWIGS = 0.85 1.39 1.32

       N       E                     dE             d eps       ncg     rms          rms(c)
DAV:  18     0.596864837236E+02   -0.34780E-04   -0.72822E-05 32160   0.104E-01    0.279E-02
DAV:  19     0.596864834199E+02   -0.30375E-06   -0.13719E-05 19584   0.700E-02
   1 F= 0.59686483E+02 E0= 0.59686483E+02  d E =-.728888E-13  mag=     8.9998

band    71 # energy    4.93018662 # occ.  1.00000000
ion      s     py     pz     px    dxy    dyz    dz2    dxz  x2-y2  fy3x2   fxyz   fyz2    fz3   fxz2   fzx2    fx3    tot
    1  0.000  0.001  0.000  0.000  0.000  0.000  0.000  0.000  0.000  0.000  0.000  0.000  0.000  0.000  0.000  0.000  0.001
    2  0.000  0.001  0.000  0.000  0.000  0.000  0.000  0.000  0.000  0.000  0.000  0.000  0.000  0.000  0.000  0.000  0.001
    3  0.000  0.004  0.000  0.000  0.000  0.000  0.000  0.000  0.000  0.000  0.000  0.000  0.000  0.000  0.000  0.000  0.004
    4  0.000  0.004  0.000  0.000  0.000  0.000  0.000  0.000  0.000  0.000  0.000  0.000  0.000  0.000  0.000  0.000  0.004
    5  0.000  0.081  0.033  0.037  0.000  0.000  0.000  0.000  0.000  0.000  0.000  0.000  0.000  0.000  0.000  0.000  0.151
    6  0.000  0.081  0.033  0.037  0.000  0.000  0.000  0.000  0.000  0.000  0.000  0.000  0.000  0.000  0.000  0.000  0.151
    7  0.000  0.081  0.033  0.037  0.000  0.000  0.000  0.000  0.000  0.000  0.000  0.000  0.000  0.000  0.000  0.000  0.151
    8  0.000  0.081  0.033  0.037  0.000  0.000  0.000  0.000  0.000  0.000  0.000  0.000  0.000  0.000  0.000  0.000  0.151
    9  0.000  0.000  0.000  0.000  0.012  0.003  0.000  0.000  0.000  0.000  0.000  0.000  0.000  0.000  0.000  0.000  0.015
   10  0.000  0.000  0.002  0.000  0.000  0.030  0.000  0.000  0.000  0.000  0.000  0.000  0.001  0.002  0.000  0.000  0.036
   11  0.000  0.000  0.002  0.000  0.000  0.030  0.000  0.000  0.000  0.000  0.000  0.000  0.001  0.002  0.000  0.000  0.036
   12  0.000  0.000  0.000  0.000  0.063  0.006  0.000  0.000  0.000  0.000  0.001  0.000  0.000  0.000  0.000  0.000  0.070
   13  0.000  0.000  0.000  0.000  0.063  0.006  0.000  0.000  0.000  0.000  0.001  0.000  0.000  0.000  0.000  0.000  0.070
tot    0.000  0.331  0.134  0.150  0.138  0.076  0.000  0.000  0.000  0.000  0.001  0.000  0.001  0.004  0.000  0.000  0.839
```

The filled states of r²SCAN+U, per eV and atom, summed from VASP's projections with a Gaussian of standard deviation 0.15 eV, and the two spectra in barns per eV and atom, are below. Rows with next to no filled states are left out.

| Binding energy (eV) | O s | O p | Mn s | Mn p | Mn d | Mn f | Hg s | Hg p | Hg d | At 1.5 keV | At 6 keV |
| --- | --- | --- | --- | --- | --- | --- | --- | --- | --- | --- | --- |
| -0.2 | 0.000 | 0.005 | 0.000 | 0.000 | 0.001 | 0.000 | 0.000 | 0.000 | 0.001 | 15.2 | 0.487 |
| 0.0 | 0.000 | 0.039 | 0.000 | 0.000 | 0.008 | 0.001 | 0.000 | 0.000 | 0.008 | 43.6 | 1.39 |
| 0.2 | 0.000 | 0.105 | 0.000 | 0.001 | 0.024 | 0.003 | 0.000 | 0.001 | 0.022 | 89.6 | 2.88 |
| 0.4 | 0.001 | 0.178 | 0.000 | 0.002 | 0.034 | 0.006 | 0.000 | 0.001 | 0.036 | 146 | 4.71 |
| 0.6 | 0.002 | 0.275 | 0.001 | 0.005 | 0.042 | 0.010 | 0.001 | 0.002 | 0.056 | 199 | 6.42 |
| 0.8 | 0.002 | 0.326 | 0.001 | 0.008 | 0.055 | 0.012 | 0.001 | 0.003 | 0.060 | 234 | 7.45 |
| 1.0 | 0.003 | 0.357 | 0.001 | 0.011 | 0.071 | 0.014 | 0.002 | 0.004 | 0.058 | 255 | 8 |
| 1.2 | 0.004 | 0.380 | 0.002 | 0.015 | 0.086 | 0.016 | 0.002 | 0.005 | 0.061 | 284 | 8.82 |
| 1.4 | 0.006 | 0.422 | 0.003 | 0.022 | 0.109 | 0.018 | 0.003 | 0.005 | 0.075 | 328 | 10.1 |
| 1.6 | 0.008 | 0.459 | 0.004 | 0.029 | 0.134 | 0.019 | 0.004 | 0.007 | 0.085 | 370 | 11.5 |
| 1.8 | 0.008 | 0.462 | 0.004 | 0.033 | 0.153 | 0.020 | 0.006 | 0.008 | 0.089 | 392 | 12.2 |
| 2.0 | 0.008 | 0.436 | 0.005 | 0.034 | 0.161 | 0.018 | 0.007 | 0.008 | 0.087 | 389 | 12.1 |
| 2.2 | 0.007 | 0.395 | 0.006 | 0.032 | 0.144 | 0.017 | 0.006 | 0.007 | 0.079 | 366 | 11.4 |
| 2.4 | 0.007 | 0.368 | 0.007 | 0.031 | 0.138 | 0.016 | 0.006 | 0.007 | 0.071 | 337 | 10.5 |
| 2.6 | 0.006 | 0.321 | 0.008 | 0.028 | 0.120 | 0.014 | 0.006 | 0.005 | 0.061 | 324 | 10.1 |
| 2.8 | 0.007 | 0.297 | 0.010 | 0.028 | 0.128 | 0.012 | 0.007 | 0.004 | 0.070 | 344 | 10.8 |
| 3.0 | 0.008 | 0.306 | 0.015 | 0.028 | 0.176 | 0.012 | 0.008 | 0.004 | 0.089 | 383 | 12.2 |
| 3.2 | 0.007 | 0.288 | 0.019 | 0.026 | 0.183 | 0.011 | 0.008 | 0.004 | 0.094 | 410 | 13.1 |
| 3.4 | 0.006 | 0.274 | 0.017 | 0.027 | 0.164 | 0.009 | 0.008 | 0.004 | 0.096 | 423 | 13.6 |
| 3.6 | 0.005 | 0.251 | 0.012 | 0.027 | 0.181 | 0.008 | 0.009 | 0.003 | 0.097 | 450 | 14.6 |
| 3.8 | 0.005 | 0.250 | 0.012 | 0.027 | 0.222 | 0.007 | 0.010 | 0.003 | 0.116 | 524 | 17.1 |
| 4.0 | 0.005 | 0.265 | 0.014 | 0.027 | 0.240 | 0.007 | 0.010 | 0.003 | 0.156 | 662 | 22 |
| 4.2 | 0.006 | 0.305 | 0.016 | 0.027 | 0.284 | 0.007 | 0.009 | 0.003 | 0.223 | 850 | 28.7 |
| 4.4 | 0.006 | 0.329 | 0.018 | 0.025 | 0.329 | 0.007 | 0.009 | 0.003 | 0.286 | 1050 | 36 |
| 4.6 | 0.005 | 0.300 | 0.018 | 0.020 | 0.317 | 0.006 | 0.008 | 0.003 | 0.357 | 1210 | 42.1 |
| 4.8 | 0.004 | 0.260 | 0.018 | 0.016 | 0.259 | 0.005 | 0.008 | 0.004 | 0.385 | 1270 | 44.9 |
| 5.0 | 0.003 | 0.234 | 0.017 | 0.014 | 0.202 | 0.004 | 0.008 | 0.003 | 0.352 | 1260 | 45.2 |
| 5.2 | 0.003 | 0.225 | 0.014 | 0.014 | 0.184 | 0.004 | 0.009 | 0.003 | 0.356 | 1290 | 46.7 |
| 5.4 | 0.003 | 0.223 | 0.011 | 0.013 | 0.175 | 0.004 | 0.009 | 0.002 | 0.414 | 1410 | 51.3 |
| 5.6 | 0.003 | 0.241 | 0.010 | 0.015 | 0.169 | 0.005 | 0.009 | 0.003 | 0.481 | 1570 | 57.1 |
| 5.8 | 0.003 | 0.260 | 0.012 | 0.018 | 0.166 | 0.004 | 0.009 | 0.003 | 0.511 | 1690 | 61.6 |
| 6.0 | 0.003 | 0.275 | 0.014 | 0.020 | 0.159 | 0.004 | 0.009 | 0.003 | 0.547 | 1730 | 63.1 |
| 6.2 | 0.003 | 0.287 | 0.018 | 0.022 | 0.149 | 0.004 | 0.011 | 0.002 | 0.520 | 1620 | 59.4 |
| 6.4 | 0.003 | 0.281 | 0.023 | 0.022 | 0.131 | 0.003 | 0.013 | 0.002 | 0.423 | 1350 | 49.2 |
| 6.6 | 0.002 | 0.222 | 0.020 | 0.016 | 0.119 | 0.002 | 0.011 | 0.002 | 0.266 | 960 | 34.8 |
| 6.8 | 0.002 | 0.158 | 0.016 | 0.011 | 0.117 | 0.001 | 0.008 | 0.002 | 0.140 | 599 | 21.4 |
| 7.0 | 0.002 | 0.114 | 0.012 | 0.007 | 0.109 | 0.001 | 0.007 | 0.001 | 0.073 | 346 | 12 |
| 7.2 | 0.001 | 0.073 | 0.007 | 0.004 | 0.079 | 0.000 | 0.005 | 0.001 | 0.038 | 193 | 6.53 |
| 7.4 | 0.001 | 0.045 | 0.004 | 0.002 | 0.052 | 0.000 | 0.004 | 0.001 | 0.018 | 102 | 3.37 |
| 7.6 | 0.001 | 0.022 | 0.002 | 0.001 | 0.026 | 0.000 | 0.002 | 0.000 | 0.007 | 48.3 | 1.56 |
| 7.8 | 0.000 | 0.006 | 0.001 | 0.000 | 0.007 | 0.000 | 0.001 | 0.000 | 0.002 | 18.5 | 0.593 |
| 8.0 | 0.000 | 0.001 | 0.000 | 0.000 | 0.001 | 0.000 | 0.000 | 0.000 | 0.000 | 5.25 | 0.168 |
| 17.8 | 0.001 | 0.000 | 0.000 | 0.000 | 0.000 | 0.000 | 0.000 | 0.000 | 0.000 | 40.6 | 0.805 |
| 18.0 | 0.031 | 0.000 | 0.000 | 0.002 | 0.002 | 0.001 | 0.000 | 0.000 | 0.000 | 192 | 3.81 |
| 18.2 | 0.354 | 0.001 | 0.000 | 0.021 | 0.023 | 0.009 | 0.000 | 0.001 | 0.003 | 533 | 10.6 |
| 18.4 | 0.990 | 0.002 | 0.002 | 0.055 | 0.068 | 0.022 | 0.002 | 0.003 | 0.007 | 910 | 18.1 |
| 18.6 | 1.053 | 0.003 | 0.006 | 0.053 | 0.080 | 0.019 | 0.003 | 0.003 | 0.006 | 1020 | 20.4 |
| 18.8 | 0.715 | 0.003 | 0.010 | 0.040 | 0.050 | 0.012 | 0.003 | 0.002 | 0.003 | 837 | 16.7 |
| 19.0 | 0.408 | 0.003 | 0.018 | 0.027 | 0.017 | 0.007 | 0.001 | 0.001 | 0.002 | 560 | 11.4 |
| 19.2 | 0.261 | 0.002 | 0.020 | 0.015 | 0.007 | 0.004 | 0.001 | 0.001 | 0.001 | 340 | 7.06 |
| 19.4 | 0.111 | 0.001 | 0.010 | 0.006 | 0.002 | 0.001 | 0.000 | 0.000 | 0.000 | 204 | 4.35 |
| 19.6 | 0.093 | 0.001 | 0.011 | 0.005 | 0.001 | 0.001 | 0.000 | 0.000 | 0.000 | 160 | 3.5 |
| 19.8 | 0.158 | 0.002 | 0.023 | 0.006 | 0.002 | 0.001 | 0.001 | 0.000 | 0.000 | 170 | 3.79 |
| 20.0 | 0.164 | 0.002 | 0.026 | 0.004 | 0.002 | 0.001 | 0.001 | 0.000 | 0.000 | 159 | 3.59 |
| 20.2 | 0.076 | 0.001 | 0.013 | 0.001 | 0.001 | 0.000 | 0.000 | 0.000 | 0.000 | 102 | 2.33 |
| 20.4 | 0.011 | 0.000 | 0.002 | 0.000 | 0.000 | 0.000 | 0.000 | 0.000 | 0.000 | 41.9 | 0.958 |
| 20.6 | 0.000 | 0.000 | 0.000 | 0.000 | 0.000 | 0.000 | 0.000 | 0.000 | 0.000 | 10.4 | 0.24 |

The peaks at 1.5 keV are below. A peak's place in LAK is the energy that has the same share of the electrons above it.

| Phase | Binding energy (eV) | In LAK (eV) | Height (b/eV per atom) | Made of |
| --- | --- | --- | --- | --- |
| Mn3Hg2O8 | 6.0 ± <0.1 | 6.0 | 1730 | Hg d 94% |
| Mn3Hg2O8 | 18.6 ± 0.5 | 19.1 | 1020 | O s 93% |

### HgO, a competing phase

In r²SCAN, on a 8×5×4 mesh, the highest filled level is at 3.6935 eV. The settings and the last cycles are below, and then, as a sample of VASP's projections, those of the highest filled band at the first k-point. The atoms are 4 O, 4 Hg, in that order.

```
ENCUT = 500
ISMEAR = 0
SIGMA = 0.03
METAGGA = R2SCAN
LORBIT = 1
RWIGS = 0.85 1.32

       N       E                     dE             d eps       ncg     rms          rms(c)
DAV:   5    -0.224379388053E+03    0.23816E-04   -0.22170E-04  7848   0.204E-01    0.584E-02
DAV:   6    -0.224379393899E+03   -0.58458E-05   -0.37068E-05  4960   0.626E-02
   1 F= -.22437939E+03 E0= -.22437939E+03  d E =-.148390E-18

band    52 # energy    2.90431332 # occ.  2.00000000
ion      s     py     pz     px    dxy    dyz    dz2    dxz  x2-y2  fy3x2   fxyz   fyz2    fz3   fxz2   fzx2    fx3    tot
    1  0.000  0.130  0.000  0.000  0.000  0.000  0.000  0.000  0.000  0.000  0.000  0.000  0.000  0.000  0.000  0.000  0.130
    2  0.000  0.130  0.000  0.000  0.000  0.000  0.000  0.000  0.000  0.000  0.000  0.000  0.000  0.000  0.000  0.000  0.130
    3  0.000  0.130  0.000  0.000  0.000  0.000  0.000  0.000  0.000  0.000  0.000  0.000  0.000  0.000  0.000  0.000  0.130
    4  0.000  0.130  0.000  0.000  0.000  0.000  0.000  0.000  0.000  0.000  0.000  0.000  0.000  0.000  0.000  0.000  0.130
    5  0.000  0.004  0.000  0.000  0.036  0.015  0.000  0.000  0.000  0.000  0.000  0.000  0.000  0.000  0.000  0.000  0.055
    6  0.000  0.004  0.000  0.000  0.036  0.015  0.000  0.000  0.000  0.000  0.000  0.000  0.000  0.000  0.000  0.000  0.055
    7  0.000  0.004  0.000  0.000  0.036  0.015  0.000  0.000  0.000  0.000  0.000  0.000  0.000  0.000  0.000  0.000  0.055
    8  0.000  0.004  0.000  0.000  0.036  0.015  0.000  0.000  0.000  0.000  0.000  0.000  0.000  0.000  0.000  0.000  0.055
tot    0.000  0.534  0.000  0.000  0.144  0.058  0.000  0.000  0.000  0.001  0.000  0.000  0.000  0.000  0.000  0.000  0.738
```

In LAK, on a 8×5×4 mesh, the highest filled level is at 3.9031 eV. The settings and the last cycles are below, and then, as a sample of VASP's projections, those of the highest filled band at the first k-point. The atoms are 4 O, 4 Hg, in that order.

```
ENCUT = 500
ISMEAR = 0
SIGMA = 0.03
METAGGA = LAK
LORBIT = 1
RWIGS = 0.85 1.32

       N       E                     dE             d eps       ncg     rms          rms(c)
DAV:  10     0.210529089530E+03    0.95761E-05   -0.37034E-06  3056   0.215E-02    0.102E-02
DAV:  11     0.210529089947E+03    0.41716E-06   -0.11849E-06  2980   0.122E-02
   1 F= 0.21052909E+03 E0= 0.21052909E+03  d E =-.417402E-69

band    52 # energy    3.11726782 # occ.  2.00000000
ion      s     py     pz     px    dxy    dyz    dz2    dxz  x2-y2  fy3x2   fxyz   fyz2    fz3   fxz2   fzx2    fx3    tot
    1  0.000  0.131  0.000  0.000  0.000  0.000  0.000  0.000  0.000  0.000  0.000  0.000  0.000  0.000  0.000  0.000  0.131
    2  0.000  0.131  0.000  0.000  0.000  0.000  0.000  0.000  0.000  0.000  0.000  0.000  0.000  0.000  0.000  0.000  0.131
    3  0.000  0.131  0.000  0.000  0.000  0.000  0.000  0.000  0.000  0.000  0.000  0.000  0.000  0.000  0.000  0.000  0.131
    4  0.000  0.131  0.000  0.000  0.000  0.000  0.000  0.000  0.000  0.000  0.000  0.000  0.000  0.000  0.000  0.000  0.131
    5  0.000  0.004  0.000  0.000  0.035  0.014  0.000  0.000  0.000  0.000  0.000  0.000  0.000  0.000  0.000  0.000  0.052
    6  0.000  0.004  0.000  0.000  0.035  0.014  0.000  0.000  0.000  0.000  0.000  0.000  0.000  0.000  0.000  0.000  0.052
    7  0.000  0.004  0.000  0.000  0.035  0.014  0.000  0.000  0.000  0.000  0.000  0.000  0.000  0.000  0.000  0.000  0.052
    8  0.000  0.004  0.000  0.000  0.035  0.014  0.000  0.000  0.000  0.000  0.000  0.000  0.000  0.000  0.000  0.000  0.052
tot    0.000  0.540  0.000  0.000  0.138  0.056  0.000  0.000  0.000  0.001  0.000  0.000  0.000  0.000  0.000  0.000  0.735
```

The filled states of r²SCAN, per eV and atom, summed from VASP's projections with a Gaussian of standard deviation 0.15 eV, and the two spectra in barns per eV and atom, are below. Rows with next to no filled states are left out.

| Binding energy (eV) | O s | O p | Hg s | Hg p | Hg d | Hg f | At 1.5 keV | At 6 keV |
| --- | --- | --- | --- | --- | --- | --- | --- | --- |
| -0.4 | 0.000 | 0.001 | 0.000 | 0.000 | 0.000 | 0.000 | 21 | 0.783 |
| -0.2 | 0.000 | 0.029 | 0.001 | 0.000 | 0.010 | 0.000 | 78.1 | 2.92 |
| 0.0 | 0.000 | 0.148 | 0.008 | 0.001 | 0.049 | 0.000 | 189 | 7.12 |
| 0.2 | 0.001 | 0.288 | 0.018 | 0.003 | 0.093 | 0.001 | 332 | 12.6 |
| 0.4 | 0.002 | 0.434 | 0.030 | 0.006 | 0.135 | 0.003 | 459 | 17.6 |
| 0.6 | 0.003 | 0.515 | 0.040 | 0.009 | 0.158 | 0.004 | 519 | 20.1 |
| 0.8 | 0.003 | 0.419 | 0.040 | 0.010 | 0.135 | 0.004 | 494 | 19.4 |
| 1.0 | 0.003 | 0.310 | 0.037 | 0.011 | 0.104 | 0.003 | 438 | 17.5 |
| 1.2 | 0.004 | 0.286 | 0.038 | 0.014 | 0.095 | 0.003 | 425 | 17.1 |
| 1.4 | 0.006 | 0.367 | 0.034 | 0.022 | 0.112 | 0.005 | 475 | 19 |
| 1.6 | 0.008 | 0.535 | 0.027 | 0.036 | 0.150 | 0.008 | 545 | 21.6 |
| 1.8 | 0.008 | 0.584 | 0.028 | 0.042 | 0.159 | 0.009 | 559 | 22.2 |
| 2.0 | 0.006 | 0.439 | 0.027 | 0.032 | 0.115 | 0.008 | 515 | 20.7 |
| 2.2 | 0.005 | 0.353 | 0.037 | 0.029 | 0.115 | 0.006 | 479 | 19.7 |
| 2.4 | 0.005 | 0.275 | 0.047 | 0.025 | 0.120 | 0.005 | 474 | 19.9 |
| 2.6 | 0.004 | 0.183 | 0.052 | 0.016 | 0.108 | 0.003 | 515 | 21.9 |
| 2.8 | 0.006 | 0.189 | 0.082 | 0.015 | 0.158 | 0.003 | 635 | 27.2 |
| 3.0 | 0.009 | 0.204 | 0.110 | 0.015 | 0.218 | 0.003 | 793 | 33.9 |
| 3.2 | 0.011 | 0.224 | 0.121 | 0.019 | 0.247 | 0.004 | 904 | 38.7 |
| 3.4 | 0.012 | 0.259 | 0.130 | 0.025 | 0.262 | 0.005 | 907 | 38.9 |
| 3.6 | 0.012 | 0.230 | 0.120 | 0.023 | 0.218 | 0.005 | 747 | 32.2 |
| 3.8 | 0.008 | 0.112 | 0.066 | 0.011 | 0.105 | 0.003 | 460 | 20 |
| 4.0 | 0.002 | 0.023 | 0.015 | 0.002 | 0.022 | 0.001 | 200 | 8.7 |
| 4.2 | 0.000 | 0.001 | 0.001 | 0.000 | 0.002 | 0.000 | 90.5 | 3.74 |
| 4.4 | 0.001 | 0.001 | 0.000 | 0.000 | 0.013 | 0.000 | 218 | 8.25 |
| 4.6 | 0.004 | 0.004 | 0.000 | 0.000 | 0.090 | 0.000 | 913 | 34.4 |
| 4.8 | 0.007 | 0.009 | 0.001 | 0.000 | 0.458 | 0.000 | 2860 | 108 |
| 5.0 | 0.011 | 0.022 | 0.003 | 0.002 | 2.066 | 0.000 | 5940 | 224 |
| 5.2 | 0.013 | 0.039 | 0.004 | 0.003 | 3.362 | 0.001 | 8110 | 306 |
| 5.4 | 0.008 | 0.055 | 0.005 | 0.005 | 2.623 | 0.001 | 7920 | 299 |
| 5.6 | 0.005 | 0.083 | 0.008 | 0.009 | 1.876 | 0.001 | 6650 | 251 |
| 5.8 | 0.005 | 0.123 | 0.014 | 0.012 | 1.866 | 0.001 | 5570 | 210 |
| 6.0 | 0.004 | 0.122 | 0.012 | 0.010 | 1.495 | 0.001 | 4530 | 171 |
| 6.2 | 0.002 | 0.100 | 0.007 | 0.007 | 0.902 | 0.001 | 3580 | 135 |
| 6.4 | 0.003 | 0.131 | 0.009 | 0.006 | 0.980 | 0.001 | 3190 | 121 |
| 6.6 | 0.012 | 0.198 | 0.016 | 0.007 | 1.042 | 0.001 | 3080 | 116 |
| 6.8 | 0.022 | 0.254 | 0.025 | 0.009 | 0.979 | 0.001 | 2620 | 98.7 |
| 7.0 | 0.011 | 0.125 | 0.015 | 0.004 | 0.467 | 0.001 | 1750 | 66.1 |
| 7.2 | 0.003 | 0.052 | 0.007 | 0.001 | 0.155 | 0.000 | 1110 | 42 |
| 7.4 | 0.004 | 0.145 | 0.021 | 0.003 | 0.350 | 0.001 | 984 | 37.5 |
| 7.6 | 0.003 | 0.150 | 0.023 | 0.002 | 0.358 | 0.000 | 922 | 35.2 |
| 7.8 | 0.000 | 0.082 | 0.015 | 0.000 | 0.192 | 0.000 | 629 | 24 |
| 8.0 | 0.000 | 0.021 | 0.005 | 0.000 | 0.048 | 0.000 | 288 | 11 |
| 8.2 | 0.000 | 0.002 | 0.000 | 0.000 | 0.003 | 0.000 | 85.1 | 3.27 |
| 17.4 | 0.000 | 0.000 | 0.000 | 0.000 | 0.000 | 0.000 | 34.2 | 0.756 |
| 17.6 | 0.027 | 0.000 | 0.000 | 0.001 | 0.000 | 0.000 | 158 | 3.52 |
| 17.8 | 0.302 | 0.001 | 0.001 | 0.011 | 0.003 | 0.003 | 431 | 9.66 |
| 18.0 | 0.766 | 0.004 | 0.005 | 0.026 | 0.013 | 0.008 | 744 | 16.9 |
| 18.2 | 0.768 | 0.005 | 0.012 | 0.019 | 0.029 | 0.006 | 925 | 21.5 |
| 18.4 | 0.783 | 0.006 | 0.022 | 0.010 | 0.050 | 0.003 | 922 | 21.9 |
| 18.6 | 0.621 | 0.005 | 0.023 | 0.004 | 0.047 | 0.001 | 723 | 17.5 |
| 18.8 | 0.219 | 0.002 | 0.010 | 0.001 | 0.016 | 0.000 | 401 | 9.79 |
| 19.0 | 0.029 | 0.000 | 0.002 | 0.000 | 0.002 | 0.000 | 145 | 3.57 |
| 19.2 | 0.001 | 0.000 | 0.000 | 0.000 | 0.000 | 0.000 | 33.1 | 0.814 |

The peaks at 1.5 keV are below. A peak's place in LAK is the energy that has the same share of the electrons above it.

| Phase | Binding energy (eV) | In LAK (eV) | Height (b/eV per atom) | Made of |
| --- | --- | --- | --- | --- |
| HgO | 3.3 ± <0.1 | 3.3 | 923 | Hg d 81%, Hg s 13% |
| HgO | 5.3 ± 0.1 | 5.4 | 8280 | Hg d 100% |
| HgO | 18.3 ± 0.4 | 18.7 | 947 | O s 85%, Hg d 12% |

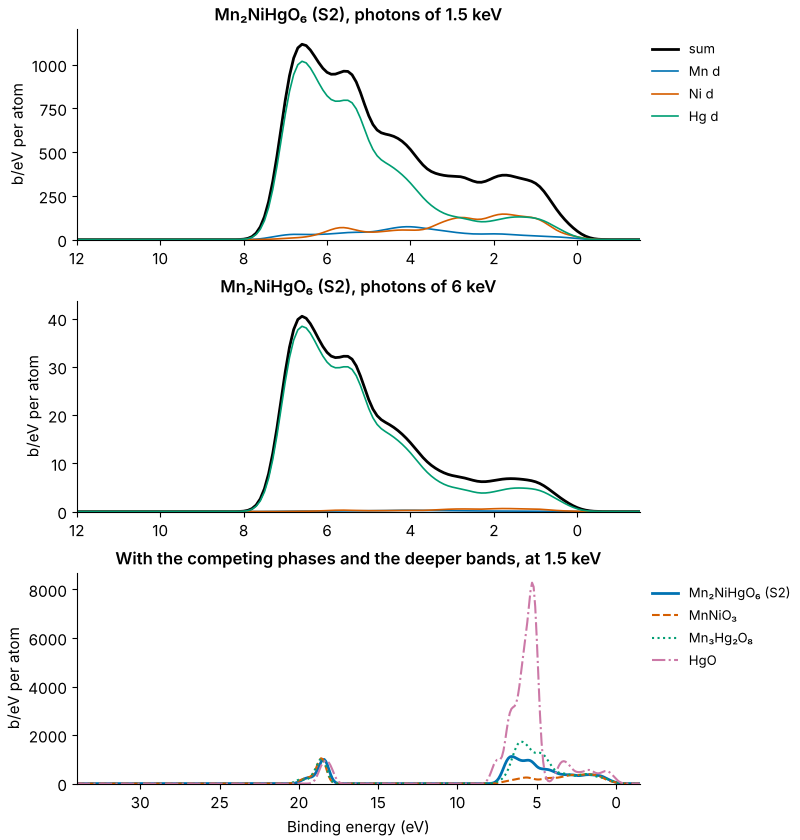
The valence photoemission of Mn2NiHgO6 (S2) in r²SCAN+U without spin–orbit coupling, by orbital at two photon energies, and beside its competing phases. Each crystal's energies are counted from its own valence top, or Fermi level if it has no gap, and lines are drawn 0.6 eV wide. The first two panels are scaled to the upper band, so a deeper peak may run off them.


Each is the whole time from the start to the converged result. Like runs can differ several times over from one machine to another.

```
```

## Surface energies, cleavage and equilibrium shape of Mn₂NiHgO₆, polymorph S2

### Set-up

The slabs are cut from polymorph S2, as DFT relaxed it. All the spins start parallel, as in the crystal's lowest order. No other order or filling of the orbitals was tried in the slabs. U is 1.8 eV on Mn and 3.2 eV on Ni, as calculated for this crystal. The crystal's cell and atoms were relaxed without U, and are kept. Miller indices refer to the conventional R-3c cell with a = 4.998, b = 4.998 and c = 58.257 Å, α = 90.0°, β = 90.0° and γ = 120.0°, and have three indices.

A face's energy γ is what it costs to make a unit of its area, found from a slab with two faces: γ = (E_slab − N e_crystal)/2A, where the slab has N atoms and A is the area of one side. It sets which faces a crystal shows, where it cleaves, and how much small particles or thin films pay for their surface.

The many faces and cuts are ranked first in PET-OMat, an open machine-learned potential trained on PBE and PBE+U, with the D3 dispersion correction added. D3 alone treats Mn as Cu and Ni as Cu. The faces tried are the lattice's densest planes and those whose planes of atoms lie furthest apart. Each is cut between every two planes of atoms, through a plane whose atoms can be shared between the two sides, and along the path that breaks the weakest bonds, which needn't be flat. Every slab has the crystal's own composition. The lowest cuts are relaxed with their middle held, first in their own symmetry and then after a random shake of 0.1 Å.

### The ranking in PET-OMat

| Face | Spacing of lattice planes (Å) | Widest empty space between planes of atoms (Å) | Faces of its kind, with their opposites |
| --- | --- | --- | --- |
| (001) | 19.42 | 1.05 | 2 |
| (101) | 4.32 | 0.34 | 6 |
| (012) | 4.28 | 0.74 | 6 |
| (104) | 4.15 | 0.47 | 6 |
| (015) | 4.06 | 0.27 | 6 |
| (107) | 3.84 | 0.22 | 6 |
| (018) | 3.72 | 0.96 | 6 |
| (1 0 10) | 3.48 | 0.46 | 6 |
| (0 1 11) | 3.35 | 0.18 | 6 |
| (1 0 13) | 3.11 | 0.21 | 6 |
| (100) | 1.44 | 0.88 | 6 |
| (110) | 2.50 | 0.53 | 6 |

(100) gave no usable slab, being too large or rejected as below.

For the cuts that were relaxed the program returned the following, with energies in J/m². Each relaxation has at most 90 steps, and a shake is kept only if it gains over 0.02 J/m² and 4%. A result is rejected if an atom moves over 3 Å, atoms come too close, the slab swells by 2.4 Å or its surface energy falls below −0.03 J/m², which may also drop a real reconstruction. Broken bonds are counted for one surface cell, whose area is given. A bond's cutoff is put in the widest gap among that pair's distances in the crystal, between 1.15 and 1.4 times the shortest, which gives 2.84 Å for Hg–O, 2.36 Å for Mn–O and 2.54 Å for Ni–O.

| Face | Atoms | Area (Å²) | Like sides | Broken bonds | Largest move (Å) | As cut | Relaxed | Shaken |
| --- | --- | --- | --- | --- | --- | --- | --- | --- |
| (001) | 40 | 21.6 | yes | 6 Hg–O | 0.34 | 0.798 | 0.592 | 0.592 |
| (001) | 40 | 21.6 | yes | 6 Ni–O | 0.34 | 1.678 | 1.143 | 1.144 |
| (018) | 120 | 112.9 | yes | 4 Hg–O, 8 Mn–O, 4 Ni–O | 0.50 | 1.473 | 1.218 | 1.218 |
| (0 1 11) | 120 | 125.4 | yes | 10 Hg–O, 8 Mn–O, 4 Ni–O | 0.48 | 1.476 | 1.238 | 1.238 |
| (015) | 120 | 103.5 | yes | 8 Mn–O, 4 Ni–O, 6 Hg–O | 1.71 | 1.672 | 1.261 | 1.261 |
| (001) | 40 | 21.6 | no | 6 Hg–O | 0.32 | 1.497 | 1.318 | 1.318 |
| (018) | 120 | 112.9 | no | 6 Hg–O, 8 Mn–O, 4 Ni–O | 0.78 | 1.610 | 1.333 | 1.333 |
| (0 1 11) | 120 | 125.4 | yes | 12 Hg–O, 6 Ni–O, 12 Mn–O | 2.08 | 1.933 | 1.383 | 1.383 |
| (1 0 10) | 120 | 120.9 | yes | 8 Mn–O, 8 Ni–O, 12 Hg–O | 0.32 | 1.698 | 1.387 | 1.387 |
| (104) | 120 | 101.3 | yes | 12 Hg–O, 8 Mn–O, 4 Ni–O | 0.39 | 1.784 | 1.415 | 1.415 |
| (012) | 120 | 98.1 | yes | 8 Mn–O, 4 Ni–O, 8 Hg–O | 0.47 | 1.835 | 1.423 | 1.422 |
| (1 0 13) | 120 | 135.0 | yes | 18 Hg–O, 8 Mn–O, 8 Ni–O | 0.45 | 1.640 | 1.427 | 1.427 |
| (107) | 120 | 109.4 | yes | 12 Hg–O, 8 Mn–O, 6 Ni–O | 0.40 | 1.763 | 1.476 | 1.476 |
| (015) | 120 | 103.5 | yes | 14 Hg–O, 8 Mn–O, 4 Ni–O | 0.59 | 1.858 | 1.481 | 1.481 |
| (101) | 120 | 97.3 | yes | 8 Mn–O, 10 Hg–O, 4 Ni–O | 0.46 | 1.853 | 1.489 | 1.489 |
| (110) | 160 | 168.1 | yes | 8 Hg–O, 16 Mn–O, 8 Ni–O | 1.11 | 1.932 | 1.494 | 1.494 |
| (1 0 13) | 120 | 135.0 | no | 12 Mn–O, 8 Ni–O, 10 Hg–O | 1.99 | 1.980 | 1.501 | 1.501 |
| (110) | 160 | 168.1 | no | 8 Hg–O, 16 Mn–O, 8 Ni–O | 1.12 | 1.948 | 1.506 | 1.506 |
| (101) | 120 | 97.3 | no | 6 Ni–O, 10 Mn–O, 6 Hg–O | 1.69 | 2.135 | 1.509 | 1.509 |
| (015) | 120 | 103.5 | no | 6 Ni–O, 10 Mn–O, 6 Hg–O | 0.65 | 1.930 | 1.518 | 1.518 |
| (0 1 11) | 120 | 125.4 | no | 10 Hg–O, 6 Ni–O, 12 Mn–O | 1.14 | 1.899 | 1.536 | 1.536 |
| (104) | 120 | 101.3 | yes | 8 Mn–O, 8 Hg–O, 8 Ni–O | 0.68 | 1.984 | 1.539 | 1.538 |
| (1 0 10) | 120 | 120.9 | yes | 12 Hg–O, 8 Mn–O, 8 Ni–O | 0.34 | 1.965 | 1.550 | 1.550 |
| (107) | 120 | 109.4 | yes | 18 Hg–O, 8 Mn–O, 4 Ni–O | 0.47 | 1.801 | 1.564 | 1.564 |
| (110) | 160 | 168.1 | yes | 16 Mn–O, 16 Hg–O, 8 Ni–O | 1.04 | 2.119 | 1.596 | 1.596 |
| (110) | 160 | 168.1 | no | 16 Mn–O, 8 Ni–O, 8 Hg–O | 1.11 | 2.078 | 1.607 | 1.607 |
| (101) | 120 | 97.3 | yes | 6 Ni–O, 12 Mn–O, 4 Hg–O | 1.74 | 2.284 | 1.637 | 1.637 |
| (012) | 120 | 98.1 | yes | 8 Mn–O, 4 Hg–O, 8 Ni–O | 0.52 | 2.012 | 1.641 | 1.641 |
| (104) | 120 | 101.3 | yes | 16 Mn–O, 4 Hg–O, 4 Ni–O | 1.48 | 2.349 | 1.657 | 1.657 |
| (015) | 120 | 103.5 | yes | 12 Mn–O, 4 Ni–O, 6 Hg–O | 0.68 | 2.152 | 1.676 | 1.676 |
| (1 0 13) | 120 | 135.0 | yes | 16 Mn–O, 8 Hg–O, 6 Ni–O | 1.36 | 2.349 | 1.798 | 1.798 |
| (107) | 120 | 109.4 | yes | 12 Mn–O, 6 Ni–O, 8 Hg–O | 2.38 | 2.468 | 1.803 | 1.803 |
| (1 0 10) | 120 | 120.9 | yes | 8 Hg–O, 12 Mn–O, 8 Ni–O | 1.64 | 2.441 | 1.852 | 1.848 |

A face's best cut is its lowest, though a tie within 5% goes to one with like sides, and then to the one with fewest atoms.

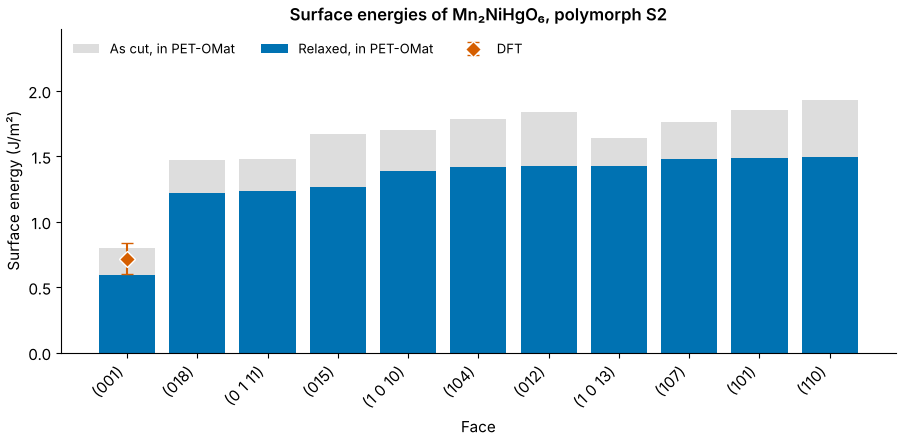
The energy of each face's best cut, before and after relaxing in PET-OMat, and in DFT for the faces that were run there, with their numerical errors where those are larger than the markers.

### The equilibrium shape

By Wulff's construction, the shape of least surface energy for its volume has each face at a distance from the centre in proportion to its γ. A face whose plane lies outside the others' doesn't appear. Where a slab's sides differ, both get their mean energy.

| Face | γ (J/m²) | Share of the area |
| --- | --- | --- |
| (001) | 0.592 | 45% |
| (018) | 1.218 | 16% |
| (0 1 11) | 1.238 | none |
| (015) | 1.261 | 22% |
| (1 0 10) | 1.387 | 1% |
| (104) | 1.415 | 13% |
| (012) | 1.423 | none |
| (1 0 13) | 1.427 | none |
| (107) | 1.476 | none |
| (101) | 1.489 | none |
| (110) | 1.494 | 3% |

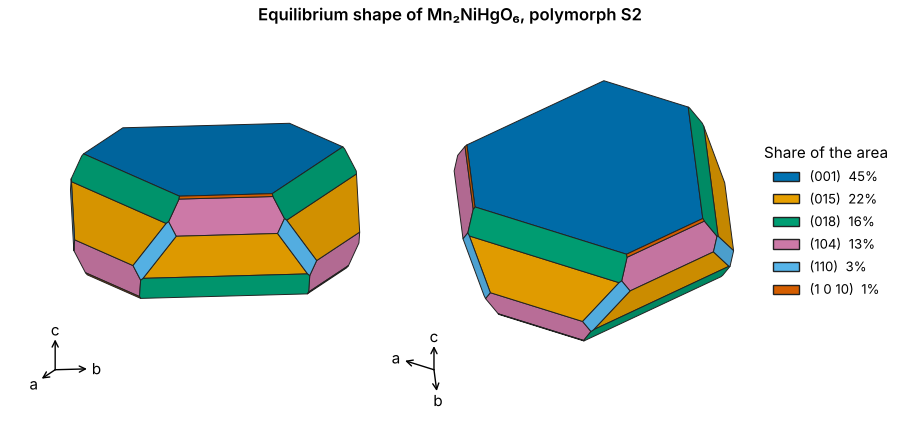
The equilibrium shape by Wulff's construction from PET-OMat's surface energies, seen from two directions. Faces that symmetry makes equal share a colour with their opposites, and the arrows are the cell's edges. It lacks (100), which gave no usable slab.

The mean over the area is Σ share × γ = 0.981 J/m², and the faces' spread about it is 37% of that. With the distances in units of γ, the shape has an area of 20.74 and a volume of 6.782, so its shape factor A/V^(2/3) is 5.79, against (36π)^(1/3) = 4.84 for a sphere. The crystal has 10.50 Å³ an atom, so a particle whose volume is that of a cube of side L has a surface energy per atom of 61.22 meV/Å² × 5.79 × 10.50 Å³/L, which is 74 meV for 5 nm, 19 meV for 20 nm and 4 meV for 100 nm.

### Slabs in DFT

The face (001) is calculated in r²SCAN+rVV10+U, in VASP with a 600 eV cutoff. Each run starts from PET-OMat's slab. After each DFT point, the next geometry is the least of PET-OMat's energy with its slope corrected to DFT's forces, within 0.2 Å.

#### The (001) face

The slab has 40 atoms in 1 repeat of the crystal, and as cut is 18.4 Å thick between its outermost atoms, with 14.3 Å of vacuum. Its surface cell is 4.998 by 4.998 Å at 120.0°, with an area of 21.64 Å², and its k-mesh is 4×4×1. The cut breaks 6 Hg–O bonds in each surface cell. A symmetry turns one side into the other, so the slab has no dipole. The 12 atoms nearest the middle are held.

The crystal itself is calculated first, in a cell with the same surface vectors and a 4×4×1 mesh, so that errors of the mesh cancel. VASP printed:

```
  FREE ENERGIE OF THE ION-ELECTRON SYSTEM (eV)
  ---------------------------------------------------
  free  energy   TOTEN  =      -559.73670341 eV

  energy  without entropy=     -559.73670341  energy(sigma->0) =     -559.73670341

 POSITION                                       TOTAL-FORCE (eV/Angst)
 -----------------------------------------------------------------------------------
      0.94635      1.50182     15.74416         0.064626      0.131015      0.150896
      1.77378      2.95445      6.03461         0.145775     -0.009540      0.150896
      1.55282      0.05892      6.03461        -0.064626      0.131015      0.150896
      4.27296      1.37425     13.38451         0.145775      0.009540     -0.150896
      1.55282     -0.05892     13.38451        -0.064626     -0.131015     -0.150896
      4.17090      1.31533      6.03461        -0.081149     -0.121475      0.150896
      3.02991      2.84263      8.15412         0.071227     -0.066671      0.158394
      0.53074      1.48606     11.26499         0.071227      0.066671     -0.158394
      3.44600     -0.28340     11.26499        -0.093353      0.028349     -0.158394
      1.02160      1.20266      8.15412         0.022125      0.095020      0.158394
      3.44601      0.28340      8.15412        -0.093353     -0.028349      0.158394
      3.52077      3.12603     11.26499         0.022125     -0.095020     -0.158394
      3.22456     -0.06865      3.67495        -0.145775      0.009540     -0.150896
      3.32661      2.75822     15.74416         0.081149     -0.121475      0.150896
      3.22455      0.06865     15.74416        -0.145775     -0.009540      0.150896
      3.44552      2.82688      3.67495         0.064626     -0.131015     -0.150896
      0.82744      1.57047      3.67495         0.081149      0.121475     -0.150896
      1.67173      3.01337     13.38451        -0.081149      0.121475     -0.150896
      1.96843     -0.04316     17.86368        -0.071227     -0.066671      0.158394
      1.96843      0.04316      1.55543        -0.071227      0.066671     -0.158394
      3.97674      1.68313      1.55543        -0.022125     -0.095020     -0.158394
      4.05151      1.72629     17.86368         0.093353     -0.028349      0.158394
      1.47757      2.64556     17.86368        -0.022125      0.095020      0.158394
      1.55233      2.60240      1.55543         0.093353      0.028349     -0.158394
     -0.00000      2.88580     12.42874        -0.000000      0.000000      0.155292
      2.49917      1.44290      6.99038         0.000000     -0.000000     -0.155292
      4.99834      0.00000      7.17919         0.000000     -0.000000     -0.112566
      4.99834     -0.00000     12.23993        -0.000000      0.000000      0.112566
      2.49917      1.44290      2.71918        -0.000000      0.000000      0.155292
     -0.00000      2.88579     16.69993         0.000000     -0.000000     -0.155292
      2.49917      1.44290     16.88874         0.000000     -0.000000     -0.112566
      0.00000      2.88579      2.53037        -0.000000      0.000000      0.112566
      2.49917      1.44290     14.29282         0.000000     -0.000000     -0.128988
     -0.00000      2.88579      5.12630        -0.000000      0.000000      0.128988
      4.99834      0.00000      4.58326         0.000000     -0.000000     -0.128988
      4.99834      0.00000     14.83585        -0.000000      0.000000      0.128988
     -0.00000      2.88579      9.18452        -0.000000      0.000000      0.011507
      2.49917      1.44290     10.23459         0.000000     -0.000000     -0.011507
      4.99834     -0.00000     18.89408        -0.000000      0.000000      0.011507
      4.99835      0.00000      0.52503         0.000000     -0.000000     -0.011507
 -----------------------------------------------------------------------------------
    total drift:                                0.008145     -0.001749      0.005767
```

Its 40 atoms have −559.7367 eV, or −13.99342 eV each, and its largest force is 0.210 eV/Å. Those leftover forces are taken off the slab's, and the work that they do is added back to its energy, so that only the face moves the atoms.

The slab's point 1:

```
       N       E                     dE             d eps       ncg     rms          rms(c)
DAV:   1    -0.558745933421E+03   -0.55875E+03   -0.95244E+00  7752   0.818E+01    0.819E+00
DAV:   2    -0.557725864878E+03    0.10201E+01   -0.29390E+00  7696   0.497E+01    0.283E+00
DAV:   3    -0.557750212606E+03   -0.24348E-01   -0.11446E+00  8264   0.156E+01    0.214E+00
DAV:   4    -0.557748278823E+03    0.19338E-02   -0.23139E-01  8056   0.855E+00    0.119E+00
DAV:   5    -0.557748030348E+03    0.24848E-03   -0.11432E-01  8248   0.399E+00    0.797E-01
DAV:   6    -0.557748760017E+03   -0.72967E-03   -0.44995E-02  7808   0.329E+00    0.481E-01
DAV:   7    -0.557748510757E+03    0.24926E-03   -0.18864E-02  8312   0.233E+00    0.285E-01
DAV:   8    -0.557749408957E+03   -0.89820E-03   -0.12004E-02  8152   0.118E+00    0.210E-01
DAV:   9    -0.557749685337E+03   -0.27638E-03   -0.23764E-03  8024   0.590E-01    0.205E-01
DAV:  10    -0.557749764169E+03   -0.78832E-04   -0.77815E-04  6800   0.266E-01    0.236E-01
DAV:  11    -0.557749967269E+03   -0.20310E-03   -0.53224E-04  5840   0.107E+00    0.181E-01
DAV:  12    -0.557750329592E+03   -0.36232E-03   -0.66242E-04  7312   0.303E-01    0.163E-01
DAV:  13    -0.557750428326E+03   -0.98734E-04   -0.15673E-04  6064   0.226E-01    0.149E-01
DAV:  14    -0.557750676192E+03   -0.24787E-03   -0.43900E-05  4176   0.251E-01    0.120E-01
DAV:  15    -0.557751036767E+03   -0.36057E-03   -0.10066E-04  4824   0.191E-01    0.777E-02
DAV:  16    -0.557751194189E+03   -0.15742E-03   -0.57452E-05  3856   0.934E-02    0.683E-02
DAV:  17    -0.557751421945E+03   -0.22776E-03   -0.75604E-05  4416   0.123E-01    0.498E-02
DAV:  18    -0.557751619897E+03   -0.19795E-03   -0.68712E-05  4384   0.780E-02    0.324E-02
DAV:  19    -0.557751776825E+03   -0.15693E-03   -0.60204E-05  4496   0.791E-02    0.136E-02
DAV:  20    -0.557751806095E+03   -0.29270E-04   -0.23090E-05  3392   0.645E-02    0.119E-02
DAV:  21    -0.557751815707E+03   -0.96123E-05   -0.93677E-06  3232   0.536E-02
   1 F= -.55775182E+03 E0= -.55775182E+03  d E =-.594699E-24  mag=    32.0000

  FREE ENERGIE OF THE ION-ELECTRON SYSTEM (eV)
  ---------------------------------------------------
  free  energy   TOTEN  =      -557.75181571 eV

  energy  without entropy=     -557.75181571  energy(sigma->0) =     -557.75181571

 POSITION                                       TOTAL-FORCE (eV/Angst)
 -----------------------------------------------------------------------------------
      2.07973      0.02476      8.02649        -0.246937      0.024647      0.096438
      3.93703      1.78872      8.02649         0.102124     -0.226177      0.096438
      1.48075      2.51521      8.02649         0.144813      0.201531      0.096438
      0.75026      4.26551     10.20391        -0.153782      0.002437     -0.108917
     -1.57000      2.84568     10.20391         0.074781     -0.134398     -0.108917
      0.81974      1.54619     10.20391         0.079002      0.131961     -0.108917
      1.76811      2.95439     12.63665         0.179143     -0.014403      0.180636
      1.55571      0.05404     12.63665        -0.077098      0.162344      0.180636
      4.17369      1.32027     12.63665        -0.102045     -0.147941      0.180636
      3.02991      2.84263     14.76909         0.037033     -0.053474      0.123287
      1.02160      1.20266     14.76909         0.027794      0.058808      0.123287
      3.44601      0.28340     14.76909        -0.064826     -0.005334      0.123287
      0.53074      1.48606     17.87995         0.037033      0.053474     -0.123287
      0.94683      4.04529     17.87995        -0.064826      0.005334     -0.123287
     -1.47757      3.12603     17.87995         0.027794     -0.058808     -0.123287
     -0.73106      1.37430     20.01239         0.179143      0.014403     -0.180636
     -0.94346      4.27465     20.01239        -0.077098     -0.162344     -0.180636
      1.67452      3.00843     20.01239        -0.102045      0.147941     -0.180636
      0.92917      1.48301     22.44514         0.074781      0.134398      0.108917
      3.31891      2.78250     22.44514         0.079002     -0.131961      0.108917
      3.24943      0.06318     22.44514        -0.153782     -0.002437      0.108917
     -0.41944      4.30393     24.62255        -0.246937     -0.024647     -0.096438
     -1.01842      1.81348     24.62255         0.144813     -0.201531     -0.096438
      1.43786      2.53997     24.62255         0.102124      0.226177     -0.096438
     -0.00000      2.88579      9.07866         0.000000      0.000000     -0.046369
      2.49917      1.44290      9.20767         0.000000      0.000000     -0.011041
      2.49917      1.44290     13.60534         0.000000      0.000000     -0.437819
      4.99834      0.00000     13.79415         0.000000      0.000000     -0.429858
      4.99834      0.00000     18.85489         0.000000      0.000000      0.429858
     -0.00000      2.88579     19.04370         0.000000      0.000000      0.437819
     -0.00000      2.88579     23.44137         0.000000      0.000000      0.011041
      2.49917      1.44290     23.57038         0.000000      0.000000      0.046369
      4.99834      0.00000     11.18168         0.000000      0.000000     -0.223147
     -0.00000      2.88579     11.69049         0.000000      0.000000      0.069930
      2.49917      1.44290     20.95856         0.000000      0.000000     -0.069930
      4.99834      0.00000     21.46736         0.000000      0.000000      0.223147
      4.99834      0.00000      7.48212         0.000000      0.000000      0.261850
     -0.00000      2.88579     15.79949         0.000000      0.000000      0.000502
      2.49917      1.44290     16.84956         0.000000      0.000000     -0.000502
      4.99834      0.00000     25.16692         0.000000      0.000000     -0.261850
 -----------------------------------------------------------------------------------
    total drift:                                0.049138     -0.024063      0.001205
```

The slab's point 2, which is its lowest:

```
       N       E                     dE             d eps       ncg     rms          rms(c)
DAV:   1    -0.486829522869E+03   -0.48683E+03   -0.10868E+03  6276   0.655E+02    0.409E+01
DAV:   2    -0.551245784036E+03   -0.64416E+02   -0.67716E+02  8152   0.160E+02    0.782E+00
DAV:   3    -0.557132636878E+03   -0.58869E+01   -0.57219E+01  8280   0.873E+01    0.693E+00
DAV:   4    -0.557827485211E+03   -0.69485E+00   -0.88557E+00  8264   0.278E+01    0.603E+00
DAV:   5    -0.557914143570E+03   -0.86658E-01   -0.20684E+00  8288   0.154E+01    0.520E+00
DAV:   6    -0.557801472514E+03    0.11267E+00   -0.51565E-01  8128   0.812E+00    0.363E+00
DAV:   7    -0.557737330247E+03    0.64142E-01   -0.57692E-01  7904   0.657E+00    0.122E+00
DAV:   8    -0.557765679398E+03   -0.28349E-01   -0.23924E-01  8000   0.369E+00    0.783E-01
DAV:   9    -0.557772388610E+03   -0.67092E-02   -0.43995E-02  8088   0.201E+00    0.564E-01
DAV:  10    -0.557772412299E+03   -0.23689E-04   -0.17155E-02  7888   0.184E+00    0.322E-01
DAV:  11    -0.557774122594E+03   -0.17103E-02   -0.13361E-02  8160   0.104E+00    0.199E-01
DAV:  12    -0.557773628585E+03    0.49401E-03   -0.38629E-03  7576   0.777E-01    0.139E-01
DAV:  13    -0.557773792331E+03   -0.16375E-03   -0.18023E-03  7896   0.306E-01    0.128E-01
DAV:  14    -0.557773863636E+03   -0.71305E-04   -0.32026E-04  6976   0.196E-01    0.899E-02
DAV:  15    -0.557773871884E+03   -0.82482E-05   -0.11167E-04  5520   0.224E-01
   1 F= -.55777387E+03 E0= -.55777387E+03  d E =-.308604E-29  mag=    32.0000

  FREE ENERGIE OF THE ION-ELECTRON SYSTEM (eV)
  ---------------------------------------------------
  free  energy   TOTEN  =      -557.77387188 eV

  energy  without entropy=     -557.77387188  energy(sigma->0) =     -557.77387188

 POSITION                                       TOTAL-FORCE (eV/Angst)
 -----------------------------------------------------------------------------------
      2.06299      0.02568      8.11896        -0.081223      0.060488     -0.153013
      3.94461      1.77377      8.11896        -0.011773     -0.100585     -0.153013
      1.48991      2.52925      8.11896         0.092996      0.040097     -0.153013
      0.74710      4.26627     10.26598        -0.142268      0.013216     -0.136248
     -1.56908      2.84256     10.26598         0.059689     -0.129816     -0.136248
      0.82198      1.54855     10.26598         0.082579      0.116600     -0.136248
      1.77031      2.95347     12.65017         0.135267     -0.014349      0.131425
      1.55541      0.05640     12.65017        -0.055207      0.124319      0.131425
      4.17180      1.31882     12.65017        -0.080060     -0.109970      0.131425
      3.02991      2.84263     14.76909         0.061445     -0.058604      0.151768
      1.02160      1.20266     14.76909         0.020030      0.082515      0.151768
      3.44601      0.28340     14.76909        -0.081475     -0.023911      0.151768
      0.53074      1.48606     17.87995         0.061445      0.058604     -0.151768
      0.94683      4.04529     17.87995        -0.081475      0.023911     -0.151768
     -1.47757      3.12603     17.87995         0.020030     -0.082515     -0.151768
     -0.72886      1.37522     19.99887         0.135267      0.014349     -0.131425
     -0.94377      4.27229     19.99887        -0.055207     -0.124319     -0.131425
      1.67262      3.00987     19.99887        -0.080060      0.109970     -0.131425
      0.93009      1.48613     22.38306         0.059689      0.129816      0.136248
      3.32115      2.78014     22.38306         0.082579     -0.116600      0.136248
      3.24627      0.06242     22.38306        -0.142268     -0.013216      0.136248
     -0.43618      4.30301     24.53008        -0.081223     -0.060488      0.153013
     -1.00926      1.79944     24.53008         0.092996     -0.040097      0.153013
      1.44544      2.55493     24.53008        -0.011773      0.100585      0.153013
     -0.00000      2.88579      9.14582         0.000000     -0.000000      0.144874
      2.49917      1.44290      9.28084         0.000000     -0.000000      0.166203
      2.49917      1.44290     13.60534         0.000000     -0.000000     -0.171988
      4.99834      0.00000     13.79415         0.000000     -0.000000     -0.094463
      4.99834      0.00000     18.85489         0.000000     -0.000000      0.094463
     -0.00000      2.88579     19.04370         0.000000     -0.000000      0.171988
     -0.00000      2.88579     23.36820         0.000000     -0.000000     -0.166203
      2.49917      1.44290     23.50322         0.000000     -0.000000     -0.144874
      4.99834      0.00000     11.20755         0.000000     -0.000000     -0.093097
     -0.00000      2.88579     11.72828         0.000000     -0.000000      0.169921
      2.49917      1.44290     20.92077         0.000000     -0.000000     -0.169921
      4.99834      0.00000     21.44150         0.000000     -0.000000      0.093097
      4.99834      0.00000      7.60463         0.000000     -0.000000     -0.043142
     -0.00000      2.88579     15.79949         0.000000     -0.000000     -0.000176
      2.49917      1.44290     16.84956         0.000000     -0.000000      0.000176
      4.99834      0.00000     25.04442         0.000000     -0.000000      0.043142
 -----------------------------------------------------------------------------------
    total drift:                                0.049026     -0.024055      0.001092

 magnetization (x)

# of ion       s       p       d       f       tot
--------------------------------------------------
    1        0.002  -0.035   0.004   0.000  -0.029
    2        0.002  -0.035   0.004   0.000  -0.029
    3        0.002  -0.035   0.004   0.000  -0.029
    4        0.010   0.034   0.004   0.000   0.048
    5        0.010   0.034   0.004   0.000   0.048
    6        0.010   0.034   0.004   0.000   0.048
    7        0.010   0.028   0.004   0.000   0.042
    8        0.010   0.028   0.004   0.000   0.042
    9        0.010   0.028   0.004   0.000   0.042
   10        0.002  -0.024   0.004   0.000  -0.018
   11        0.002  -0.024   0.004   0.000  -0.018
   12        0.002  -0.024   0.004   0.000  -0.018
   13        0.002  -0.024   0.004   0.000  -0.018
   14        0.002  -0.024   0.004   0.000  -0.018
   15        0.002  -0.024   0.004   0.000  -0.018
   16        0.010   0.028   0.004   0.000   0.042
   17        0.010   0.028   0.004   0.000   0.042
   18        0.010   0.028   0.004   0.000   0.042
   19        0.010   0.034   0.004   0.000   0.048
   20        0.010   0.034   0.004   0.000   0.048
   21        0.010   0.034   0.004   0.000   0.048
   22        0.002  -0.035   0.004   0.000  -0.029
   23        0.002  -0.035   0.004   0.000  -0.029
   24        0.002  -0.035   0.004   0.000  -0.029
   25        0.017   0.024   2.855   0.001   2.896
   26        0.018   0.026   2.960   0.001   3.005
   27        0.018   0.025   2.955   0.001   2.999
   28        0.017   0.023   2.869   0.001   2.910
   29        0.017   0.023   2.869   0.001   2.910
   30        0.018   0.025   2.955   0.001   2.999
   31        0.018   0.026   2.960   0.001   3.005
   32        0.017   0.024   2.855   0.001   2.896
   33        0.008   0.010   1.736   0.000   1.754
   34        0.008   0.009   1.741   0.000   1.758
   35        0.008   0.009   1.741   0.000   1.758
   36        0.008   0.010   1.736   0.000   1.754
   37        0.025   0.019  -0.005   0.000   0.039
   38        0.020   0.015   0.000   0.000   0.035
   39        0.020   0.015   0.000   0.000   0.035
   40        0.025   0.019  -0.005   0.000   0.039
--------------------------------------------------
tot          0.414   0.320  30.311   0.009  31.053
```

For each point the relaxation's driver returned the following. Its force is the largest on a free atom, after the crystal's are taken off.

| Point | Energy (eV) | Work added back (eV) | Largest force (eV/Å) | Surface energy (J/m²) | Expected further fall (J/m²) | Electronic cycles |
| --- | --- | --- | --- | --- | --- | --- |
| 1 | −557.7518 | 0.0475 | 0.297 | 0.7525 | 0.0332 | 21 |
| 2 | −557.7739 | −0.0270 | 0.042 | 0.7167 | 0.0008 | 15 |

At the lowest point, γ = (E_slab + W − N e_crystal)/2A = (−557.7739 + (−0.0270) − 40 × (−13.99342))/(2 × 21.64) = 0.04474 eV/Å², or 0.717 J/m². PET-OMat gave 0.592. The largest force on a held atom is 0.17 eV/Å. The relaxation ends here, since a further step is expected to gain under 0.004 J/m².

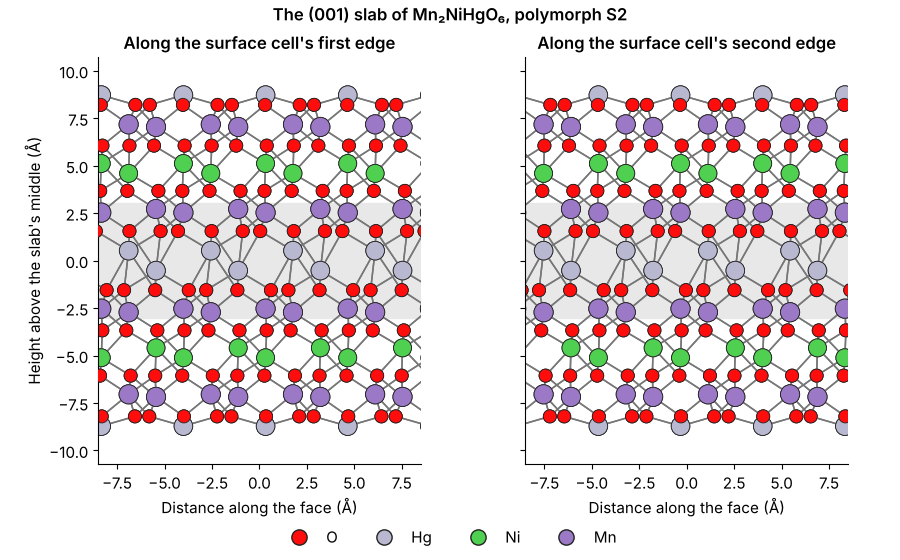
The (001) slab at its lowest point in DFT, seen edge on from two directions, with vacuum above and below. The grey band spans the atoms that were held where the crystal has them.

To test the thickness, the same cut is relaxed in PET-OMat with more repeats and a deeper skin of free atoms, in the cut's own symmetry. It returned:

| Atoms | Thickness (Å) | Energy (eV) | Crystal's energy per atom (eV) | γ (J/m²) |
| --- | --- | --- | --- | --- |
| 40 | 18.37 | −238.0529 | −5.991275 | 0.5917 |
| 80 | 37.79 | −477.8036 | −5.991275 | 0.5548 |
| 120 | 57.21 | −717.6751 | −5.991275 | 0.4731 |

The last repeat changes γ about as much as the one before, or more, so this test hasn't settled. The freed atoms may be relaxing as they would in the crystal, and not because of the face.

To test the mesh, the first point is run again on 6×6×1, with the crystal on 6×6×2. The crystal's energy and then the slab's:

```
  FREE ENERGIE OF THE ION-ELECTRON SYSTEM (eV)
  ---------------------------------------------------
  free  energy   TOTEN  =      -559.74051186 eV

  energy  without entropy=     -559.74051186  energy(sigma->0) =     -559.74051186

  FREE ENERGIE OF THE ION-ELECTRON SYSTEM (eV)
  ---------------------------------------------------
  free  energy   TOTEN  =      -557.75544029 eV

  energy  without entropy=     -557.75544029  energy(sigma->0) =     -557.75544029
```

With 0.0488 eV of work added back, they give 0.7531 J/m² against 0.7525, a change of +0.0006.

Once relaxed it has Hg and O outermost. The atom that moved most is Hg 37, by 0.46 Å. The atoms are numbered in the order of VASP's output. In the table x and y lie in the face and z is the height above the slab's middle, all in Å. The move is from the atom's place in the crystal, and a positive outward move is away from the middle. Neighbours are counted out to the bonds' cutoffs.

| Atom | x | y | z | Move | Outward | Neighbours in the crystal, as cut and relaxed |
| --- | --- | --- | --- | --- | --- | --- |
| O 1 | 2.063 | 0.026 | −8.206 | 0.109 | +0.051 | 4, 3, 3 |
| O 2 | 3.945 | 1.774 | −8.206 | 0.109 | +0.051 | 4, 3, 3 |
| O 3 | 1.490 | 2.529 | −8.206 | 0.109 | +0.051 | 4, 3, 3 |
| O 4 | 0.747 | 4.266 | −6.059 | 0.033 | +0.024 | 4, 4, 4 |
| O 5 | −1.569 | 2.843 | −6.059 | 0.033 | +0.024 | 4, 4, 4 |
| O 6 | 0.822 | 1.549 | −6.059 | 0.033 | +0.024 | 4, 4, 4 |
| O 7 | 1.770 | 2.953 | −3.674 | 0.004 | −0.001 | 4, 4, 4 |
| O 8 | 1.555 | 0.056 | −3.674 | 0.004 | −0.001 | 4, 4, 4 |
| O 9 | 4.172 | 1.319 | −3.674 | 0.004 | −0.001 | 4, 4, 4 |
| O 10 | 3.030 | 2.843 | −1.555 | held |  | 4, 4, 4 |
| O 11 | 1.022 | 1.203 | −1.555 | held |  | 4, 4, 4 |
| O 12 | 3.446 | 0.283 | −1.555 | held |  | 4, 4, 4 |
| O 13 | 0.531 | 1.486 | 1.555 | held |  | 4, 4, 4 |
| O 14 | 0.947 | 4.045 | 1.555 | held |  | 4, 4, 4 |
| O 15 | −1.478 | 3.126 | 1.555 | held |  | 4, 4, 4 |
| O 16 | −0.729 | 1.375 | 3.674 | 0.004 | −0.001 | 4, 4, 4 |
| O 17 | −0.944 | 4.272 | 3.674 | 0.004 | −0.001 | 4, 4, 4 |
| O 18 | 1.673 | 3.010 | 3.674 | 0.004 | −0.001 | 4, 4, 4 |
| O 19 | 0.930 | 1.486 | 6.059 | 0.033 | +0.024 | 4, 4, 4 |
| O 20 | 3.321 | 2.780 | 6.059 | 0.033 | +0.024 | 4, 4, 4 |
| O 21 | 3.246 | 0.062 | 6.059 | 0.033 | +0.024 | 4, 4, 4 |
| O 22 | −0.436 | 4.303 | 8.206 | 0.109 | +0.051 | 4, 3, 3 |
| O 23 | −1.009 | 1.799 | 8.206 | 0.109 | +0.051 | 4, 3, 3 |
| O 24 | 1.445 | 2.555 | 8.206 | 0.109 | +0.051 | 4, 3, 3 |
| Mn 25 | 0.000 | 2.886 | −7.179 | 0.000 | 0.000 | 6, 6, 6 |
| Mn 26 | 2.499 | 1.443 | −7.044 | 0.053 | +0.053 | 6, 6, 6 |
| Mn 27 | 2.499 | 1.443 | −2.719 | held |  | 6, 6, 6 |
| Mn 28 | 0.000 | 0.000 | −2.530 | held |  | 6, 6, 6 |
| Mn 29 | 0.000 | 0.000 | 2.530 | held |  | 6, 6, 6 |
| Mn 30 | 0.000 | 2.886 | 2.719 | held |  | 6, 6, 6 |
| Mn 31 | 0.000 | 2.886 | 7.044 | 0.053 | +0.053 | 6, 6, 6 |
| Mn 32 | 2.499 | 1.443 | 7.179 | 0.000 | 0.000 | 6, 6, 6 |
| Ni 33 | 0.000 | 0.000 | −5.117 | 0.009 | −0.009 | 6, 6, 6 |
| Ni 34 | 0.000 | 2.886 | −4.596 | 0.013 | +0.013 | 6, 6, 6 |
| Ni 35 | 2.499 | 1.443 | 4.596 | 0.013 | +0.013 | 6, 6, 6 |
| Ni 36 | 0.000 | 0.000 | 5.117 | 0.009 | −0.009 | 6, 6, 6 |
| Hg 37 | 0.000 | 0.000 | −8.720 | 0.465 | −0.465 | 6, 3, 3 |
| Hg 38 | 0.000 | 2.886 | −0.525 | held |  | 6, 6, 6 |
| Hg 39 | 2.499 | 1.443 | 0.525 | held |  | 6, 6, 6 |
| Hg 40 | 0.000 | 0.000 | 8.720 | 0.465 | −0.465 | 6, 3, 3 |

These are the cut slab's bonds that have an atom within 2 Å of the outermost ones, with the same pairs of atoms after relaxing.

| Bond | Count | Mean and range as cut (Å) | Relaxed (Å) |
| --- | --- | --- | --- |
| Hg–O | 6 | 2.222 (2.22) | 2.126 (2.13) |
| Mn–O | 24 | 1.903 (1.85 to 1.93) | 1.901 (1.84 to 1.95) |

The surface stress f is the face's pull on the crystal along it. VASP printed these stresses for the slab's lowest point and then for the crystal, where a negative one is tension. x and y are those of the coordinates above, in which the surface cell's edges are (4.998, 0.000) and (−2.499, 4.329) Å.

```
  Direction    XX          YY          ZZ          XY          YZ          ZX
  in kB      10.60269    10.60269     2.70868    -0.00000    -0.00000    -0.00000

  Direction    XX          YY          ZZ          XY          YZ          ZX
  in kB       3.96177     3.96177     5.98112    -0.00000     0.00000    -0.00000
```

With the slab's cell of 706.4 Å³, and the 420.2 Å³ that its atoms fill in the crystal, f = −0.01 (σ_slab V_slab − σ_crystal V_crystal)/2A in N/m. So f_xx = −0.01 × (10.603 × 706.4 − (3.962) × 420.2)/(2 × 21.64) = −1.35 N/m, and likewise f_yy = −1.35 and f_xy = 0.00. Its principal values are −1.35 and −1.35 N/m. A positive value means that the face would shrink, and each is the mean of the slab's two sides.

At point 1, one step from the lowest, the slab's stress was:

```
  Direction    XX          YY          ZZ          XY          YZ          ZX
  in kB       0.11957     0.11957   -15.53873    -0.00000     0.00000     0.00000
```

That step changes a principal value by at most 1.71 N/m.

At the starting geometry the slab's stress and the crystal's on the finer mesh were:

```
  Direction    XX          YY          ZZ          XY          YZ          ZX
  in kB       0.07414     0.07414   -15.60785    -0.00000    -0.00000    -0.00000

  Direction    XX          YY          ZZ          XY          YZ          ZX
  in kB       4.37940     4.37940     6.39011    -0.00000     0.00000    -0.00000
```

There f_xx, f_yy and f_xy are 0.37, 0.37 and 0.00 N/m on the usual mesh, and 0.41, 0.41 and 0.00 on the finer. The largest change of a principal value is 0.05 N/m.

The error bar of this face's principal stresses, in N/m, is 1.711 for the last step and 0.048 for the mesh, which combine as √(1.711² + 0.048²) = 1.712. It leaves out the thickness and the held atoms.

By Tersoff and Hamann's rule, an STM's current follows the density of the states between the Fermi level and the bias, at the tip. The tip is set to follow the density that those states have on average 2.5 Å above the outermost atom, or 8 times their largest near 5 Å if that is more. From VASP's partial densities the program returned:

| States | Window on the slab's zero (eV) | Levels in it | Density followed (e/Å³) | Lowest and highest tip (Å) | Corrugation (Å) |
| --- | --- | --- | --- | --- | --- |
| filled | 0.39 to 0.90 | 29 | 4.92e−05 | 1.20 and 2.22 | 1.02 |
| empty | 2.59 to 3.10 | 23 | 3.44e−04 | 0.77 and 3.02 | at least 2.25 |

The tip is kept between −2.0 and 5 Å. An image that rests on few levels depends on the k-mesh. A crystal with a gap would have to be doped, or be a thin film on a conductor, to be imaged.

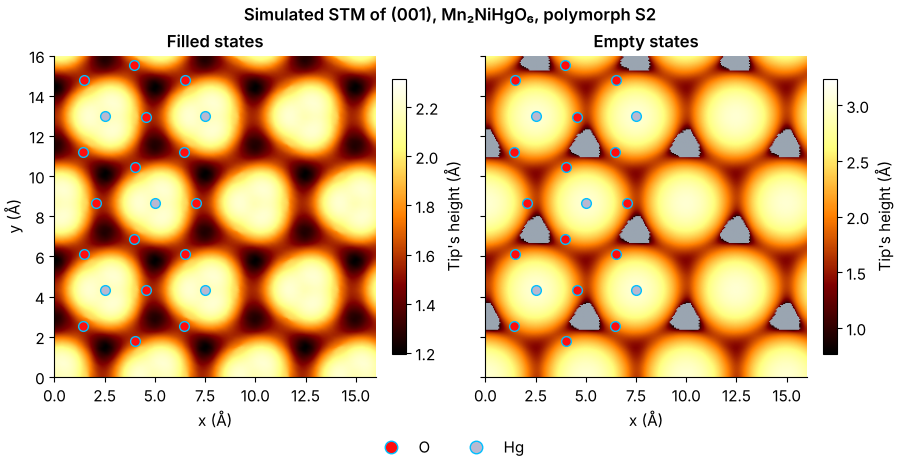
The (001) slab's upper side in a simulated constant-current STM, from its filled and empty states within 0.5 eV of the gap. Heights are from the outermost atom, and the atoms within 1.2 Å of that are marked in the left half. In the grey areas the tip came within 1.5 Å of an atom, or within 0.15 Å of its lowest allowed height, before it reached that current, and gaps of under about 1 Å between such areas are grey too.

### What the slabs give

| Face | DFT (J/m²) | PET-OMat (J/m²) | Ratio | 2γ in DFT (meV/Å²) |
| --- | --- | --- | --- | --- |
| (001) | 0.717 | 0.592 | 1.21 | 89.5 |

The errors of (001) in J/m² are 0.001 for further relaxation, 0.119 for the thickness and 0.001 for the mesh, which combine as √(0.001² + 0.119² + 0.001²) = 0.119. The error bars cover further relaxation, the thickness and the mesh. They don't cover any difference between the slab's and the crystal's filling of the orbitals or the functional's own error.

The least work that parts the crystal along (001) is that of making two faces, 2γ = 1.433 J/m². A real crack takes more.

### Result

The one face calculated in r²SCAN+rVV10+U, (001), has 0.72 ± 0.12 J/m², with Hg and O outermost. Its cut breaks 6 Hg–O bonds in each surface cell. Making two such faces takes 2γ = 1.43 J/m², or 89 meV/Å². PET-OMat gives 0.59 for it. The error bars cover further relaxation, the thickness and the mesh. They don't cover any difference between the slab's and the crystal's filling of the orbitals or the functional's own error. In PET-OMat the 11 faces run from 0.59 to 1.49 J/m².

By PET-OMat's energies the equilibrium crystal has the most area on (001) (45% of its area), (015) (22%) and (018) (16%), with a mean of 0.98 J/m².

### Limits

The faces are clean, in vacuum and at 0 K, and have the crystal's own composition. A rearrangement that one shake missed, a reconstruction in a larger cell, another termination or adsorbed molecules could lower them. The shape lacks (100), which gave no usable slab and might take a share of it. Spin–orbit coupling is left out, though it is strong in Hg. PET-OMat's test of the thickness didn't settle on (001), so that part of its error bar is unsure.

